# Simulated properties of Ca3Sc2Cr2S3F18, polymorph F1 (part 3 of 3)

The nominal charges in Ca3Sc2Cr2S3F18 are Ca +2, Sc +3, Cr +6, S -2 and F -1. A structure search gave the polymorphs and their orderings their names. “The learned potential” is the interatomic potential of that search. PET-MAD and PET-OMat are open learned potentials, and are named wherever they're used. Our DFT code, like VASP, is a plane-wave DFT code. These logs supplement a report on the compound, whose other calculations supply the inputs that aren't derived here.

F1-1, one ordering of polymorph F1, as partly relaxed in r²SCAN+rVV10 with no U, in fractional coordinates:
P1; a 6.422, b 11.183, c 11.784, α 75.2, β 82.0, γ 86.2
Ca 0.876 0.521 0.082
Ca 0.082 0.080 0.165
Ca 0.636 0.206 0.004
Ca 0.600 0.350 0.703
Ca 0.112 0.746 0.289
Ca 0.193 0.461 0.529
Sc 0.380 0.030 0.857
Sc 0.607 0.932 0.295
Sc 0.398 0.354 0.219
Sc 0.669 0.566 0.368
Cr 0.878 0.887 0.003
Cr 0.461 0.131 0.516
Cr 0.116 0.338 0.872
Cr 0.963 0.251 0.446
S 0.172 0.726 0.552
S 0.634 0.600 0.813
S 0.871 0.803 0.583
S 0.335 0.685 0.814
S 0.338 0.802 0.652
S 0.814 0.756 0.760
F 0.346 0.215 0.154
F 0.703 0.094 0.196
F 0.034 0.486 0.913
F 0.511 0.991 0.446
F 0.505 0.227 0.357
F 0.678 0.866 0.144
F 0.776 0.384 0.384
F 0.185 0.367 0.376
F 0.091 0.858 0.106
F 0.875 0.721 0.998
F 0.927 0.321 0.583
F 0.932 0.586 0.445
F 0.001 0.196 0.307
F 0.312 0.924 0.266
F 0.544 0.504 0.539
F 0.190 0.464 0.139
F 0.233 0.424 0.717
F 0.621 0.748 0.372
F 0.346 0.597 0.362
F 0.838 0.335 0.833
F 0.915 0.913 0.316
F 0.402 0.342 0.901
F 0.573 0.503 0.226
F 0.191 0.186 0.823
F 0.118 0.926 0.878
F 0.604 0.158 0.816
F 0.165 0.127 0.512
F 0.641 0.370 0.088
F 0.634 0.920 0.913
F 0.754 0.135 0.524
F 0.889 0.054 0.003
F 0.431 0.037 0.679
F 0.360 0.065 0.017
F 0.004 0.257 0.029
F 0.896 0.625 0.230
F 0.420 0.277 0.572
Ca has 6 to 9 S/F at 2.19–3.12 Å (uncounted ones from 3.17); Sc has 6 or 7 F at 1.93–2.17 Å; Cr has 6 F at 1.86–1.97 Å; S–S contacts of 2.00–2.09 Å.
By those neighbours, the Ca polyhedra share corners, edges and faces with one another and form a three-dimensional network; the Sc polyhedra share corners with one another and form isolated groups; the Cr polyhedra share corners with one another and form isolated groups and chains. All the bonds between cations and anions together form isolated groups and a three-dimensional network.

A calculation below may use another cell or other axes, or relax the structure again.

## Field gradients and hyperfine fields at the nuclei of Ca3Sc2Cr2S3F18, polymorph F1

A nucleus with a spin above 1/2 isn't spherical, so its energy depends on its direction in the gradient of the electric field at its site. That gradient is a traceless tensor, zero at a cubic site, and comes mostly from the atom's own p and d electrons close to the nucleus. It is therefore a sensitive mark of how a site is bonded. Its principal values are ordered so that |Vxx| ≤ |Vyy| ≤ |Vzz|, and it is described by Vzz and the asymmetry η = |Vxx − Vyy|/|Vzz|. The sign of Vzz means little where η is near 1.

VASP finds the tensor from the all-electron density that the PAW method rebuilds inside each atom. The structures are held as they were relaxed in r²SCAN+rVV10, and the dispersion term, which hardly touches the density, is left out here. Each run is made in r²SCAN+U and again in LAK, a meta-GGA of another design, and the difference is the error bar. Each functional has its own zero of total energy, so the two energies can't be compared. The bar shows how far a value hangs on the functional, and leaves out the error of the structure, vibrations and spin–orbit coupling. Like atoms' values are averaged. A gradient under 0.005×10²¹ V/m² is within the numerical noise, and gets no η or coupling.

The coupling C_Q = eQVzz/h sets the levels of H = h C_Q [3Iz² − I(I + 1) + η(Ix² − Iy²)]/(4I(2I − 1)), whose transitions in no magnetic field are the lines of quadrupole resonance. Nuclear constants, which are inputs: ³³S, spin 3/2, Q = -69.4 mb; ⁴³Ca, spin 7/2, Q = -40.8 mb; ⁴⁵Sc, spin 7/2, Q = -220 mb; ⁵³Cr, spin 3/2, Q = -150 mb. The usual NMR nuclei of F have no quadrupole moment, so their gradients split no NMR line.

In a magnet, the spin density at and around a nucleus gives it a field. The contact part has a share from the valence electrons and one from the core, which their exchange polarises. VASP estimates the core's share afterwards, and in PBE whatever the valence's functional. The field at an ion with a large moment also hangs strongly on how exchange is treated, so it is far less sure than the change between two meta-GGAs says. The core here is only what the PAW file freezes, so a semicore s shell that the file treats as valence counts in the valence share. The two shares have opposite signs at an ion with a large moment. The dipolar part, from the spin density round the nucleus, is a traceless tensor, of which the principal value of largest size is given. The orbital part is left out.

Ordering of polymorph F1: F1-1, P1, 56 atoms, standing for orderings with 99% of the polymorph's weight at 300 K.

Spins in F1-1 are parallel (ferromagnetic), the lowest order found in this cell; in ScCrF6 are parallel (ferromagnetic), as relaxed, which need not be the lowest order. U − J is 2.5 eV on Cr (set by HSE06's moment), in r²SCAN and LAK alike. The orbitals' filling isn't controlled, so a shell that can be filled in several ways need not be in the lowest, or in the same one in every run.

For reference, ScCrF6, CaF2 and S are relaxed in the same way and put through the same calculation. They made up the lowest mixture of competing phases at 0 K in the learned potential of the structure search. DFT may favour another mixture, so a sample that split could hold other phases, with other spectra.

### Ca3Sc2Cr2S3F18, polymorph F1, ordering F1-1

Within 0.02 Å its space group is P1, and its cell of 56 atoms has these vectors in Å, which fix x, y and z: a₁ = (6.4223, -0.0091, 0.0002); a₂ = (0.7583, 11.1574, 0.0107); a₃ = (1.6376, 2.8942, 11.3056). Each atom's number in VASP's tables for this cell (a supercell has its own), its site and its fractional coordinates are:

```
  1 F1    0.34553 0.21494 0.15438
  2 F2    0.70322 0.09420 0.19565
  3 F3    0.03373 0.48639 0.91345
  4 F4    0.51098 0.99078 0.44556
  5 F5    0.50489 0.22661 0.35667
  6 F6    0.67790 0.86605 0.14376
  7 F7    0.77611 0.38358 0.38438
  8 F8    0.18501 0.36737 0.37563
  9 F9    0.09089 0.85843 0.10569
 10 F10   0.87541 0.72050 0.99820
 11 F11   0.92657 0.32125 0.58267
 12 F12   0.93185 0.58620 0.44501
 13 F13   0.00122 0.19618 0.30748
 14 F14   0.31216 0.92420 0.26619
 15 F15   0.54434 0.50353 0.53940
 16 F16   0.18971 0.46354 0.13859
 17 F17   0.23282 0.42392 0.71653
 18 F18   0.62138 0.74768 0.37250
 19 F19   0.34559 0.59695 0.36215
 20 F20   0.83767 0.33457 0.83252
 21 F21   0.91460 0.91308 0.31599
 22 F22   0.40239 0.34215 0.90064
 23 F23   0.57324 0.50265 0.22592
 24 F24   0.19068 0.18593 0.82259
 25 F25   0.11776 0.92598 0.87757
 26 F26   0.60379 0.15767 0.81569
 27 F27   0.16549 0.12741 0.51200
 28 F28   0.64066 0.37022 0.08784
 29 F29   0.63440 0.92007 0.91287
 30 F30   0.75445 0.13462 0.52379
 31 F31   0.88883 0.05446 0.00338
 32 F32   0.43129 0.03738 0.67883
 33 F33   0.35978 0.06466 0.01688
 34 F34   0.00409 0.25712 0.02903
 35 F35   0.89563 0.62503 0.23003
 36 F36   0.41964 0.27683 0.57244
 37 S1    0.17197 0.72577 0.55207
 38 S2    0.63408 0.60010 0.81252
 39 S3    0.87089 0.80300 0.58341
 40 S4    0.33463 0.68538 0.81432
 41 S5    0.33789 0.80179 0.65199
 42 S6    0.81442 0.75627 0.76042
 43 Ca1   0.87634 0.52059 0.08159
 44 Ca2   0.08200 0.07984 0.16511
 45 Ca3   0.63570 0.20552 0.00402
 46 Ca4   0.60046 0.34964 0.70306
 47 Ca5   0.11213 0.74552 0.28926
 48 Ca6   0.19266 0.46117 0.52894
 49 Sc1   0.38015 0.03030 0.85695
 50 Sc2   0.60744 0.93210 0.29509
 51 Sc3   0.39806 0.35425 0.21911
 52 Sc4   0.66887 0.56613 0.36777
 53 Cr1   0.87812 0.88748 0.00268
 54 Cr2   0.46095 0.13114 0.51626
 55 Cr3   0.11618 0.33797 0.87240
 56 Cr4   0.96263 0.25083 0.44553
```

| Site | Atoms in the cell | Neighbours (within 1.2 times either atom's nearest, as they are or scaled by covalent radii, with no atom but hydrogen between; a cation among anions lists only those) |
| --- | --- | --- |
| F1 | 1 | 1 Sc at 1.97 Å; 2 Ca at 2.31–2.40 Å |
| F2 | 1 | 1 Sc at 1.98 Å; 2 Ca at 2.37–2.41 Å |
| F3 | 1 | 1 Cr at 1.87 Å; 1 Ca at 2.21 Å |
| F4 | 1 | 1 Cr at 1.95 Å; 1 Sc at 2.05 Å |
| F5 | 1 | 1 Cr at 1.90 Å; 1 Sc at 2.03 Å |
| F6 | 1 | 1 Cr at 1.93 Å; 1 Sc at 2.08 Å |
| F7 | 1 | 1 Cr at 1.90 Å; 1 Sc at 2.08 Å; 1 F at 2.48 Å |
| F8 | 1 | 1 Cr at 1.95 Å; 1 Sc at 2.17 Å; 1 Ca at 2.32 Å |
| F9 | 1 | 1 Cr at 1.91 Å; 1 Ca at 2.23 Å; 1 Ca at 2.73 Å |
| F10 | 1 | 1 Cr at 1.88 Å; 1 Ca at 2.20 Å |
| F11 | 1 | 1 Cr at 1.95 Å; 2 Ca at 2.31–2.41 Å |
| F12 | 1 | 1 Sc at 2.08 Å; 2 Ca at 2.28–2.43 Å |
| F13 | 1 | 1 Cr at 1.86 Å; 1 Ca at 2.36 Å |
| F14 | 1 | 1 Sc at 1.98 Å; 2 Ca at 2.38–2.39 Å |
| F15 | 1 | 1 Sc at 2.03 Å; 2 Ca at 2.29–2.36 Å |
| F16 | 1 | 1 Sc at 1.93 Å; 1 Ca at 2.21 Å |
| F17 | 1 | 1 Cr at 1.92 Å; 2 Ca at 2.19–2.45 Å |
| F18 | 1 | 2 Sc at 2.03–2.05 Å |
| F19 | 1 | 1 Sc at 2.09 Å; 2 Ca at 2.25–2.30 Å; 1 F at 2.42 Å |
| F20 | 1 | 1 Cr at 1.92 Å; 2 Ca at 2.27–2.43 Å |
| F21 | 1 | 1 Sc at 2.01 Å; 2 Ca at 2.26–2.42 Å |
| F22 | 1 | 1 Cr at 1.92 Å; 2 Ca at 2.31–2.48 Å |
| F23 | 1 | 2 Sc at 2.09–2.15 Å; 1 Ca at 2.38 Å; 3 F at 2.42–2.48 Å |
| F24 | 1 | 1 Cr at 1.95 Å; 1 Sc at 2.04 Å |
| F25 | 1 | 1 Cr at 1.97 Å; 1 Sc at 2.06 Å |
| F26 | 1 | 1 Sc at 2.01 Å; 2 Ca at 2.22–2.45 Å |
| F27 | 1 | 2 Cr at 1.91–1.93 Å |
| F28 | 1 | 1 Sc at 2.02 Å; 2 Ca at 2.31–2.32 Å; 1 F at 2.45 Å |
| F29 | 1 | 1 Cr at 1.97 Å; 1 Sc at 2.06 Å |
| F30 | 1 | 2 Cr at 1.90 Å |
| F31 | 1 | 1 Cr at 1.88 Å; 2 Ca at 2.27–2.50 Å |
| F32 | 1 | 1 Cr at 1.92 Å; 1 Sc at 2.06 Å |
| F33 | 1 | 1 Sc at 2.00 Å; 2 Ca at 2.35–2.41 Å |
| F34 | 1 | 1 Cr at 1.90 Å; 2 Ca at 2.28–2.55 Å |
| F35 | 1 | 1 Sc at 2.03 Å; 2 Ca at 2.29–2.36 Å |
| F36 | 1 | 1 Cr at 1.90 Å; 2 Ca at 2.38–2.43 Å |
| S1 | 1 | 2 S at 2.06–2.09 Å; 2 Ca at 3.03–3.12 Å |
| S2 | 1 | 2 S at 2.07–2.09 Å |
| S3 | 1 | 2 S at 2.00–2.09 Å |
| S4 | 1 | 2 S at 2.02–2.09 Å |
| S5 | 1 | 2 S at 2.02–2.06 Å |
| S6 | 1 | 2 S at 2.00–2.07 Å |
| Ca1 | 1 | 6 F at 2.20–2.38 Å |
| Ca2 | 1 | 9 F at 2.28–2.73 Å |
| Ca3 | 1 | 9 F at 2.27–2.55 Å |
| Ca4 | 1 | 7 F at 2.22–2.48 Å |
| Ca5 | 1 | 6 F at 2.23–2.43 Å; 1 S at 3.12 Å |
| Ca6 | 1 | 7 F at 2.19–2.43 Å; 1 S at 3.03 Å |
| Sc1 | 1 | 6 F at 2.00–2.06 Å |
| Sc2 | 1 | 6 F at 1.98–2.08 Å |
| Sc3 | 1 | 6 F at 1.93–2.17 Å |
| Sc4 | 1 | 7 F at 2.03–2.15 Å |
| Cr1 | 1 | 6 F at 1.88–1.97 Å |
| Cr2 | 1 | 6 F at 1.90–1.95 Å |
| Cr3 | 1 | 6 F at 1.87–1.95 Å |
| Cr4 | 1 | 6 F at 1.86–1.95 Å |

The main run is in r²SCAN+U, on a 4×2×2 mesh of k-points. Its settings, its last cycles and its gradients are:

```
ENCUT = 600
LASPH = True
EDIFF = 1.12e-05
ISMEAR = 0
SIGMA = 0.03
ISPIN = 2
LDAU = True
LDAUL = -1 -1 -1 -1 2
LDAUU = 0.0 0.0 0.0 0.0 2.5
METAGGA = R2SCAN
LEFG = True
LHYPERFINE = True
NGYROMAG = 1 1 1 1 1

       N       E                     dE             d eps       ncg     rms          rms(c)
DAV:  22    -0.541545052741E+03    0.31430E-04   -0.16594E-04 20568   0.979E-02    0.369E-02
DAV:  23    -0.541545014689E+03    0.38052E-04   -0.88339E-05 17432   0.871E-02    0.168E-02
DAV:  24    -0.541545005167E+03    0.95228E-05   -0.46657E-05 14280   0.573E-02
   1 F= -.54154501E+03 E0= -.54154501E+03  d E =-.931015E-17  mag=    12.0003

Electric field gradients (V/A^2)
---------------------------------------------------------------------
 ion       V_xx      V_yy      V_zz      V_xy      V_xz      V_yz
---------------------------------------------------------------------
   1     -10.958    24.819   -13.860    24.371    -7.791    15.961
   2      -1.042     1.591    -0.549    13.535    -3.124   -30.927
   3     -39.727    64.944   -25.217   -33.701    -9.587    40.246
   4     -50.520    47.174     3.347    -9.406    -9.917    64.162
   5     -41.447   -35.557    77.005    -3.320     8.683   -55.565
   6     -22.985   -34.740    57.725    -5.626   -52.997    37.096
   7      -9.291    52.444   -43.154   -61.893    15.695   -34.771
   8       5.148   -12.984     7.835    49.525   -53.145     1.452
   9      21.403   -31.265     9.862    -3.327    64.312    -2.755
  10     -39.690    87.430   -47.740    12.673    -0.423    -3.353
  11     -20.472     3.614    16.858     8.881   -22.751    59.817
  12      26.561   -10.509   -16.052    14.170    26.380   -15.508
  13     -51.790     2.165    49.625     1.556    -1.882    67.460
  14      16.561    11.498   -28.059     6.765    15.890   -15.846
  15      -5.939   -24.836    30.775     3.444    -7.673    -8.945
  16      20.027    -7.093   -12.934   -14.445    19.380   -18.988
  17      -7.455   -44.177    51.633    -0.498   -27.981   -25.714
  18     -35.370    56.668   -21.298   -12.142    -3.336   -13.171
  19      31.908   -15.660   -16.248   -16.991     2.166   -29.696
  20      70.774   -57.361   -13.413    10.699    24.609   -11.951
  21      14.580    -3.838   -10.742    -8.136     0.917    -3.701
  22      73.262   -47.120   -26.142     0.800     6.579    -4.334
  23      -7.501     5.212     2.290    43.982     9.601    10.450
  24     -34.837    74.542   -39.705   -40.416     0.103    22.790
  25      48.175   -42.891    -5.284    29.685   -56.691    -7.760
  26      -6.255     1.616     4.639    30.139    -2.637   -10.247
  27      87.617   -26.697   -60.920   -41.946    29.941   -31.872
  28       3.166   -10.866     7.699     5.278   -22.206     0.649
  29      71.300   -44.912   -26.388   -21.937    57.536   -10.266
  30      83.173   -34.917   -48.256    44.575   -29.053   -35.383
  31     -25.001    71.596   -46.595     6.818    19.601     1.481
  32     -58.161   -39.781    97.942    -6.587     0.961   -21.820
  33      -2.020   -19.017    21.036    15.231    -8.143    23.245
  34     -21.240   -40.875    62.115     6.887   -29.694   -32.148
  35       2.272    -2.310     0.038    15.858   -25.767    12.827
  36     -34.610    67.668   -33.058   -10.632    18.733    42.943
  37     178.431   -60.770  -117.661   -24.194    63.419   144.264
  38     179.612    43.671  -223.283    10.163   -55.614   -90.870
  39      58.806  -169.691   110.886  -182.391   -85.723    -5.093
  40      51.139  -134.680    83.541  -193.862    11.294  -104.875
  41    -112.972   -25.895   138.866   148.567   146.121   -28.087
  42    -142.438    -0.436   142.874   185.593   -59.685   -51.251
  43       2.494    -5.626     3.132    -5.431    13.470   -16.317
  44      -2.783     2.933    -0.150     2.000     6.925    10.921
  45       0.388    -2.435     2.047    15.258    -5.129    -1.039
  46       3.468    17.457   -20.925    10.886   -20.301    23.232
  47      14.814   -24.736     9.922     3.002   -21.075    27.063
  48       0.047    20.749   -20.795    -8.230   -17.408    14.926
  49     -17.570    18.475    -0.906   -12.274    -8.354    -6.739
  50     -24.256     1.676    22.579   -11.978     2.576     8.672
  51      14.348   -13.700    -0.648    13.897   -17.237     6.417
  52      -9.084    12.283    -3.200     3.818    16.378    -7.876
  53      14.361   -42.001    27.640    -8.169    -2.740    -2.089
  54      -4.516     6.894    -2.378    -0.136     0.319    -4.997
  55       1.296    -4.246     2.951     3.007    10.239    -4.790
  56      17.822    -5.819   -12.002     6.207    -1.379   -13.961
```

For an error bar it is repeated in LAK+U, on a 4×2×2 mesh of k-points. Its settings, its last cycles and its gradients are:

```
ENCUT = 600
LASPH = True
EDIFF = 1.12e-05
ISMEAR = 0
SIGMA = 0.03
ISPIN = 2
LDAU = True
LDAUL = -1 -1 -1 -1 2
LDAUU = 0.0 0.0 0.0 0.0 2.5
METAGGA = LAK
LEFG = True
LHYPERFINE = True
NGYROMAG = 1 1 1 1 1

       N       E                     dE             d eps       ncg     rms          rms(c)
DAV:  23    -0.295145650923E+03    0.28441E-04   -0.14375E-04 20576   0.776E-02    0.196E-02
DAV:  24    -0.295145625064E+03    0.25859E-04   -0.33705E-05 13352   0.549E-02    0.108E-02
DAV:  25    -0.295145630078E+03   -0.50146E-05   -0.35417E-05 13208   0.452E-02
   1 F= -.29514563E+03 E0= -.29514563E+03  d E =-.943254E-30  mag=    12.0000

Electric field gradients (V/A^2)
---------------------------------------------------------------------
 ion       V_xx      V_yy      V_zz      V_xy      V_xz      V_yz
---------------------------------------------------------------------
   1     -11.145    22.622   -11.477    21.183    -7.210    13.363
   2       0.099     0.813    -0.912    13.573    -2.575   -27.355
   3     -35.560    59.136   -23.576   -31.683    -7.302    37.076
   4     -45.419    43.018     2.401    -8.733    -8.846    59.354
   5     -37.879   -32.892    70.771    -1.851     7.288   -51.085
   6     -21.169   -31.526    52.695    -5.283   -48.765    34.221
   7      -8.523    48.468   -39.944   -56.895    12.845   -31.921
   8       4.840   -12.244     7.405    46.732   -49.270     0.988
   9      20.275   -27.321     7.046    -3.296    58.823    -1.683
  10     -33.292    79.147   -45.855    11.876    -1.289    -2.443
  11     -18.988     4.470    14.519     7.672   -21.286    55.894
  12      23.213    -8.710   -14.503    13.069    23.269   -14.711
  13     -47.338     2.757    44.581     1.002    -1.508    60.518
  14      11.316    13.722   -25.038     6.086    14.243   -14.564
  15      -5.555   -21.889    27.444     3.255    -6.605    -6.395
  16      16.671    -5.268   -11.403   -10.980    15.463   -17.194
  17      -4.796   -40.041    44.837    -0.355   -26.219   -23.687
  18     -32.685    51.087   -18.403   -11.901    -2.928   -10.847
  19      28.470   -13.834   -14.636   -14.461     2.391   -28.693
  20      64.389   -52.918   -11.472     9.300    21.122   -11.773
  21      11.467    -2.649    -8.818    -6.658     1.025    -2.707
  22      67.279   -43.236   -24.043     1.562     4.692    -4.060
  23      -7.417     5.021     2.396    40.641     9.276     6.991
  24     -32.972    68.851   -35.879   -37.126    -0.284    21.563
  25      46.052   -40.719    -5.334    26.672   -51.484    -8.030
  26      -5.368    -0.379     5.747    27.033    -2.008    -8.284
  27      80.500   -24.251   -56.249   -39.396    27.748   -28.952
  28       3.235   -11.582     8.347     2.996   -18.390    -1.734
  29      67.755   -43.744   -24.012   -18.227    52.625   -10.134
  30      76.109   -31.848   -44.262    41.555   -27.142   -32.398
  31     -22.101    64.307   -42.206     7.196    19.123     0.970
  32     -52.474   -37.755    90.229    -7.564     0.977   -20.795
  33      -0.703   -16.935    17.638    14.611    -6.742    20.437
  34     -18.826   -38.736    57.562     6.426   -28.222   -28.137
  35       3.463    -1.256    -2.208    12.572   -24.162    10.998
  36     -30.775    60.777   -30.002   -10.255    17.402    38.987
  37     181.314   -61.680  -119.634   -24.474    64.092   144.013
  38     181.612    42.430  -224.042    10.785   -56.978   -89.902
  39      58.390  -169.681   111.291  -183.226   -87.961    -3.673
  40      50.734  -134.094    83.361  -195.798    12.830  -106.844
  41    -115.339   -26.788   142.126   149.181   148.679   -27.345
  42    -145.386     0.570   144.816   187.330   -61.752   -53.412
  43       2.414    -5.819     3.406    -5.425    13.769   -16.405
  44      -2.949     3.090    -0.141     2.066     7.070    11.462
  45       0.569    -2.658     2.089    16.109    -5.410    -1.039
  46       3.735    17.563   -21.298    10.933   -21.306    24.355
  47      15.259   -25.561    10.302     3.497   -21.384    27.632
  48       0.155    21.669   -21.824    -8.287   -17.802    15.132
  49     -17.827    18.971    -1.144   -12.180    -8.554    -6.745
  50     -24.233     1.587    22.647   -12.093     2.392     8.685
  51      14.512   -14.038    -0.474    14.225   -17.590     6.636
  52      -8.961    12.230    -3.268     3.846    16.285    -7.994
  53      14.144   -41.906    27.763    -8.506    -2.740    -2.228
  54      -4.680     7.192    -2.511    -0.117     0.383    -5.384
  55       0.846    -3.829     2.983     3.282    11.171    -4.958
  56      18.189    -6.605   -11.584     6.708    -0.639   -13.151
```

In r²SCAN, every nucleus was given a gyromagnetic ratio of 1 MHz/T, so a coupling in MHz, times half of the cell's moment of 12.000 μB, is a field in tesla.

```
Fermi contact (isotropic) hyperfine coupling parameter (MHz)
 -------------------------------------------------------------
  ion      A_pw      A_1PS     A_1AE     A_1c      A_tot
 -------------------------------------------------------------
   1       0.000     0.000     0.003     0.000     0.003
   2       0.002     0.002     0.010    -0.001     0.010
   3       0.071     0.071     0.145    -0.060     0.145
   4       0.042     0.042     0.077    -0.036     0.077
   5       0.045     0.045     0.070    -0.039     0.070
   6       0.039     0.039     0.068    -0.034     0.068
   7       0.053     0.053     0.086    -0.046     0.087
   8       0.029     0.029     0.067    -0.024     0.067
   9       0.035     0.035     0.069    -0.030     0.069
  10       0.086     0.086     0.161    -0.074     0.161
  11       0.043     0.043     0.102    -0.036     0.102
  12       0.000     0.000     0.001    -0.000     0.001
  13       0.103     0.102     0.200    -0.088     0.200
  14       0.000     0.000     0.001     0.000     0.001
  15       0.000     0.000     0.002     0.000     0.002
  16      -0.001    -0.001    -0.001     0.001    -0.001
  17       0.039     0.039     0.074    -0.033     0.074
  18      -0.000    -0.000    -0.000     0.000    -0.000
  19      -0.000    -0.000     0.000     0.000     0.000
  20       0.045     0.045     0.086    -0.039     0.086
  21       0.001     0.001     0.004    -0.001     0.004
  22       0.049     0.049     0.102    -0.041     0.102
  23       0.000     0.000     0.003    -0.000     0.003
  24       0.042     0.042     0.088    -0.035     0.088
  25       0.033     0.033     0.067    -0.028     0.068
  26       0.001     0.001     0.009    -0.001     0.009
  27       0.097     0.097     0.183    -0.083     0.183
  28       0.001     0.001     0.005    -0.000     0.005
  29       0.039     0.039     0.074    -0.034     0.074
  30       0.092     0.091     0.192    -0.077     0.192
  31       0.060     0.060     0.119    -0.051     0.119
  32       0.051     0.051     0.090    -0.044     0.090
  33      -0.001    -0.001    -0.003     0.001    -0.003
  34       0.060     0.060     0.116    -0.051     0.116
  35       0.000     0.000    -0.001    -0.000    -0.001
  36       0.050     0.050     0.098    -0.042     0.098
  37       0.000     0.000    -0.000     0.000    -0.000
  38       0.000     0.000     0.029     0.000     0.029
  39       0.000     0.000     0.001     0.000     0.001
  40      -0.000    -0.000     0.007     0.000     0.007
  41       0.000     0.000    -0.016    -0.000    -0.016
  42      -0.000    -0.000    -0.021    -0.000    -0.021
  43       0.001     0.001     0.007    -0.001     0.007
  44       0.000     0.000     0.011    -0.000     0.011
  45       0.001     0.001     0.033    -0.001     0.033
  46       0.001     0.001     0.031    -0.001     0.031
  47       0.000     0.000     0.004    -0.000     0.004
  48       0.000     0.000     0.017     0.000     0.017
  49       0.004     0.004    -0.028    -0.007    -0.028
  50       0.001     0.001    -0.014    -0.002    -0.014
  51       0.002     0.002     0.011    -0.003     0.011
  52       0.000     0.000    -0.011    -0.001    -0.011
  53       6.044     6.041     5.867    -9.500     5.871
  54       6.052     6.049     5.844    -9.514     5.848
  55       6.031     6.028     5.890    -9.476     5.893
  56       6.035     6.031     5.871    -9.482     5.874

Dipolar hyperfine coupling parameters (MHz)
 ---------------------------------------------------------------------
  ion      A_xx      A_yy      A_zz      A_xy      A_xz      A_yz
 ---------------------------------------------------------------------
   1      -0.004    -0.023     0.026    -0.004     0.007     0.007
   2      -0.013    -0.006     0.019    -0.001    -0.006     0.027
   3       0.083    -0.157     0.074     0.074     0.027    -0.059
   4       0.063    -0.055    -0.009     0.012     0.008    -0.072
   5       0.103     0.015    -0.117    -0.004     0.025     0.058
   6       0.039     0.051    -0.090     0.015     0.056    -0.046
   7       0.040    -0.076     0.035     0.095    -0.037     0.030
   8      -0.024    -0.011     0.035    -0.083     0.048     0.001
   9      -0.041     0.078    -0.037    -0.016    -0.111    -0.011
  10       0.078    -0.173     0.095    -0.024    -0.014    -0.027
  11       0.076    -0.052    -0.025    -0.002    -0.004    -0.087
  12      -0.014     0.021    -0.007    -0.000     0.002    -0.006
  13       0.147     0.012    -0.158     0.015     0.013    -0.145
  14      -0.002    -0.001     0.003    -0.000     0.001     0.013
  15      -0.004     0.013    -0.009    -0.004    -0.004     0.003
  16      -0.013    -0.003     0.016     0.003     0.000    -0.003
  17       0.017     0.063    -0.081    -0.015     0.060     0.047
  18      -0.010     0.007     0.003    -0.001    -0.003    -0.001
  19      -0.005     0.009    -0.004     0.002    -0.001    -0.010
  20      -0.108     0.061     0.047    -0.022    -0.050    -0.005
  21      -0.013     0.004     0.009     0.001     0.002     0.017
  22      -0.145     0.080     0.064    -0.000     0.009     0.016
  23      -0.003     0.001     0.002    -0.000     0.000    -0.016
  24       0.043    -0.090     0.046     0.023    -0.006    -0.053
  25      -0.070     0.031     0.038    -0.031     0.070     0.012
  26       0.011    -0.013     0.002    -0.010     0.007     0.003
  27      -0.170     0.065     0.105     0.059    -0.060     0.065
  28       0.004    -0.014     0.010    -0.002    -0.005     0.003
  29      -0.084     0.026     0.058     0.010    -0.051    -0.002
  30      -0.121     0.063     0.058    -0.076     0.051     0.101
  31       0.066    -0.160     0.094    -0.028    -0.004    -0.003
  32       0.071     0.044    -0.115     0.004    -0.014     0.040
  33       0.013    -0.001    -0.012    -0.009     0.004    -0.006
  34       0.058     0.064    -0.122    -0.010     0.078     0.053
  35      -0.018     0.013     0.005    -0.003     0.002    -0.024
  36       0.104    -0.174     0.070     0.004    -0.016    -0.052
  37      -0.010     0.016    -0.006     0.001    -0.001    -0.005
  38       0.002     0.012    -0.013     0.000     0.001     0.001
  39      -0.007     0.015    -0.008    -0.003     0.001    -0.005
  40      -0.004     0.016    -0.013    -0.000    -0.004    -0.000
  41      -0.012     0.019    -0.007     0.002    -0.003    -0.012
  42      -0.012     0.012    -0.000     0.002     0.006     0.004
  43      -0.015     0.016    -0.001    -0.005    -0.003     0.004
  44      -0.012    -0.005     0.016     0.009     0.006     0.013
  45       0.016    -0.007    -0.009    -0.003    -0.005    -0.000
  46       0.015    -0.013    -0.002    -0.002    -0.011     0.021
  47      -0.007     0.002     0.005    -0.002     0.008    -0.005
  48      -0.009     0.015    -0.006     0.007     0.004     0.005
  49       0.010    -0.013     0.003    -0.004    -0.005    -0.010
  50      -0.010     0.003     0.006    -0.003    -0.006     0.018
  51       0.001    -0.022     0.022     0.003    -0.007    -0.008
  52      -0.006     0.011    -0.005    -0.004    -0.000    -0.013
  53      -0.086     0.014     0.072    -0.026     0.017    -0.018
  54       0.049     0.026    -0.075     0.010     0.000    -0.053
  55      -0.070     0.042     0.028     0.029     0.110    -0.027
  56       0.086    -0.081    -0.004     0.041     0.074     0.020
```

In LAK, every nucleus was given a gyromagnetic ratio of 1 MHz/T, so a coupling in MHz, times half of the cell's moment of 12.000 μB, is a field in tesla.

```
Fermi contact (isotropic) hyperfine coupling parameter (MHz)
 -------------------------------------------------------------
  ion      A_pw      A_1PS     A_1AE     A_1c      A_tot
 -------------------------------------------------------------
   1       0.000     0.000     0.003     0.000     0.003
   2       0.002     0.002     0.011    -0.001     0.011
   3       0.087     0.087     0.231    -0.071     0.230
   4       0.058     0.058     0.165    -0.047     0.165
   5       0.059     0.059     0.151    -0.048     0.151
   6       0.053     0.053     0.145    -0.043     0.145
   7       0.068     0.068     0.173    -0.055     0.173
   8       0.041     0.041     0.130    -0.032     0.130
   9       0.048     0.048     0.141    -0.038     0.140
  10       0.105     0.105     0.265    -0.087     0.265
  11       0.057     0.057     0.172    -0.045     0.171
  12       0.000     0.000     0.001     0.000     0.001
  13       0.121     0.121     0.300    -0.100     0.300
  14       0.000     0.000     0.002    -0.000     0.002
  15       0.000     0.000     0.003    -0.000     0.003
  16      -0.001    -0.001    -0.001     0.001    -0.001
  17       0.053     0.053     0.149    -0.042     0.149
  18      -0.000    -0.000     0.001     0.000     0.001
  19      -0.000    -0.000     0.000     0.000     0.000
  20       0.060     0.060     0.165    -0.048     0.165
  21       0.001     0.001     0.005    -0.001     0.005
  22       0.064     0.065     0.181    -0.052     0.181
  23       0.001     0.001     0.004    -0.000     0.004
  24       0.057     0.057     0.169    -0.045     0.169
  25       0.048     0.048     0.147    -0.038     0.147
  26       0.001     0.001     0.009    -0.001     0.009
  27       0.129     0.130     0.356    -0.105     0.355
  28       0.001     0.001     0.005    -0.001     0.005
  29       0.056     0.056     0.164    -0.045     0.164
  30       0.124     0.125     0.363    -0.100     0.363
  31       0.074     0.075     0.196    -0.061     0.196
  32       0.068     0.069     0.184    -0.056     0.184
  33      -0.002    -0.002    -0.003     0.001    -0.003
  34       0.076     0.076     0.201    -0.062     0.201
  35      -0.000    -0.000    -0.002     0.000    -0.002
  36       0.065     0.065     0.178    -0.052     0.178
  37       0.000     0.000     0.000     0.000     0.000
  38      -0.000    -0.000     0.029     0.000     0.029
  39       0.000     0.000     0.001     0.000     0.001
  40       0.000     0.000     0.006     0.000     0.006
  41       0.000     0.000    -0.024    -0.000    -0.024
  42       0.000     0.000    -0.030    -0.000    -0.030
  43       0.001     0.001     0.011    -0.001     0.011
  44       0.000     0.000     0.011    -0.000     0.012
  45       0.001     0.001     0.034    -0.001     0.034
  46       0.001     0.001     0.032    -0.001     0.032
  47       0.000     0.000     0.003    -0.000     0.003
  48       0.000     0.000     0.015     0.000     0.015
  49       0.003     0.003    -0.025    -0.006    -0.025
  50       0.001     0.001    -0.015    -0.001    -0.015
  51       0.002     0.002     0.010    -0.003     0.010
  52       0.000     0.000    -0.012    -0.001    -0.012
  53       6.094     6.089     7.503    -9.523     7.508
  54       6.104     6.099     7.545    -9.537     7.550
  55       6.087     6.081     7.595    -9.503     7.600
  56       6.088     6.083     7.562    -9.508     7.568

Dipolar hyperfine coupling parameters (MHz)
 ---------------------------------------------------------------------
  ion      A_xx      A_yy      A_zz      A_xy      A_xz      A_yz
 ---------------------------------------------------------------------
   1      -0.003    -0.023     0.026    -0.004     0.006     0.007
   2      -0.013    -0.006     0.019    -0.001    -0.006     0.026
   3       0.071    -0.135     0.064     0.064     0.025    -0.048
   4       0.052    -0.040    -0.012     0.010     0.007    -0.057
   5       0.090     0.005    -0.095    -0.003     0.021     0.049
   6       0.037     0.039    -0.076     0.013     0.040    -0.043
   7       0.040    -0.067     0.027     0.080    -0.029     0.019
   8      -0.019    -0.011     0.029    -0.067     0.036    -0.008
   9      -0.027     0.064    -0.037    -0.013    -0.091    -0.010
  10       0.064    -0.147     0.083    -0.021    -0.015    -0.026
  11       0.063    -0.048    -0.016    -0.003    -0.005    -0.066
  12      -0.014     0.021    -0.007    -0.000     0.002    -0.006
  13       0.131     0.008    -0.140     0.014     0.011    -0.124
  14      -0.002    -0.001     0.003    -0.000     0.001     0.013
  15      -0.004     0.013    -0.009    -0.004    -0.004     0.003
  16      -0.013    -0.003     0.016     0.003     0.000    -0.003
  17       0.011     0.054    -0.065    -0.010     0.046     0.039
  18      -0.011     0.007     0.003    -0.001    -0.003    -0.001
  19      -0.005     0.009    -0.004     0.002    -0.001    -0.010
  20      -0.084     0.048     0.035    -0.021    -0.045    -0.005
  21      -0.013     0.004     0.009     0.001     0.002     0.017
  22      -0.117     0.067     0.050     0.003     0.010     0.016
  23      -0.004     0.002     0.002    -0.000     0.000    -0.016
  24       0.031    -0.072     0.040     0.017    -0.007    -0.041
  25      -0.058     0.018     0.040    -0.028     0.054     0.009
  26       0.011    -0.013     0.002    -0.009     0.007     0.003
  27      -0.143     0.059     0.084     0.046    -0.052     0.053
  28       0.005    -0.014     0.010    -0.003    -0.005     0.003
  29      -0.065     0.012     0.053     0.010    -0.039    -0.002
  30      -0.096     0.054     0.042    -0.063     0.044     0.086
  31       0.053    -0.134     0.081    -0.022    -0.002    -0.000
  32       0.057     0.035    -0.092     0.004    -0.013     0.032
  33       0.013    -0.001    -0.012    -0.009     0.004    -0.006
  34       0.051     0.051    -0.102    -0.007     0.063     0.047
  35      -0.018     0.013     0.005    -0.003     0.002    -0.023
  36       0.088    -0.149     0.061     0.003    -0.016    -0.039
  37      -0.010     0.016    -0.006     0.001    -0.001    -0.005
  38       0.002     0.011    -0.013    -0.000     0.001     0.001
  39      -0.007     0.015    -0.009    -0.003     0.001    -0.005
  40      -0.004     0.016    -0.013     0.000    -0.003    -0.000
  41      -0.012     0.019    -0.007     0.003    -0.003    -0.012
  42      -0.012     0.012    -0.000     0.002     0.006     0.004
  43      -0.015     0.017    -0.002    -0.005    -0.003     0.005
  44      -0.012    -0.005     0.017     0.009     0.007     0.013
  45       0.016    -0.007    -0.009    -0.003    -0.005    -0.000
  46       0.015    -0.013    -0.002    -0.002    -0.011     0.021
  47      -0.007     0.002     0.005    -0.002     0.008    -0.005
  48      -0.010     0.015    -0.005     0.007     0.003     0.005
  49       0.010    -0.013     0.003    -0.005    -0.004    -0.010
  50      -0.010     0.003     0.007    -0.003    -0.006     0.019
  51       0.000    -0.022     0.022     0.003    -0.007    -0.008
  52      -0.006     0.011    -0.005    -0.004    -0.000    -0.013
  53      -0.073     0.005     0.068    -0.020     0.012    -0.016
  54       0.047     0.018    -0.065     0.008    -0.001    -0.045
  55      -0.059     0.035     0.024     0.027     0.096    -0.021
  56       0.082    -0.076    -0.006     0.035     0.063     0.014
```

At Sc2, atom 50 of the table, the tensor's principal values are 3.78, 25.77 and -29.55 V/Å². As 1 V/Å² is 10²⁰ V/m², Vzz = -2.955×10²¹ V/m², and η = |0.378 − (2.577)|/2.955 = 0.74. Its coupling is C_Q = eQVzz/h = 0.02418 × (-220) × (-2.955) = 15.720 MHz.

| Site | Atoms | Vzz (10²¹ V/m²) | η |
| --- | --- | --- | --- |
| F1 | 1 | +3.945 ± 0.480 | 0.73 ± 0.01 |
| F2 | 1 | +3.544 ± 0.377 | 0.82 ± 0.05 |
| F3 | 1 | +8.971 ± 0.757 | 0.12 ± 0.02 |
| F4 | 1 | +9.431 ± 0.773 | 0.11 ± 0.02 |
| F5 | 1 | +10.042 ± 0.828 | 0.16 ± 0.01 |
| F6 | 1 | +9.398 ± 0.773 | 0.24 ± <0.01 |
| F7 | 1 | +10.070 ± 0.838 | 0.11 ± 0.02 |
| F8 | 1 | +7.438 ± 0.474 | 0.95 ± 0.01 |
| F9 | 1 | +8.037 ± 0.739 | 0.22 ± 0.03 |
| F10 | 1 | +8.876 ± 0.832 | 0.08 ± 0.07 |
| F11 | 1 | +7.179 ± 0.483 | 0.72 ± 0.01 |
| F12 | 1 | -4.177 ± 0.379 | 0.92 ± 0.07 |
| F13 | 1 | +9.741 ± 0.971 | 0.08 ± 0.01 |
| F14 | 1 | -3.897 ± 0.393 | 0.14 ± 0.04 |
| F15 | 1 | +3.384 ± 0.420 | 0.57 ± 0.01 |
| F16 | 1 | +3.906 ± 0.719 | 0.54 ± 0.13 |
| F17 | 1 | +6.785 ± 0.704 | 0.53 ± 0.03 |
| F18 | 1 | +6.021 ± 0.599 | 0.28 ± 0.03 |
| F19 | 1 | -4.708 ± 0.313 | 0.71 ± 0.07 |
| F20 | 1 | +7.783 ± 0.765 | 0.61 ± 0.04 |
| F21 | 1 | +1.783 ± 0.355 | 0.42 ± 0.02 |
| F22 | 1 | +7.370 ± 0.616 | 0.30 ± <0.01 |
| F23 | 1 | +4.772 ± 0.464 | 0.91 ± 0.06 |
| F24 | 1 | +9.143 ± 0.695 | 0.16 ± <0.01 |
| F25 | 1 | +9.055 ± 0.682 | 0.22 ± 0.02 |
| F26 | 1 | -3.334 ± 0.284 | 0.89 ± 0.12 |
| F27 | 1 | +11.012 ± 0.835 | 0.46 ± 0.01 |
| F28 | 1 | +2.800 ± 0.334 | 0.37 ± 0.27 |
| F29 | 1 | +10.192 ± 0.711 | 0.04 ± <0.01 |
| F30 | 1 | +10.798 ± 0.843 | 0.44 ± 0.01 |
| F31 | 1 | +7.215 ± 0.718 | 0.61 ± 0.04 |
| F32 | 1 | +10.134 ± 0.779 | 0.19 ± <0.01 |
| F33 | 1 | -3.795 ± 0.379 | 0.67 ± 0.08 |
| F34 | 1 | +8.044 ± 0.627 | 0.25 ± <0.01 |
| F35 | 1 | -3.661 ± 0.410 | 0.49 ± 0.06 |
| F36 | 1 | +8.360 ± 0.825 | 0.54 ± 0.02 |
| S1 | 1 | -24.605 ± 0.142 | 0.56 ± 0.01 |
| S2 | 1 | -25.707 ± 0.050 | 0.49 ± 0.02 |
| S3 | 1 | -27.630 ± 0.078 | 0.54 ± 0.02 |
| S4 | 1 | -27.628 ± 0.170 | 0.53 ± 0.02 |
| S5 | 1 | -26.941 ± 0.295 | 0.58 ± 0.01 |
| S6 | 1 | -27.116 ± 0.337 | 0.56 ± 0.01 |
| Ca1 | 1 | +2.463 ± 0.035 | 0.55 ± 0.01 |
| Ca2 | 1 | +1.461 ± 0.063 | 0.60 ± 0.01 |
| Ca3 | 1 | -1.674 ± 0.092 | 0.89 ± <0.01 |
| Ca4 | 1 | -4.321 ± 0.162 | 0.32 ± 0.01 |
| Ca5 | 1 | -4.260 ± 0.118 | 0.80 ± 0.02 |
| Ca6 | 1 | -3.232 ± 0.111 | 0.96 ± 0.02 |
| Sc1 | 1 | -2.546 ± 0.027 | 0.81 ± 0.01 |
| Sc2 | 1 | -2.955 ± 0.004 | 0.74 ± <0.01 |
| Sc3 | 1 | +2.743 ± 0.051 | 0.93 ± 0.01 |
| Sc4 | 1 | -2.453 ± 0.008 | 0.32 ± 0.01 |
| Cr1 | 1 | -4.325 ± 0.002 | 0.30 ± <0.01 |
| Cr2 | 1 | +0.908 ± 0.051 | 0.05 ± 0.01 |
| Cr3 | 1 | +1.254 ± 0.073 | 0.92 ± 0.04 |
| Cr4 | 1 | -2.341 ± 0.057 | 0.73 ± 0.06 |

| Site | Nucleus | C_Q (MHz) | Lines with no applied or hyperfine field (MHz) |
| --- | --- | --- | --- |
| S1 | ³³S | +41.3 ± 0.2 | 21.7 |
| S2 | ³³S | +43.1 ± 0.1 | 22.4 |
| S3 | ³³S | +46.4 ± 0.1 | 24.3 |
| S4 | ³³S | +46.4 ± 0.3 | 24.2 |
| S5 | ³³S | +45.2 ± 0.5 | 23.8 |
| S6 | ³³S | +45.5 ± 0.6 | 23.9 |
| Ca1 | ⁴³Ca | -2.43 ± 0.03 | 0.30, 0.32, 0.50 |
| Ca2 | ⁴³Ca | -1.44 ± 0.06 | 0.19, 0.19, 0.30 |
| Ca3 | ⁴³Ca | +1.65 ± 0.09 | 0.29, 0.22, 0.32 |
| Ca4 | ⁴³Ca | +4.26 ± 0.16 | 0.40, 0.58, 0.90 |
| Ca5 | ⁴³Ca | +4.20 ± 0.12 | 0.68, 0.55, 0.84 |
| Ca6 | ⁴³Ca | +3.19 ± 0.11 | 0.59, 0.43, 0.62 |
| Sc1 | ⁴⁵Sc | +13.54 ± 0.15 | 2.21, 1.77, 2.70 |
| Sc2 | ⁴⁵Sc | +15.72 ± 0.02 | 2.42, 2.04, 3.17 |
| Sc3 | ⁴⁵Sc | -14.59 ± 0.27 | 2.65, 1.94, 2.83 |
| Sc4 | ⁴⁵Sc | +13.05 ± 0.04 | 1.23, 1.78, 2.77 |
| Cr1 | ⁵³Cr | +15.69 ± 0.01 | 7.96 |
| Cr2 | ⁵³Cr | -3.29 ± 0.19 | 1.65 |
| Cr3 | ⁵³Cr | -4.55 ± 0.27 | 2.57 |
| Cr4 | ⁵³Cr | +8.49 ± 0.21 | 4.60 |

A contact field is the valence coupling A_tot and the core's A_1c together. The table's values are r²SCAN's, but for its last column. At Cr2 the field is (5.848 + (-9.514)) × 6.000 = -22.00 T. A negative field opposes the cell's net magnetic moment. Moments are those inside a sphere round each atom.

| Site | Moment (μB) | Valence part (T) | Core part (T) | Contact field (T) | Largest dipolar part (T) | Contact field in LAK (T) |
| --- | --- | --- | --- | --- | --- | --- |
| F1 | +0.000 | +0.02 | +0.00 | +0.02 ± <0.01 | +0.17 | +0.02 |
| F2 | +0.000 | +0.06 | -0.01 | +0.05 ± 0.01 | +0.22 | +0.06 |
| F3 | +0.019 | +0.87 | -0.36 | +0.51 ± 0.44 | -1.16 | +0.95 |
| F4 | +0.011 | +0.46 | -0.22 | +0.25 ± 0.46 | -0.65 | +0.71 |
| F5 | +0.012 | +0.42 | -0.23 | +0.19 ± 0.43 | -0.85 | +0.62 |
| F6 | +0.010 | +0.41 | -0.20 | +0.20 ± 0.41 | -0.75 | +0.61 |
| F7 | +0.014 | +0.52 | -0.28 | +0.25 ± 0.46 | -0.84 | +0.71 |
| F8 | +0.008 | +0.40 | -0.14 | +0.26 ± 0.33 | -0.66 | +0.59 |
| F9 | +0.009 | +0.41 | -0.18 | +0.23 ± 0.38 | -0.91 | +0.61 |
| F10 | +0.023 | +0.97 | -0.44 | +0.52 ± 0.55 | -1.07 | +1.07 |
| F11 | +0.011 | +0.61 | -0.22 | +0.40 ± 0.36 | -0.76 | +0.76 |
| F12 | +0.000 | +0.01 | +0.00 | +0.01 ± <0.01 | +0.13 | +0.01 |
| F13 | +0.028 | +1.20 | -0.53 | +0.67 ± 0.53 | -1.45 | +1.20 |
| F14 | +0.000 | +0.01 | +0.00 | +0.01 ± 0.01 | +0.09 | +0.01 |
| F15 | +0.000 | +0.01 | +0.00 | +0.01 ± 0.01 | +0.09 | +0.02 |
| F16 | +0.000 | -0.01 | +0.01 | +0.00 ± <0.01 | +0.10 | +0.00 |
| F17 | +0.011 | +0.44 | -0.20 | +0.25 ± 0.40 | -0.73 | +0.64 |
| F18 | +0.000 | +0.00 | +0.00 | +0.00 ± 0.01 | -0.06 | +0.01 |
| F19 | +0.000 | +0.00 | +0.00 | +0.00 ± <0.01 | +0.09 | +0.00 |
| F20 | +0.012 | +0.52 | -0.23 | +0.28 ± 0.42 | -0.75 | +0.70 |
| F21 | +0.000 | +0.02 | -0.01 | +0.02 ± 0.01 | +0.14 | +0.02 |
| F22 | +0.013 | +0.61 | -0.25 | +0.37 ± 0.41 | -0.87 | +0.77 |
| F23 | +0.000 | +0.02 | +0.00 | +0.02 ± 0.01 | +0.11 | +0.02 |
| F24 | +0.011 | +0.53 | -0.21 | +0.32 ± 0.43 | -0.66 | +0.74 |
| F25 | +0.009 | +0.41 | -0.17 | +0.24 ± 0.41 | -0.67 | +0.65 |
| F26 | +0.000 | +0.05 | -0.01 | +0.05 ± <0.01 | -0.11 | +0.05 |
| F27 | +0.026 | +1.10 | -0.50 | +0.60 ± 0.90 | -1.21 | +1.50 |
| F28 | +0.000 | +0.03 | +0.00 | +0.03 ± 0.01 | -0.09 | +0.02 |
| F29 | +0.010 | +0.44 | -0.20 | +0.24 ± 0.47 | -0.61 | +0.71 |
| F30 | +0.025 | +1.15 | -0.46 | +0.69 ± 0.89 | -1.08 | +1.58 |
| F31 | +0.016 | +0.71 | -0.31 | +0.41 ± 0.40 | -0.98 | +0.81 |
| F32 | +0.014 | +0.54 | -0.26 | +0.28 ± 0.49 | -0.75 | +0.77 |
| F33 | +0.000 | -0.02 | +0.01 | -0.01 ± <0.01 | +0.11 | -0.01 |
| F34 | +0.016 | +0.70 | -0.31 | +0.39 ± 0.44 | -0.98 | +0.83 |
| F35 | +0.000 | -0.01 | +0.00 | -0.01 ± 0.01 | +0.20 | -0.01 |
| F36 | +0.013 | +0.59 | -0.25 | +0.34 ± 0.42 | -1.11 | +0.76 |
| S1 | +0.000 | +0.00 | +0.00 | +0.00 ± <0.01 | +0.10 | +0.00 |
| S2 | +0.000 | +0.17 | +0.00 | +0.17 ± <0.01 | -0.08 | +0.17 |
| S3 | +0.000 | +0.01 | +0.00 | +0.01 ± <0.01 | +0.10 | +0.01 |
| S4 | +0.000 | +0.04 | +0.00 | +0.04 ± 0.01 | +0.10 | +0.04 |
| S5 | +0.000 | -0.10 | +0.00 | -0.10 ± 0.05 | +0.14 | -0.14 |
| S6 | +0.000 | -0.13 | +0.00 | -0.13 ± 0.05 | -0.09 | -0.18 |
| Ca1 | +0.001 | +0.04 | -0.01 | +0.04 ± 0.02 | +0.11 | +0.06 |
| Ca2 | +0.000 | +0.07 | +0.00 | +0.07 ± 0.01 | +0.15 | +0.07 |
| Ca3 | +0.001 | +0.20 | -0.01 | +0.19 ± 0.01 | +0.10 | +0.20 |
| Ca4 | +0.001 | +0.19 | -0.01 | +0.18 ± 0.01 | -0.18 | +0.19 |
| Ca5 | +0.000 | +0.02 | +0.00 | +0.02 ± 0.01 | +0.07 | +0.02 |
| Ca6 | +0.000 | +0.10 | +0.00 | +0.10 ± 0.01 | +0.11 | +0.09 |
| Sc1 | +0.003 | -0.17 | -0.04 | -0.21 ± 0.02 | -0.11 | -0.19 |
| Sc2 | +0.001 | -0.08 | -0.01 | -0.10 ± <0.01 | +0.14 | -0.10 |
| Sc3 | +0.001 | +0.07 | -0.02 | +0.05 ± 0.01 | +0.15 | +0.04 |
| Sc4 | +0.000 | -0.07 | -0.01 | -0.07 ± 0.01 | +0.11 | -0.08 |
| Cr1 | +2.393 | +35.23 | -57.00 | -21.77 ± 9.68 | -0.56 | -12.09 |
| Cr2 | +2.396 | +35.09 | -57.09 | -22.00 ± 10.07 | -0.59 | -11.92 |
| Cr3 | +2.390 | +35.36 | -56.86 | -21.50 ± 10.08 | -0.90 | -11.42 |
| Cr4 | +2.391 | +35.24 | -56.89 | -21.65 ± 10.01 | +0.82 | -11.64 |

### ScCrF6, a competing phase

Within 0.02 Å its space group is R-3, and its cell of 8 atoms has these vectors in Å, which fix x, y and z: a₁ = (-2.5219, 4.3680, 0.0000); a₂ = (2.5219, 4.3680, 0.0000); a₃ = (0.0000, 2.9120, -4.5727). Each atom's number in VASP's tables for this cell (a supercell has its own), its site and its fractional coordinates are:

```
  1 F1    0.38508 0.13088 0.74303
  2 F1    0.61492 0.86912 0.25697
  3 F1    0.74101 0.38508 0.74303
  4 F1    0.25899 0.61492 0.25697
  5 F1    0.13088 0.74101 0.74303
  6 F1    0.86912 0.25899 0.25697
  7 Sc1   0.00000 0.00000 0.00000
  8 Cr1   0.50000 0.50000 0.50000
```

| Site | Atoms in the cell | Neighbours (within 1.2 times either atom's nearest, as they are or scaled by covalent radii, with no atom but hydrogen between; a cation among anions lists only those) |
| --- | --- | --- |
| F1 | 6 | 1 Cr at 1.90 Å; 1 Sc at 2.01 Å |
| Sc1 | 1 | 6 F at 2.01 Å |
| Cr1 | 1 | 6 F at 1.90 Å |

The main run is in r²SCAN+U, on a 6×6×5 mesh of k-points. Its settings, its last cycles and its gradients are:

```
ENCUT = 600
LASPH = True
EDIFF = 1.6e-06
ISMEAR = 0
SIGMA = 0.03
ISPIN = 2
LDAU = True
LDAUL = -1 -1 2
LDAUU = 0.0 0.0 2.5
METAGGA = R2SCAN
LEFG = True
LHYPERFINE = True
NGYROMAG = 1 1 1

       N       E                     dE             d eps       ncg     rms          rms(c)
DAV:  16    -0.777445166557E+02   -0.14678E-04   -0.77423E-05 25357   0.125E-01    0.229E-02
DAV:  17    -0.777445133307E+02    0.33250E-05   -0.40803E-05 25736   0.993E-02    0.824E-03
DAV:  18    -0.777445127629E+02    0.56772E-06   -0.68884E-06 11720   0.372E-02
   1 F= -.77744513E+02 E0= -.77744513E+02  d E =-.586536E-12  mag=     3.0000

Electric field gradients (V/A^2)
---------------------------------------------------------------------
 ion       V_xx      V_yy      V_zz      V_xy      V_xz      V_yz
---------------------------------------------------------------------
   1     -33.817    33.443     0.374    16.561    13.685    69.755
   2     -33.817    33.443     0.374    16.561    13.685    69.755
   3       2.260    -2.633     0.373   -37.388    53.583   -46.763
   4       2.260    -2.633     0.373   -37.388    53.583   -46.763
   5      30.935   -31.311     0.376    20.826   -67.264   -23.032
   6      30.935   -31.311     0.376    20.826   -67.264   -23.032
   7       3.275     3.242    -6.518    -0.000     0.000     0.014
   8       1.311     1.281    -2.592     0.000    -0.001     0.009
```

For an error bar it is repeated in LAK+U, on a 6×6×5 mesh of k-points. Its settings, its last cycles and its gradients are:

```
ENCUT = 600
LASPH = True
EDIFF = 1.6e-06
ISMEAR = 0
SIGMA = 0.03
ISPIN = 2
LDAU = True
LDAUL = -1 -1 2
LDAUU = 0.0 0.0 2.5
METAGGA = LAK
LEFG = True
LHYPERFINE = True
NGYROMAG = 1 1 1

       N       E                     dE             d eps       ncg     rms          rms(c)
DAV:  20    -0.436488040667E+02   -0.90867E-05   -0.26299E-05 13114   0.725E-02    0.369E-03
DAV:  21    -0.436488090087E+02   -0.49420E-05   -0.51557E-06 12360   0.381E-02    0.315E-03
DAV:  22    -0.436488085851E+02    0.42359E-06   -0.99708E-07  9706   0.273E-02
   1 F= -.43648809E+02 E0= -.43648809E+02  d E =-.796834E-40  mag=     3.0000

Electric field gradients (V/A^2)
---------------------------------------------------------------------
 ion       V_xx      V_yy      V_zz      V_xy      V_xz      V_yz
---------------------------------------------------------------------
   1     -30.765    30.151     0.614    15.571    12.854    63.252
   2     -30.765    30.151     0.614    15.571    12.854    63.252
   3       1.415    -2.029     0.613   -34.148    48.364   -42.784
   4       1.415    -2.029     0.613   -34.148    48.364   -42.784
   5      28.379   -28.993     0.615    18.577   -61.215   -20.498
   6      28.379   -28.993     0.615    18.577   -61.215   -20.498
   7       3.236     3.201    -6.437    -0.000     0.000     0.015
   8       1.380     1.346    -2.726     0.000    -0.001     0.012
```

In r²SCAN, every nucleus was given a gyromagnetic ratio of 1 MHz/T, so a coupling in MHz, times half of the cell's moment of 3.000 μB, is a field in tesla.

```
Fermi contact (isotropic) hyperfine coupling parameter (MHz)
 -------------------------------------------------------------
  ion      A_pw      A_1PS     A_1AE     A_1c      A_tot
 -------------------------------------------------------------
   1       0.202     0.201     0.355    -0.173     0.356
   2       0.202     0.201     0.355    -0.173     0.356
   3       0.202     0.201     0.355    -0.173     0.356
   4       0.202     0.201     0.355    -0.173     0.356
   5       0.202     0.201     0.355    -0.173     0.356
   6       0.202     0.201     0.355    -0.173     0.356
   7       0.030     0.030     0.042    -0.049     0.042
   8      24.173    24.158    23.085   -38.002    23.100

Dipolar hyperfine coupling parameters (MHz)
 ---------------------------------------------------------------------
  ion      A_xx      A_yy      A_zz      A_xy      A_xz      A_yz
 ---------------------------------------------------------------------
   1       0.155    -0.150    -0.005    -0.178    -0.140    -0.363
   2       0.155    -0.150    -0.005    -0.178    -0.140    -0.363
   3       0.080    -0.075    -0.005     0.221    -0.245     0.303
   4       0.080    -0.075    -0.005     0.221    -0.245     0.303
   5      -0.228     0.232    -0.005    -0.043     0.385     0.060
   6      -0.228     0.232    -0.005    -0.043     0.385     0.060
   7      -0.021    -0.021     0.042     0.000    -0.000    -0.000
   8       0.075     0.074    -0.149    -0.000     0.000     0.000
```

In LAK, every nucleus was given a gyromagnetic ratio of 1 MHz/T, so a coupling in MHz, times half of the cell's moment of 3.000 μB, is a field in tesla.

```
Fermi contact (isotropic) hyperfine coupling parameter (MHz)
 -------------------------------------------------------------
  ion      A_pw      A_1PS     A_1AE     A_1c      A_tot
 -------------------------------------------------------------
   1       0.263     0.263     0.714    -0.213     0.713
   2       0.263     0.263     0.714    -0.213     0.713
   3       0.263     0.263     0.714    -0.213     0.713
   4       0.263     0.263     0.714    -0.213     0.713
   5       0.263     0.263     0.714    -0.213     0.713
   6       0.263     0.263     0.714    -0.213     0.713
   7       0.027     0.026     0.062    -0.043     0.062
   8      24.397    24.372    30.129   -38.108    30.153

Dipolar hyperfine coupling parameters (MHz)
 ---------------------------------------------------------------------
  ion      A_xx      A_yy      A_zz      A_xy      A_xz      A_yz
 ---------------------------------------------------------------------
   1       0.127    -0.124    -0.002    -0.141    -0.107    -0.299
   2       0.127    -0.124    -0.002    -0.141    -0.107    -0.299
   3       0.061    -0.058    -0.002     0.179    -0.205     0.243
   4       0.061    -0.058    -0.002     0.179    -0.205     0.243
   5      -0.184     0.186    -0.002    -0.038     0.313     0.057
   6      -0.184     0.186    -0.002    -0.038     0.313     0.057
   7      -0.021    -0.021     0.041     0.000    -0.000     0.000
   8       0.071     0.071    -0.142    -0.000     0.000     0.000
```

At Sc1, atom 7 of the table, the tensor's principal values are 3.24, 3.28 and -6.52 V/Å². As 1 V/Å² is 10²⁰ V/m², Vzz = -0.652×10²¹ V/m², and η = |0.324 − (0.328)|/0.652 = 0.01. Its coupling is C_Q = eQVzz/h = 0.02418 × (-220) × (-0.652) = 3.467 MHz.

| Site | Atoms | Vzz (10²¹ V/m²) | η |
| --- | --- | --- | --- |
| F1 | 6 | +9.226 ± 0.837 | 0.19 ± 0.01 |
| Sc1 | 1 | -0.652 ± 0.008 | 0.01 ± <0.01 |
| Cr1 | 1 | -0.259 ± 0.013 | 0.01 ± <0.01 |

| Site | Nucleus | C_Q (MHz) | Lines with no applied or hyperfine field (MHz) |
| --- | --- | --- | --- |
| Sc1 | ⁴⁵Sc | +3.47 ± 0.04 | 0.25, 0.50, 0.74 |
| Cr1 | ⁵³Cr | +0.940 ± 0.049 | 0.470 |

A contact field is the valence coupling A_tot and the core's A_1c together. The table's values are r²SCAN's, but for its last column. At Cr1 the field is (23.100 + (-38.002)) × 1.500 = -22.35 T. A negative field opposes the cell's net magnetic moment. Moments are those inside a sphere round each atom.

| Site | Moment (μB) | Valence part (T) | Core part (T) | Contact field (T) | Largest dipolar part (T) | Contact field in LAK (T) |
| --- | --- | --- | --- | --- | --- | --- |
| F1 | +0.014 | +0.53 | -0.26 | +0.27 ± 0.48 | -0.79 | +0.75 |
| Sc1 | +0.005 | +0.06 | -0.07 | -0.01 ± 0.04 | +0.06 | +0.03 |
| Cr1 | +2.431 | +34.65 | -57.00 | -22.35 ± 10.42 | -0.22 | -11.93 |

### CaF2, a competing phase

Within 0.02 Å its space group is Fm-3m, and its cell of 3 atoms has these vectors in Å, which fix x, y and z: a₁ = (0.0000, 2.7068, 2.7068); a₂ = (2.7068, 0.0000, 2.7068); a₃ = (2.7068, 2.7068, 0.0000). Each atom's number in VASP's tables for this cell (a supercell has its own), its site and its fractional coordinates are:

```
  1 F1    0.75000 0.75000 0.75000
  2 F1    0.25000 0.25000 0.25000
  3 Ca1   0.00000 0.00000 0.00000
```

| Site | Atoms in the cell | Neighbours (within 1.2 times either atom's nearest, as they are or scaled by covalent radii, with no atom but hydrogen between; a cation among anions lists only those) |
| --- | --- | --- |
| F1 | 2 | 4 Ca at 2.34 Å; 6 F at 2.71 Å |
| Ca1 | 1 | 8 F at 2.34 Å |

The main run is in r²SCAN, on a 7×7×7 mesh of k-points. Its settings, its last cycles and its gradients are:

```
ENCUT = 600
LASPH = True
EDIFF = 6e-07
ISMEAR = 0
SIGMA = 0.03
METAGGA = R2SCAN
LEFG = True

       N       E                     dE             d eps       ncg     rms          rms(c)
DAV:   5    -0.309334621066E+02   -0.76383E-05   -0.21666E-05  2048   0.406E-02    0.175E-02
DAV:   6    -0.309334657733E+02   -0.36667E-05   -0.75619E-06  1952   0.305E-02    0.511E-03
DAV:   7    -0.309334658392E+02   -0.65889E-07   -0.15681E-07  1568   0.303E-03
   1 F= -.30933466E+02 E0= -.30933466E+02  d E =-.105668E-23

Electric field gradients (V/A^2)
---------------------------------------------------------------------
 ion       V_xx      V_yy      V_zz      V_xy      V_xz      V_yz
---------------------------------------------------------------------
   1       0.000     0.000    -0.000     0.011     0.011     0.011
   2       0.000     0.000    -0.000     0.011     0.011     0.011
   3      -0.000    -0.000     0.000     0.001     0.001     0.001
```

For an error bar it is repeated in LAK, on a 7×7×7 mesh of k-points. Its settings, its last cycles and its gradients are:

```
ENCUT = 600
LASPH = True
EDIFF = 6e-07
ISMEAR = 0
SIGMA = 0.03
METAGGA = LAK
LEFG = True

       N       E                     dE             d eps       ncg     rms          rms(c)
DAV:   6    -0.185514936449E+02    0.26591E-05   -0.94993E-05  2080   0.970E-02    0.233E-02
DAV:   7    -0.185514900685E+02    0.35763E-05   -0.87619E-06  1952   0.346E-02    0.796E-03
DAV:   8    -0.185514906038E+02   -0.53526E-06   -0.17202E-06  1968   0.135E-02
   1 F= -.18551491E+02 E0= -.18551491E+02  d E =-.322453E-25

Electric field gradients (V/A^2)
---------------------------------------------------------------------
 ion       V_xx      V_yy      V_zz      V_xy      V_xz      V_yz
---------------------------------------------------------------------
   1       0.000     0.000    -0.000     0.009     0.009     0.009
   2       0.000     0.000    -0.000     0.009     0.009     0.009
   3      -0.000    -0.000     0.000     0.001     0.001     0.001
```

Every gradient is under 0.005×10²¹ V/m², which is the numerical noise.

| Site | Atoms | Vzz (10²¹ V/m²) | η |
| --- | --- | --- | --- |
| F1 | 2 | +0.002 ± <0.001 | none |
| Ca1 | 1 | +0.000 ± <0.001 | none |

### S, a competing phase

Within 0.02 Å its space group is Fddd, and its cell of 32 atoms has these vectors in Å, which fix x, y and z: a₁ = (5.1720, 6.3599, 0.0000); a₂ = (-5.1720, 6.3599, 0.0000); a₃ = (5.1720, 0.0000, 12.1851). Each atom's number in VASP's tables for this cell (a supercell has its own), its site and its fractional coordinates are:

```
  1 S1    0.57676 0.76539 0.64917
  2 S1    0.88378 0.77407 0.35083
  3 S1    0.76539 0.57676 0.35083
  4 S1    0.77407 0.88378 0.64917
  5 S1    0.67324 0.48461 0.85083
  6 S1    0.36622 0.47593 0.14917
  7 S1    0.48461 0.67324 0.14917
  8 S1    0.47593 0.36622 0.85083
  9 S2    0.34426 0.93888 0.75613
 10 S2    0.81725 0.89961 0.24387
 11 S2    0.93888 0.34426 0.24388
 12 S2    0.89961 0.81724 0.75613
 13 S2    0.90574 0.31112 0.74388
 14 S2    0.43276 0.35039 0.25613
 15 S2    0.31112 0.90573 0.25613
 16 S2    0.35039 0.43275 0.74388
 17 S3    0.29897 0.88418 0.90219
 18 S3    0.01801 0.79885 0.09781
 19 S3    0.88418 0.29896 0.09781
 20 S3    0.79885 0.01801 0.90219
 21 S3    0.95104 0.36582 0.59781
 22 S3    0.23199 0.45115 0.40219
 23 S3    0.36582 0.95103 0.40219
 24 S3    0.45115 0.23199 0.59781
 25 S4    0.36990 0.05979 0.01095
 26 S4    0.95116 0.61915 0.98905
 27 S4    0.05979 0.36990 0.98905
 28 S4    0.61915 0.95116 0.01095
 29 S4    0.88010 0.19021 0.48905
 30 S4    0.29884 0.63085 0.51095
 31 S4    0.19021 0.88010 0.51095
 32 S4    0.63085 0.29884 0.48905
```

| Site | Atoms in the cell | Neighbours (within 1.2 times either atom's nearest, as they are or scaled by covalent radii, with no atom but hydrogen between; a cation among anions lists only those) |
| --- | --- | --- |
| S1 | 8 | 2 S at 2.05–2.06 Å |
| S2 | 8 | 2 S at 2.05 Å |
| S3 | 8 | 2 S at 2.05 Å |
| S4 | 8 | 2 S at 2.05 Å |

The main run is in r²SCAN, on a 3×3×2 mesh of k-points. Its settings, its last cycles and its gradients are:

```
ENCUT = 600
LASPH = True
EDIFF = 6.4e-06
ISMEAR = 0
SIGMA = 0.03
METAGGA = R2SCAN
LEFG = True

       N       E                     dE             d eps       ncg     rms          rms(c)
DAV:   6    -0.255790470469E+03   -0.34662E-05   -0.12897E-04  2448   0.306E-02    0.377E-02
DAV:   7    -0.255790487425E+03   -0.16956E-04   -0.32603E-05  2168   0.162E-02    0.146E-02
DAV:   8    -0.255790484974E+03    0.24515E-05   -0.40518E-06  1360   0.640E-03
   1 F= -.25579048E+03 E0= -.25579048E+03  d E =-.687590E-18

Electric field gradients (V/A^2)
---------------------------------------------------------------------
 ion       V_xx      V_yy      V_zz      V_xy      V_xz      V_yz
---------------------------------------------------------------------
   1     -48.799   108.754   -59.955   108.646  -182.092     7.776
   2     -48.799   108.755   -59.956  -108.646   182.093     7.776
   3     -48.799   108.755   -59.955  -108.646  -182.091    -7.776
   4     -48.799   108.755   -59.956   108.646   182.093    -7.776
   5     -48.799   108.755   -59.955   108.646  -182.092     7.776
   6     -48.799   108.755   -59.956  -108.646   182.093     7.776
   7     -48.799   108.754   -59.955  -108.646  -182.092    -7.776
   8     -48.799   108.755   -59.956   108.646   182.093    -7.776
   9      59.359  -211.977   152.618    34.376   -17.373  -127.328
  10      59.359  -211.977   152.618   -34.376    17.374  -127.328
  11      59.359  -211.977   152.618   -34.376   -17.373   127.329
  12      59.359  -211.977   152.618    34.376    17.375   127.329
  13      59.359  -211.977   152.618    34.376   -17.373  -127.329
  14      59.359  -211.977   152.618   -34.376    17.375  -127.329
  15      59.359  -211.977   152.618   -34.376   -17.373   127.328
  16      59.359  -211.976   152.618    34.376    17.374   127.328
  17    -213.185    63.722   149.463   -29.010   120.494    49.555
  18    -213.185    63.721   149.464    29.010  -120.492    49.555
  19    -213.185    63.722   149.463    29.010   120.494   -49.556
  20    -213.185    63.721   149.464   -29.010  -120.492   -49.555
  21    -213.185    63.722   149.463   -29.010   120.494    49.555
  22    -213.185    63.721   149.464    29.010  -120.492    49.555
  23    -213.185    63.722   149.463    29.010   120.494   -49.555
  24    -213.185    63.721   149.464   -29.010  -120.492   -49.555
  25      51.601     3.369   -54.970   135.528   -49.804   172.389
  26      51.601     3.369   -54.970  -135.528    49.806   172.389
  27      51.601     3.369   -54.970  -135.528   -49.804  -172.389
  28      51.601     3.369   -54.970   135.528    49.806  -172.389
  29      51.602     3.369   -54.970   135.528   -49.804   172.389
  30      51.601     3.369   -54.970  -135.528    49.805   172.389
  31      51.601     3.369   -54.970  -135.528   -49.804  -172.389
  32      51.601     3.369   -54.970   135.528    49.805  -172.389
```

For an error bar it is repeated in LAK, on a 3×3×2 mesh of k-points. Its settings, its last cycles and its gradients are:

```
ENCUT = 600
LASPH = True
EDIFF = 6.4e-06
ISMEAR = 0
SIGMA = 0.03
METAGGA = LAK
LEFG = True

       N       E                     dE             d eps       ncg     rms          rms(c)
DAV:   7    -0.671256804446E+02   -0.59884E-04   -0.18226E-04  2323   0.403E-02    0.248E-02
DAV:   8    -0.671256739947E+02    0.64499E-05   -0.14833E-05  1624   0.121E-02    0.718E-03
DAV:   9    -0.671256777114E+02   -0.37168E-05   -0.93120E-06  1336   0.974E-03
   1 F= -.67125678E+02 E0= -.67125678E+02  d E =-.772719E-13

Electric field gradients (V/A^2)
---------------------------------------------------------------------
 ion       V_xx      V_yy      V_zz      V_xy      V_xz      V_yz
---------------------------------------------------------------------
   1     -47.655   110.649   -62.994   110.100  -184.434     5.392
   2     -47.655   110.650   -62.995  -110.100   184.434     5.392
   3     -47.655   110.649   -62.995  -110.100  -184.433    -5.392
   4     -47.655   110.650   -62.995   110.100   184.434    -5.392
   5     -47.655   110.649   -62.995   110.100  -184.434     5.392
   6     -47.655   110.650   -62.995  -110.100   184.434     5.392
   7     -47.655   110.649   -62.994  -110.100  -184.434    -5.392
   8     -47.655   110.650   -62.995   110.100   184.434    -5.392
   9      59.056  -214.545   155.489    33.049   -19.331  -129.875
  10      59.055  -214.545   155.489   -33.050    19.332  -129.875
  11      59.056  -214.545   155.490   -33.050   -19.331   129.876
  12      59.055  -214.545   155.490    33.050    19.332   129.876
  13      59.056  -214.545   155.490    33.050   -19.331  -129.876
  14      59.055  -214.545   155.490   -33.049    19.332  -129.876
  15      59.056  -214.545   155.489   -33.050   -19.331   129.875
  16      59.055  -214.545   155.489    33.049    19.332   129.875
  17    -214.489    61.968   152.521   -30.547   122.941    51.910
  18    -214.489    61.967   152.522    30.548  -122.939    51.910
  19    -214.489    61.968   152.521    30.547   122.941   -51.910
  20    -214.489    61.967   152.522   -30.548  -122.939   -51.910
  21    -214.489    61.968   152.521   -30.547   122.941    51.910
  22    -214.489    61.967   152.522    30.548  -122.939    51.910
  23    -214.489    61.968   152.521    30.547   122.941   -51.910
  24    -214.489    61.967   152.522   -30.548  -122.939   -51.910
  25      51.998     5.211   -57.208   138.084   -48.584   175.091
  26      51.998     5.211   -57.208  -138.084    48.585   175.092
  27      51.998     5.211   -57.209  -138.084   -48.584  -175.091
  28      51.998     5.211   -57.209   138.084    48.585  -175.092
  29      51.998     5.211   -57.209   138.084   -48.584   175.091
  30      51.998     5.211   -57.209  -138.084    48.585   175.091
  31      51.998     5.211   -57.209  -138.084   -48.584  -175.091
  32      51.998     5.211   -57.208   138.084    48.585  -175.091
```

At S1, atom 1 of the table, the tensor's principal values are 56.92, 198.46 and -255.38 V/Å². As 1 V/Å² is 10²⁰ V/m², Vzz = -25.538×10²¹ V/m², and η = |5.692 − (19.846)|/25.538 = 0.55. Its coupling is C_Q = eQVzz/h = 0.02418 × (-69.4) × (-25.538) = 42.855 MHz.

| Site | Atoms | Vzz (10²¹ V/m²) | η |
| --- | --- | --- | --- |
| S1 | 8 | -25.538 ± 0.267 | 0.55 ± 0.02 |
| S2 | 8 | -25.448 ± 0.320 | 0.56 ± 0.01 |
| S3 | 8 | -25.519 ± 0.289 | 0.55 ± 0.02 |
| S4 | 8 | -25.435 ± 0.309 | 0.55 ± 0.02 |

| Site | Nucleus | C_Q (MHz) | Lines with no applied or hyperfine field (MHz) |
| --- | --- | --- | --- |
| S1 | ³³S | +42.9 ± 0.4 | 22.5 |
| S2 | ³³S | +42.7 ± 0.5 | 22.4 |
| S3 | ³³S | +42.8 ± 0.5 | 22.5 |
| S4 | ³³S | +42.7 ± 0.5 | 22.4 |

### Pictures

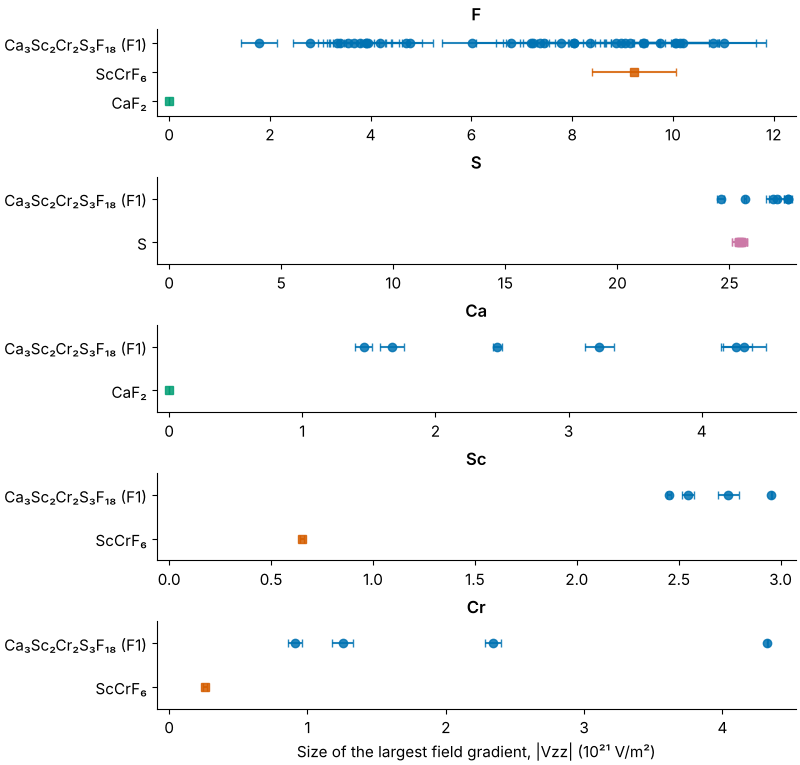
The size of the largest principal field gradient, |Vzz|, at each site of Ca3Sc2Cr2S3F18 (F1), as circles, and of its competing phases, as squares, in VASP's r²SCAN+U. A bar is the change to LAK. Each element has its own scale.

### Wall times

Each is the whole time from the start to the converged result. Like runs can differ several times over from one machine to another.

```
VASP, r²SCAN+U, field gradients and hyperfine couplings with parallel spins, Ca3Sc2Cr2S3F18 (F1-1), 56 atoms, 600 eV, 4×2×2 k-points: 59.2 min on 16 virtual CPU cores (AMD EPYC)
VASP, LAK+U, field gradients and hyperfine couplings with parallel spins, Ca3Sc2Cr2S3F18 (F1-1), 56 atoms, 600 eV, 4×2×2 k-points: 83.3 min on 16 virtual CPU cores (AMD EPYC)
VASP, r²SCAN+U, field gradients and hyperfine couplings with parallel spins, ScCrF6, 8 atoms, 600 eV, 6×6×5 k-points: 4.2 min on 16 virtual CPU cores (AMD EPYC)
VASP, LAK+U, field gradients and hyperfine couplings with parallel spins, ScCrF6, 8 atoms, 600 eV, 6×6×5 k-points: 4.0 min on 16 virtual CPU cores (Intel(R) Xeon(R) Processor)
VASP, r²SCAN, field gradients, CaF2, 3 atoms, 600 eV, 7×7×7 k-points: 0.23 min on 16 virtual CPU cores (AMD EPYC)
VASP, LAK, field gradients, CaF2, 3 atoms, 600 eV, 7×7×7 k-points: 0.37 min on 16 virtual CPU cores (AMD EPYC)
VASP, r²SCAN, field gradients, S, 32 atoms, 600 eV, 3×3×2 k-points: 1.9 min on 16 virtual CPU cores (AMD EPYC)
VASP, LAK, field gradients, S, 32 atoms, 600 eV, 3×3×2 k-points: 2.1 min on 16 virtual CPU cores (AMD EPYC)
```

Further known sources of error: the PAW files or their frozen cores.

## Valence photoemission of Ca3Sc2Cr2S3F18, polymorph F1

An X-ray ejects a valence electron from close to a nucleus, where its orbital is much as in the free atom. So the spectrum is the density of filled states, with each element's s, p, d and f parts weighted by that atomic shell's cross-section: I(E) = Σ (σ/s) × D(E), with s the share that is explained below. The weights fall at different rates as the photons harden, so two photon energies tell the orbitals apart.

The states are from r²SCAN+U, at a cutoff of 500 eV, on the structure that r²SCAN+rVV10 relaxed, and are repeated in LAK, a meta-GGA of another design, for an error bar. Their energies are Kohn–Sham levels, which put localised bands at too small a binding energy. Spin–orbit splitting, satellites, lifetimes and the angle of emission are left out. Spectra are broadened to 0.6 eV at half height.

A cross-section is for a whole electron, while D(E) counts only the part of each state that lies inside the atoms' spheres. So each cross-section is divided by the share of the free atom's orbital that lies inside the same sphere. That is rough where the share is small, as for a cation's empty outer shells.

Nothing bound by more than 34 eV is shown.

Ordering of polymorph F1: F1-1, P1, 56 atoms, standing for orderings with 99% of the polymorph's weight at 300 K.

Spins in F1-1 are parallel (ferromagnetic), the lowest order found in this cell; in ScCrF6 are parallel (ferromagnetic), as relaxed, which need not be the lowest order. U − J is 2.5 eV on Cr (set by HSE06's moment), in r²SCAN and LAK alike. The orbitals' filling isn't controlled, so a shell that can be filled in several ways need not be in the lowest, or in the same one in every run.

For reference, ScCrF6, CaF2 and S are relaxed in the same way and put through the same calculation. They made up the lowest mixture of competing phases at 0 K in the learned potential of the structure search. DFT may favour another mixture, so a sample that split could hold other phases, with other spectra.

The cross-sections are calculated for free atoms in their ground configurations, in the Hartree–Fock–Slater model, without relativity. For each electron of a shell l they are σ = (4π²αω/3)[l R(l − 1)² + (l + 1) R(l + 1)²]/(2l + 1), with R the radial dipole integral to the continuum. Each orbital is given the cross-section of the element's outermost shell of that kind. Where the filled s or p shell beneath is in the valence too, states within 6 eV of that deep band's peak are given the deep shell's cross-section instead. A d or f part with no such shell in the valence is mostly the neighbours' tails, and gets no weight.

| Shell | Level in the free atom (eV) | Barns per electron at 1.5 keV | Barns per electron at 6 keV | Radius set for the sphere (Å) | Share inside it |
| --- | --- | --- | --- | --- | --- |
| F 2s | -35.9 | 1400 | 29.8 | 0.85 | 0.908 |
| F 2p | -17.0 | 126 | 0.679 | 0.85 | 0.846 |
| S 3s | -20.8 | 975 | 33.4 | 1.1 | 0.783 |
| S 3p | -10.3 | 255 | 2.46 | 1.1 | 0.62 |
| Ca 4s | -5.4 | 179 | 7.33 | 1.45 | 0.208 |
| Ca 4p | -3.1 | 40.2 | 0.508 | 1.45 | 0.0626 |
| Ca 3p | -33.8 | 1120 | 13.9 | 1.45 | 0.99 |
| Ca 3d | -5.7 | 32.7 | 0.0921 | 1.45 | 0.853 |
| Sc 4s | -5.9 | 209 | 8.92 | 1.45 | 0.264 |
| Sc 4p | -3.3 | 49.7 | 0.668 | 1.45 | 0.0837 |
| Sc 3p | -39.2 | 1440 | 19 | 1.45 | 0.995 |
| Sc 3d | -7.2 | 56.9 | 0.169 | 1.45 | 0.907 |
| Cr 4s | -5.9 | 211 | 9.93 | 1.39 | 0.279 |
| Cr 4p | -3.2 | 46.3 | 0.737 | 1.39 | 0.0743 |
| Cr 3d | -6.5 | 173 | 0.605 | 1.39 | 0.927 |

### Ca3Sc2Cr2S3F18, polymorph F1, ordering F1-1

In r²SCAN+U, on a 4×3×3 mesh, the highest filled level is at 2.3794 eV. The settings and the last cycles are below, and then, as a sample of VASP's projections, those of the highest filled band of spin up at the first k-point. The atoms are 36 F, 6 S, 6 Ca, 4 Sc, 4 Cr, in that order.

```
ENCUT = 500
ISMEAR = 0
SIGMA = 0.03
ISPIN = 2
LDAU = True
LDAUL = -1 -1 -1 -1 2
LDAUU = 0.0 0.0 0.0 0.0 2.5
METAGGA = R2SCAN
LORBIT = 1
RWIGS = 0.85 1.1 1.45 1.45 1.39

       N       E                     dE             d eps       ncg     rms          rms(c)
DAV:  22    -0.541525672743E+03    0.66270E-04   -0.76757E-05 18664   0.104E-01    0.254E-02
DAV:  23    -0.541525639967E+03    0.32775E-04   -0.10301E-04 18800   0.802E-02
   1 F= -.54152564E+03 E0= -.54152564E+03  d E =-.177491E-80  mag=    12.0005

band   230 # energy    2.37817652 # occ.  1.00000000
ion      s     py     pz     px    dxy    dyz    dz2    dxz  x2-y2  fy3x2   fxyz   fyz2    fz3   fxz2   fzx2    fx3    tot
    1  0.000  0.000  0.000  0.000  0.000  0.000  0.000  0.000  0.000  0.000  0.000  0.000  0.000  0.000  0.000  0.000  0.000
    2  0.000  0.000  0.000  0.000  0.000  0.000  0.000  0.000  0.000  0.000  0.000  0.000  0.000  0.000  0.000  0.000  0.000
    3  0.001  0.003  0.002  0.003  0.000  0.000  0.000  0.000  0.000  0.000  0.000  0.000  0.000  0.000  0.000  0.000  0.009
    4  0.000  0.000  0.001  0.000  0.000  0.000  0.000  0.000  0.000  0.000  0.000  0.000  0.000  0.000  0.000  0.000  0.001
    5  0.000  0.000  0.000  0.000  0.000  0.000  0.000  0.000  0.000  0.000  0.000  0.000  0.000  0.000  0.000  0.000  0.000
    6  0.000  0.000  0.000  0.000  0.000  0.000  0.000  0.000  0.000  0.000  0.000  0.000  0.000  0.000  0.000  0.000  0.000
    7  0.000  0.000  0.000  0.000  0.000  0.000  0.000  0.000  0.000  0.000  0.000  0.000  0.000  0.000  0.000  0.000  0.000
    8  0.000  0.000  0.000  0.000  0.000  0.000  0.000  0.000  0.000  0.000  0.000  0.000  0.000  0.000  0.000  0.000  0.000
    9  0.000  0.000  0.000  0.000  0.000  0.000  0.000  0.000  0.000  0.000  0.000  0.000  0.000  0.000  0.000  0.000  0.000
   10  0.000  0.000  0.002  0.000  0.000  0.000  0.000  0.000  0.000  0.000  0.000  0.000  0.000  0.000  0.000  0.000  0.002
   11  0.000  0.000  0.000  0.000  0.000  0.000  0.000  0.000  0.000  0.000  0.000  0.000  0.000  0.000  0.000  0.000  0.000
   12  0.000  0.000  0.000  0.000  0.000  0.000  0.000  0.000  0.000  0.000  0.000  0.000  0.000  0.000  0.000  0.000  0.001
   13  0.000  0.000  0.000  0.000  0.000  0.000  0.000  0.000  0.000  0.000  0.000  0.000  0.000  0.000  0.000  0.000  0.000
   14  0.000  0.000  0.000  0.000  0.000  0.000  0.000  0.000  0.000  0.000  0.000  0.000  0.000  0.000  0.000  0.000  0.000
   15  0.000  0.000  0.000  0.000  0.000  0.000  0.000  0.000  0.000  0.000  0.000  0.000  0.000  0.000  0.000  0.000  0.000
   16  0.000  0.000  0.000  0.000  0.000  0.000  0.000  0.000  0.000  0.000  0.000  0.000  0.000  0.000  0.000  0.000  0.000
   17  0.000  0.002  0.000  0.000  0.000  0.000  0.000  0.000  0.000  0.000  0.000  0.000  0.000  0.000  0.000  0.000  0.002
   18  0.000  0.000  0.001  0.000  0.000  0.000  0.000  0.000  0.000  0.000  0.000  0.000  0.000  0.000  0.000  0.000  0.002
   19  0.000  0.000  0.000  0.000  0.000  0.000  0.000  0.000  0.000  0.000  0.000  0.000  0.000  0.000  0.000  0.000  0.000
   20  0.000  0.000  0.000  0.000  0.000  0.000  0.000  0.000  0.000  0.000  0.000  0.000  0.000  0.000  0.000  0.000  0.000
   21  0.000  0.000  0.001  0.000  0.000  0.000  0.000  0.000  0.000  0.000  0.000  0.000  0.000  0.000  0.000  0.000  0.001
   22  0.000  0.000  0.000  0.000  0.000  0.000  0.000  0.000  0.000  0.000  0.000  0.000  0.000  0.000  0.000  0.000  0.000
   23  0.000  0.000  0.000  0.000  0.000  0.000  0.000  0.000  0.000  0.000  0.000  0.000  0.000  0.000  0.000  0.000  0.000
   24  0.000  0.000  0.000  0.000  0.000  0.000  0.000  0.000  0.000  0.000  0.000  0.000  0.000  0.000  0.000  0.000  0.000
   25  0.000  0.003  0.000  0.000  0.000  0.000  0.000  0.000  0.000  0.000  0.000  0.000  0.000  0.000  0.000  0.000  0.004
   26  0.000  0.000  0.000  0.000  0.000  0.000  0.000  0.000  0.000  0.000  0.000  0.000  0.000  0.000  0.000  0.000  0.000
   27  0.000  0.000  0.000  0.000  0.000  0.000  0.000  0.000  0.000  0.000  0.000  0.000  0.000  0.000  0.000  0.000  0.000
   28  0.000  0.000  0.000  0.000  0.000  0.000  0.000  0.000  0.000  0.000  0.000  0.000  0.000  0.000  0.000  0.000  0.000
   29  0.000  0.000  0.000  0.000  0.000  0.000  0.000  0.000  0.000  0.000  0.000  0.000  0.000  0.000  0.000  0.000  0.000
   30  0.000  0.000  0.000  0.000  0.000  0.000  0.000  0.000  0.000  0.000  0.000  0.000  0.000  0.000  0.000  0.000  0.000
   31  0.000  0.000  0.000  0.000  0.000  0.000  0.000  0.000  0.000  0.000  0.000  0.000  0.000  0.000  0.000  0.000  0.000
   32  0.000  0.001  0.000  0.000  0.000  0.000  0.000  0.000  0.000  0.000  0.000  0.000  0.000  0.000  0.000  0.000  0.001
   33  0.000  0.000  0.000  0.000  0.000  0.000  0.000  0.000  0.000  0.000  0.000  0.000  0.000  0.000  0.000  0.000  0.000
   34  0.000  0.000  0.000  0.000  0.000  0.000  0.000  0.000  0.000  0.000  0.000  0.000  0.000  0.000  0.000  0.000  0.000
   35  0.000  0.000  0.000  0.000  0.000  0.000  0.000  0.000  0.000  0.000  0.000  0.000  0.000  0.000  0.000  0.000  0.000
   36  0.000  0.000  0.000  0.000  0.000  0.000  0.000  0.000  0.000  0.000  0.000  0.000  0.000  0.000  0.000  0.000  0.000
   37  0.000  0.008  0.004  0.039  0.001  0.000  0.000  0.000  0.000  0.000  0.000  0.000  0.000  0.000  0.000  0.000  0.054
   38  0.000  0.005  0.010  0.029  0.002  0.000  0.000  0.000  0.000  0.000  0.000  0.000  0.000  0.000  0.000  0.000  0.048
   39  0.002  0.061  0.016  0.050  0.001  0.001  0.000  0.002  0.000  0.000  0.000  0.000  0.000  0.000  0.000  0.000  0.134
   40  0.002  0.107  0.000  0.070  0.001  0.000  0.001  0.000  0.000  0.000  0.000  0.000  0.000  0.000  0.000  0.000  0.182
   41  0.004  0.000  0.006  0.050  0.000  0.002  0.003  0.001  0.000  0.000  0.000  0.000  0.000  0.000  0.000  0.000  0.067
   42  0.003  0.001  0.004  0.092  0.000  0.004  0.000  0.000  0.000  0.000  0.000  0.000  0.000  0.000  0.000  0.000  0.106
   43  0.000  0.000  0.000  0.000  0.000  0.000  0.000  0.000  0.000  0.000  0.000  0.000  0.000  0.000  0.000  0.000  0.000
   44  0.000  0.000  0.000  0.000  0.000  0.000  0.000  0.000  0.000  0.000  0.000  0.000  0.000  0.000  0.000  0.000  0.000
   45  0.000  0.000  0.000  0.000  0.000  0.000  0.000  0.000  0.000  0.000  0.000  0.000  0.000  0.000  0.000  0.000  0.000
   46  0.000  0.000  0.000  0.000  0.000  0.000  0.000  0.000  0.000  0.000  0.000  0.000  0.000  0.000  0.000  0.000  0.000
   47  0.000  0.000  0.000  0.000  0.000  0.000  0.000  0.000  0.000  0.000  0.000  0.000  0.000  0.000  0.000  0.000  0.000
   48  0.000  0.000  0.000  0.000  0.000  0.000  0.000  0.000  0.000  0.000  0.000  0.000  0.000  0.000  0.000  0.000  0.001
   49  0.000  0.000  0.000  0.000  0.000  0.000  0.000  0.000  0.000  0.000  0.000  0.000  0.000  0.000  0.000  0.000  0.000
   50  0.000  0.000  0.000  0.000  0.000  0.000  0.000  0.000  0.000  0.000  0.000  0.000  0.000  0.000  0.000  0.000  0.000
   51  0.000  0.000  0.000  0.000  0.000  0.000  0.000  0.000  0.000  0.000  0.000  0.000  0.000  0.000  0.000  0.000  0.000
   52  0.000  0.000  0.000  0.000  0.000  0.000  0.000  0.000  0.000  0.000  0.000  0.000  0.000  0.000  0.000  0.000  0.000
   53  0.000  0.000  0.000  0.000  0.000  0.000  0.000  0.000  0.000  0.000  0.000  0.000  0.000  0.000  0.000  0.000  0.001
   54  0.000  0.000  0.000  0.000  0.000  0.000  0.000  0.000  0.000  0.000  0.000  0.000  0.000  0.000  0.000  0.000  0.000
   55  0.000  0.000  0.000  0.000  0.000  0.000  0.000  0.000  0.001  0.000  0.000  0.000  0.000  0.000  0.000  0.000  0.002
   56  0.000  0.000  0.000  0.000  0.000  0.000  0.000  0.000  0.000  0.000  0.000  0.000  0.000  0.000  0.000  0.000  0.000
tot    0.013  0.194  0.049  0.334  0.007  0.009  0.005  0.004  0.003  0.000  0.000  0.000  0.000  0.000  0.000  0.001  0.620
```

In LAK+U, on a 4×3×3 mesh, the highest filled level is at 2.3425 eV. The settings and the last cycles are below, and then, as a sample of VASP's projections, those of the highest filled band of spin up at the first k-point. The atoms are 36 F, 6 S, 6 Ca, 4 Sc, 4 Cr, in that order.

```
ENCUT = 500
ISMEAR = 0
SIGMA = 0.03
ISPIN = 2
LDAU = True
LDAUL = -1 -1 -1 -1 2
LDAUU = 0.0 0.0 0.0 0.0 2.5
METAGGA = LAK
LORBIT = 1
RWIGS = 0.85 1.1 1.45 1.45 1.39

       N       E                     dE             d eps       ncg     rms          rms(c)
DAV:  23    -0.295562927526E+03    0.10330E-03   -0.11088E-03 36296   0.196E-01    0.493E-02
DAV:  24    -0.295562951083E+03   -0.23558E-04   -0.10390E-04 19224   0.107E-01
   1 F= -.29556295E+03 E0= -.29556295E+03  d E =-.317790E-31  mag=    12.0000

band   230 # energy    2.34133174 # occ.  1.00000000
ion      s     py     pz     px    dxy    dyz    dz2    dxz  x2-y2  fy3x2   fxyz   fyz2    fz3   fxz2   fzx2    fx3    tot
    1  0.000  0.000  0.000  0.000  0.000  0.000  0.000  0.000  0.000  0.000  0.000  0.000  0.000  0.000  0.000  0.000  0.000
    2  0.000  0.000  0.000  0.000  0.000  0.000  0.000  0.000  0.000  0.000  0.000  0.000  0.000  0.000  0.000  0.000  0.000
    3  0.000  0.003  0.002  0.003  0.000  0.000  0.000  0.000  0.000  0.000  0.000  0.000  0.000  0.000  0.000  0.000  0.009
    4  0.000  0.000  0.001  0.000  0.000  0.000  0.000  0.000  0.000  0.000  0.000  0.000  0.000  0.000  0.000  0.000  0.001
    5  0.000  0.000  0.000  0.000  0.000  0.000  0.000  0.000  0.000  0.000  0.000  0.000  0.000  0.000  0.000  0.000  0.000
    6  0.000  0.000  0.000  0.000  0.000  0.000  0.000  0.000  0.000  0.000  0.000  0.000  0.000  0.000  0.000  0.000  0.000
    7  0.000  0.000  0.000  0.000  0.000  0.000  0.000  0.000  0.000  0.000  0.000  0.000  0.000  0.000  0.000  0.000  0.000
    8  0.000  0.000  0.000  0.000  0.000  0.000  0.000  0.000  0.000  0.000  0.000  0.000  0.000  0.000  0.000  0.000  0.000
    9  0.000  0.000  0.000  0.000  0.000  0.000  0.000  0.000  0.000  0.000  0.000  0.000  0.000  0.000  0.000  0.000  0.000
   10  0.000  0.000  0.002  0.000  0.000  0.000  0.000  0.000  0.000  0.000  0.000  0.000  0.000  0.000  0.000  0.000  0.002
   11  0.000  0.000  0.000  0.000  0.000  0.000  0.000  0.000  0.000  0.000  0.000  0.000  0.000  0.000  0.000  0.000  0.000
   12  0.000  0.000  0.000  0.000  0.000  0.000  0.000  0.000  0.000  0.000  0.000  0.000  0.000  0.000  0.000  0.000  0.001
   13  0.000  0.000  0.000  0.000  0.000  0.000  0.000  0.000  0.000  0.000  0.000  0.000  0.000  0.000  0.000  0.000  0.000
   14  0.000  0.000  0.000  0.000  0.000  0.000  0.000  0.000  0.000  0.000  0.000  0.000  0.000  0.000  0.000  0.000  0.000
   15  0.000  0.000  0.000  0.000  0.000  0.000  0.000  0.000  0.000  0.000  0.000  0.000  0.000  0.000  0.000  0.000  0.000
   16  0.000  0.000  0.000  0.000  0.000  0.000  0.000  0.000  0.000  0.000  0.000  0.000  0.000  0.000  0.000  0.000  0.000
   17  0.000  0.002  0.000  0.000  0.000  0.000  0.000  0.000  0.000  0.000  0.000  0.000  0.000  0.000  0.000  0.000  0.002
   18  0.000  0.000  0.001  0.000  0.000  0.000  0.000  0.000  0.000  0.000  0.000  0.000  0.000  0.000  0.000  0.000  0.002
   19  0.000  0.000  0.000  0.000  0.000  0.000  0.000  0.000  0.000  0.000  0.000  0.000  0.000  0.000  0.000  0.000  0.000
   20  0.000  0.000  0.000  0.000  0.000  0.000  0.000  0.000  0.000  0.000  0.000  0.000  0.000  0.000  0.000  0.000  0.000
   21  0.000  0.000  0.001  0.000  0.000  0.000  0.000  0.000  0.000  0.000  0.000  0.000  0.000  0.000  0.000  0.000  0.001
   22  0.000  0.000  0.000  0.000  0.000  0.000  0.000  0.000  0.000  0.000  0.000  0.000  0.000  0.000  0.000  0.000  0.000
   23  0.000  0.000  0.000  0.000  0.000  0.000  0.000  0.000  0.000  0.000  0.000  0.000  0.000  0.000  0.000  0.000  0.000
   24  0.000  0.000  0.000  0.000  0.000  0.000  0.000  0.000  0.000  0.000  0.000  0.000  0.000  0.000  0.000  0.000  0.000
   25  0.000  0.003  0.000  0.000  0.000  0.000  0.000  0.000  0.000  0.000  0.000  0.000  0.000  0.000  0.000  0.000  0.004
   26  0.000  0.000  0.000  0.000  0.000  0.000  0.000  0.000  0.000  0.000  0.000  0.000  0.000  0.000  0.000  0.000  0.000
   27  0.000  0.000  0.000  0.000  0.000  0.000  0.000  0.000  0.000  0.000  0.000  0.000  0.000  0.000  0.000  0.000  0.000
   28  0.000  0.000  0.000  0.000  0.000  0.000  0.000  0.000  0.000  0.000  0.000  0.000  0.000  0.000  0.000  0.000  0.000
   29  0.000  0.000  0.000  0.000  0.000  0.000  0.000  0.000  0.000  0.000  0.000  0.000  0.000  0.000  0.000  0.000  0.000
   30  0.000  0.000  0.000  0.000  0.000  0.000  0.000  0.000  0.000  0.000  0.000  0.000  0.000  0.000  0.000  0.000  0.000
   31  0.000  0.000  0.000  0.000  0.000  0.000  0.000  0.000  0.000  0.000  0.000  0.000  0.000  0.000  0.000  0.000  0.000
   32  0.000  0.001  0.000  0.000  0.000  0.000  0.000  0.000  0.000  0.000  0.000  0.000  0.000  0.000  0.000  0.000  0.001
   33  0.000  0.000  0.000  0.000  0.000  0.000  0.000  0.000  0.000  0.000  0.000  0.000  0.000  0.000  0.000  0.000  0.000
   34  0.000  0.000  0.000  0.000  0.000  0.000  0.000  0.000  0.000  0.000  0.000  0.000  0.000  0.000  0.000  0.000  0.000
   35  0.000  0.000  0.000  0.000  0.000  0.000  0.000  0.000  0.000  0.000  0.000  0.000  0.000  0.000  0.000  0.000  0.000
   36  0.000  0.000  0.000  0.000  0.000  0.000  0.000  0.000  0.000  0.000  0.000  0.000  0.000  0.000  0.000  0.000  0.000
   37  0.000  0.007  0.004  0.038  0.001  0.000  0.000  0.000  0.000  0.000  0.000  0.000  0.000  0.000  0.000  0.000  0.051
   38  0.000  0.006  0.012  0.028  0.002  0.000  0.000  0.000  0.000  0.000  0.000  0.000  0.000  0.000  0.000  0.000  0.049
   39  0.002  0.058  0.016  0.049  0.001  0.001  0.000  0.002  0.000  0.000  0.000  0.000  0.000  0.000  0.000  0.000  0.129
   40  0.002  0.110  0.000  0.072  0.001  0.000  0.001  0.000  0.000  0.000  0.000  0.000  0.000  0.000  0.000  0.000  0.187
   41  0.004  0.000  0.006  0.047  0.000  0.002  0.003  0.001  0.000  0.000  0.000  0.000  0.000  0.000  0.000  0.000  0.065
   42  0.003  0.001  0.004  0.095  0.000  0.004  0.000  0.001  0.000  0.000  0.000  0.000  0.000  0.000  0.000  0.000  0.109
   43  0.000  0.000  0.000  0.000  0.000  0.000  0.000  0.000  0.000  0.000  0.000  0.000  0.000  0.000  0.000  0.000  0.000
   44  0.000  0.000  0.000  0.000  0.000  0.000  0.000  0.000  0.000  0.000  0.000  0.000  0.000  0.000  0.000  0.000  0.000
   45  0.000  0.000  0.000  0.000  0.000  0.000  0.000  0.000  0.000  0.000  0.000  0.000  0.000  0.000  0.000  0.000  0.000
   46  0.000  0.000  0.000  0.000  0.000  0.000  0.000  0.000  0.000  0.000  0.000  0.000  0.000  0.000  0.000  0.000  0.000
   47  0.000  0.000  0.000  0.000  0.000  0.000  0.000  0.000  0.000  0.000  0.000  0.000  0.000  0.000  0.000  0.000  0.000
   48  0.000  0.000  0.000  0.000  0.000  0.000  0.000  0.000  0.000  0.000  0.000  0.000  0.000  0.000  0.000  0.000  0.001
   49  0.000  0.000  0.000  0.000  0.000  0.000  0.000  0.000  0.000  0.000  0.000  0.000  0.000  0.000  0.000  0.000  0.000
   50  0.000  0.000  0.000  0.000  0.000  0.000  0.000  0.000  0.000  0.000  0.000  0.000  0.000  0.000  0.000  0.000  0.000
   51  0.000  0.000  0.000  0.000  0.000  0.000  0.000  0.000  0.000  0.000  0.000  0.000  0.000  0.000  0.000  0.000  0.000
   52  0.000  0.000  0.000  0.000  0.000  0.000  0.000  0.000  0.000  0.000  0.000  0.000  0.000  0.000  0.000  0.000  0.000
   53  0.000  0.000  0.000  0.000  0.000  0.000  0.000  0.000  0.000  0.000  0.000  0.000  0.000  0.000  0.000  0.000  0.001
   54  0.000  0.000  0.000  0.000  0.000  0.000  0.000  0.000  0.000  0.000  0.000  0.000  0.000  0.000  0.000  0.000  0.000
   55  0.000  0.000  0.000  0.000  0.000  0.000  0.000  0.000  0.001  0.000  0.000  0.000  0.000  0.000  0.000  0.000  0.002
   56  0.000  0.000  0.000  0.000  0.000  0.000  0.000  0.000  0.000  0.000  0.000  0.000  0.000  0.000  0.000  0.000  0.000
tot    0.013  0.193  0.050  0.332  0.007  0.009  0.005  0.004  0.003  0.000  0.000  0.000  0.000  0.000  0.000  0.001  0.619
```

The filled states of r²SCAN+U, per eV and atom, summed from VASP's projections with a Gaussian of standard deviation 0.15 eV, and the two spectra in barns per eV and atom, are below. Rows with next to no filled states are left out.

| Binding energy (eV) | F s | F p | S s | S p | Ca s | Ca p | Ca d | Sc s | Sc p | Sc d | Sc f | Cr s | Cr p | Cr d | Cr f | At 1.5 keV | At 6 keV |
| --- | --- | --- | --- | --- | --- | --- | --- | --- | --- | --- | --- | --- | --- | --- | --- | --- | --- |
| -0.2 | 0.000 | 0.000 | 0.000 | 0.007 | 0.000 | 0.000 | 0.000 | 0.000 | 0.000 | 0.000 | 0.000 | 0.000 | 0.000 | 0.000 | 0.000 | 7.1 | 0.0769 |
| 0.0 | 0.000 | 0.001 | 0.001 | 0.035 | 0.000 | 0.000 | 0.000 | 0.000 | 0.000 | 0.000 | 0.000 | 0.000 | 0.000 | 0.000 | 0.000 | 16.9 | 0.184 |
| 0.2 | 0.000 | 0.003 | 0.001 | 0.074 | 0.000 | 0.000 | 0.000 | 0.000 | 0.000 | 0.000 | 0.000 | 0.000 | 0.000 | 0.000 | 0.000 | 27.1 | 0.295 |
| 0.4 | 0.000 | 0.004 | 0.002 | 0.081 | 0.000 | 0.000 | 0.000 | 0.000 | 0.000 | 0.000 | 0.000 | 0.000 | 0.000 | 0.000 | 0.000 | 31 | 0.341 |
| 0.6 | 0.000 | 0.003 | 0.001 | 0.060 | 0.000 | 0.000 | 0.000 | 0.000 | 0.000 | 0.000 | 0.000 | 0.000 | 0.000 | 0.001 | 0.000 | 28.6 | 0.319 |
| 0.8 | 0.000 | 0.004 | 0.001 | 0.052 | 0.000 | 0.000 | 0.000 | 0.000 | 0.000 | 0.000 | 0.000 | 0.000 | 0.000 | 0.001 | 0.000 | 25.6 | 0.283 |
| 1.0 | 0.000 | 0.005 | 0.002 | 0.052 | 0.000 | 0.000 | 0.000 | 0.000 | 0.000 | 0.000 | 0.000 | 0.000 | 0.000 | 0.005 | 0.000 | 24.9 | 0.251 |
| 1.2 | 0.000 | 0.018 | 0.001 | 0.019 | 0.000 | 0.000 | 0.000 | 0.000 | 0.000 | 0.000 | 0.000 | 0.000 | 0.000 | 0.045 | 0.000 | 29.1 | 0.233 |
| 1.4 | 0.000 | 0.051 | 0.001 | 0.016 | 0.000 | 0.000 | 0.001 | 0.000 | 0.000 | 0.000 | 0.000 | 0.000 | 0.000 | 0.141 | 0.000 | 39.5 | 0.271 |
| 1.6 | 0.000 | 0.058 | 0.002 | 0.032 | 0.000 | 0.000 | 0.001 | 0.000 | 0.000 | 0.000 | 0.000 | 0.000 | 0.000 | 0.161 | 0.000 | 48.9 | 0.349 |
| 1.8 | 0.000 | 0.049 | 0.003 | 0.048 | 0.000 | 0.000 | 0.000 | 0.000 | 0.000 | 0.000 | 0.000 | 0.000 | 0.000 | 0.123 | 0.000 | 51.1 | 0.399 |
| 2.0 | 0.000 | 0.046 | 0.003 | 0.046 | 0.000 | 0.000 | 0.000 | 0.000 | 0.000 | 0.000 | 0.000 | 0.000 | 0.000 | 0.107 | 0.000 | 45.6 | 0.372 |
| 2.2 | 0.000 | 0.038 | 0.002 | 0.025 | 0.000 | 0.000 | 0.000 | 0.000 | 0.000 | 0.000 | 0.000 | 0.000 | 0.000 | 0.094 | 0.000 | 33.1 | 0.264 |
| 2.4 | 0.000 | 0.016 | 0.000 | 0.005 | 0.000 | 0.000 | 0.000 | 0.000 | 0.000 | 0.000 | 0.000 | 0.000 | 0.000 | 0.042 | 0.000 | 19.2 | 0.145 |
| 2.6 | 0.000 | 0.007 | 0.000 | 0.002 | 0.000 | 0.000 | 0.000 | 0.000 | 0.000 | 0.000 | 0.000 | 0.000 | 0.000 | 0.005 | 0.000 | 16.2 | 0.127 |
| 2.8 | 0.000 | 0.078 | 0.001 | 0.012 | 0.000 | 0.000 | 0.000 | 0.000 | 0.000 | 0.000 | 0.000 | 0.000 | 0.000 | 0.001 | 0.000 | 35.3 | 0.28 |
| 3.0 | 0.000 | 0.369 | 0.003 | 0.030 | 0.000 | 0.001 | 0.001 | 0.000 | 0.000 | 0.001 | 0.001 | 0.000 | 0.000 | 0.003 | 0.002 | 75.5 | 0.57 |
| 3.2 | 0.000 | 0.730 | 0.004 | 0.037 | 0.000 | 0.001 | 0.003 | 0.000 | 0.001 | 0.003 | 0.002 | 0.000 | 0.001 | 0.007 | 0.004 | 120 | 0.867 |
| 3.4 | 0.000 | 0.905 | 0.004 | 0.034 | 0.000 | 0.002 | 0.005 | 0.000 | 0.001 | 0.004 | 0.003 | 0.000 | 0.001 | 0.010 | 0.005 | 152 | 1.08 |
| 3.6 | 0.000 | 0.989 | 0.004 | 0.031 | 0.001 | 0.004 | 0.006 | 0.000 | 0.003 | 0.006 | 0.005 | 0.000 | 0.002 | 0.012 | 0.007 | 172 | 1.22 |
| 3.8 | 0.001 | 1.061 | 0.004 | 0.032 | 0.001 | 0.005 | 0.009 | 0.001 | 0.004 | 0.008 | 0.006 | 0.000 | 0.003 | 0.013 | 0.008 | 183 | 1.33 |
| 4.0 | 0.001 | 1.047 | 0.005 | 0.033 | 0.001 | 0.005 | 0.010 | 0.001 | 0.006 | 0.010 | 0.007 | 0.001 | 0.004 | 0.016 | 0.008 | 186 | 1.4 |
| 4.2 | 0.001 | 0.941 | 0.005 | 0.033 | 0.001 | 0.005 | 0.010 | 0.002 | 0.007 | 0.013 | 0.007 | 0.001 | 0.006 | 0.019 | 0.007 | 179 | 1.41 |
| 4.4 | 0.001 | 0.838 | 0.004 | 0.031 | 0.002 | 0.006 | 0.009 | 0.002 | 0.008 | 0.016 | 0.007 | 0.001 | 0.008 | 0.021 | 0.006 | 170 | 1.39 |
| 4.6 | 0.002 | 0.787 | 0.003 | 0.028 | 0.002 | 0.006 | 0.009 | 0.002 | 0.010 | 0.019 | 0.005 | 0.001 | 0.011 | 0.023 | 0.005 | 164 | 1.41 |
| 4.8 | 0.002 | 0.764 | 0.003 | 0.027 | 0.002 | 0.006 | 0.010 | 0.003 | 0.012 | 0.021 | 0.004 | 0.002 | 0.014 | 0.026 | 0.005 | 162 | 1.45 |
| 5.0 | 0.002 | 0.713 | 0.004 | 0.029 | 0.003 | 0.006 | 0.010 | 0.003 | 0.011 | 0.020 | 0.003 | 0.002 | 0.015 | 0.030 | 0.004 | 161 | 1.48 |
| 5.2 | 0.002 | 0.686 | 0.004 | 0.032 | 0.003 | 0.006 | 0.010 | 0.003 | 0.011 | 0.021 | 0.003 | 0.002 | 0.016 | 0.040 | 0.003 | 160 | 1.51 |
| 5.4 | 0.002 | 0.683 | 0.004 | 0.034 | 0.003 | 0.006 | 0.009 | 0.004 | 0.010 | 0.027 | 0.002 | 0.003 | 0.015 | 0.055 | 0.003 | 162 | 1.56 |
| 5.6 | 0.002 | 0.700 | 0.003 | 0.031 | 0.003 | 0.006 | 0.009 | 0.005 | 0.009 | 0.034 | 0.002 | 0.004 | 0.013 | 0.072 | 0.002 | 162 | 1.62 |
| 5.8 | 0.001 | 0.664 | 0.003 | 0.026 | 0.004 | 0.005 | 0.008 | 0.007 | 0.007 | 0.035 | 0.002 | 0.007 | 0.013 | 0.075 | 0.002 | 154 | 1.66 |
| 6.0 | 0.001 | 0.547 | 0.002 | 0.019 | 0.004 | 0.004 | 0.006 | 0.008 | 0.004 | 0.028 | 0.001 | 0.011 | 0.012 | 0.059 | 0.002 | 136 | 1.61 |
| 6.2 | 0.001 | 0.413 | 0.002 | 0.023 | 0.003 | 0.002 | 0.004 | 0.007 | 0.003 | 0.019 | 0.001 | 0.013 | 0.010 | 0.051 | 0.001 | 111 | 1.42 |
| 6.4 | 0.001 | 0.286 | 0.001 | 0.030 | 0.001 | 0.001 | 0.002 | 0.005 | 0.002 | 0.013 | 0.001 | 0.009 | 0.006 | 0.049 | 0.001 | 84 | 1.1 |
| 6.6 | 0.001 | 0.173 | 0.000 | 0.017 | 0.001 | 0.000 | 0.001 | 0.003 | 0.001 | 0.007 | 0.000 | 0.008 | 0.003 | 0.034 | 0.000 | 57.1 | 0.787 |
| 6.8 | 0.000 | 0.103 | 0.000 | 0.003 | 0.000 | 0.000 | 0.000 | 0.002 | 0.001 | 0.003 | 0.000 | 0.009 | 0.002 | 0.018 | 0.000 | 35.4 | 0.549 |
| 7.0 | 0.000 | 0.059 | 0.000 | 0.000 | 0.000 | 0.000 | 0.000 | 0.001 | 0.000 | 0.001 | 0.000 | 0.008 | 0.001 | 0.009 | 0.000 | 20.9 | 0.381 |
| 7.2 | 0.000 | 0.034 | 0.000 | 0.000 | 0.000 | 0.000 | 0.000 | 0.000 | 0.000 | 0.000 | 0.000 | 0.006 | 0.001 | 0.005 | 0.000 | 11.8 | 0.242 |
| 7.4 | 0.000 | 0.012 | 0.000 | 0.000 | 0.000 | 0.000 | 0.000 | 0.000 | 0.000 | 0.000 | 0.000 | 0.002 | 0.000 | 0.002 | 0.000 | 5.63 | 0.122 |
| 7.6 | 0.000 | 0.002 | 0.000 | 0.000 | 0.000 | 0.000 | 0.000 | 0.000 | 0.000 | 0.000 | 0.000 | 0.000 | 0.000 | 0.000 | 0.000 | 1.96 | 0.0434 |
| 8.4 | 0.000 | 0.000 | 0.001 | 0.000 | 0.000 | 0.000 | 0.000 | 0.000 | 0.000 | 0.000 | 0.000 | 0.000 | 0.000 | 0.000 | 0.000 | 5.18 | 0.172 |
| 8.6 | 0.000 | 0.000 | 0.009 | 0.001 | 0.000 | 0.000 | 0.000 | 0.000 | 0.000 | 0.000 | 0.000 | 0.000 | 0.000 | 0.000 | 0.000 | 14.2 | 0.472 |
| 8.8 | 0.000 | 0.000 | 0.022 | 0.003 | 0.000 | 0.000 | 0.000 | 0.000 | 0.000 | 0.000 | 0.000 | 0.000 | 0.000 | 0.000 | 0.000 | 25 | 0.826 |
| 9.0 | 0.000 | 0.000 | 0.031 | 0.005 | 0.000 | 0.000 | 0.000 | 0.000 | 0.000 | 0.000 | 0.000 | 0.000 | 0.000 | 0.000 | 0.000 | 28.6 | 0.942 |
| 9.2 | 0.000 | 0.000 | 0.015 | 0.003 | 0.000 | 0.000 | 0.000 | 0.000 | 0.000 | 0.000 | 0.000 | 0.000 | 0.000 | 0.000 | 0.000 | 22 | 0.724 |
| 9.4 | 0.000 | 0.000 | 0.003 | 0.001 | 0.000 | 0.000 | 0.000 | 0.000 | 0.000 | 0.000 | 0.000 | 0.000 | 0.000 | 0.000 | 0.000 | 16.7 | 0.543 |
| 9.6 | 0.000 | 0.000 | 0.017 | 0.004 | 0.000 | 0.000 | 0.000 | 0.000 | 0.000 | 0.000 | 0.000 | 0.000 | 0.000 | 0.000 | 0.000 | 19.8 | 0.639 |
| 9.8 | 0.000 | 0.000 | 0.024 | 0.006 | 0.000 | 0.000 | 0.000 | 0.000 | 0.000 | 0.000 | 0.000 | 0.000 | 0.000 | 0.000 | 0.000 | 20.7 | 0.668 |
| 10.0 | 0.000 | 0.000 | 0.006 | 0.002 | 0.000 | 0.000 | 0.000 | 0.000 | 0.000 | 0.000 | 0.000 | 0.000 | 0.000 | 0.000 | 0.000 | 13.4 | 0.432 |
| 10.2 | 0.000 | 0.000 | 0.001 | 0.000 | 0.000 | 0.000 | 0.000 | 0.000 | 0.000 | 0.000 | 0.000 | 0.000 | 0.000 | 0.000 | 0.000 | 8.66 | 0.28 |
| 10.4 | 0.000 | 0.000 | 0.007 | 0.002 | 0.000 | 0.000 | 0.000 | 0.000 | 0.000 | 0.000 | 0.000 | 0.000 | 0.000 | 0.000 | 0.000 | 13.8 | 0.446 |
| 10.6 | 0.000 | 0.000 | 0.025 | 0.007 | 0.000 | 0.000 | 0.000 | 0.000 | 0.000 | 0.000 | 0.000 | 0.000 | 0.000 | 0.000 | 0.000 | 20.7 | 0.669 |
| 10.8 | 0.000 | 0.000 | 0.016 | 0.004 | 0.000 | 0.000 | 0.000 | 0.000 | 0.000 | 0.000 | 0.000 | 0.000 | 0.000 | 0.000 | 0.000 | 18.2 | 0.587 |
| 11.0 | 0.000 | 0.000 | 0.002 | 0.001 | 0.000 | 0.000 | 0.000 | 0.000 | 0.000 | 0.000 | 0.000 | 0.000 | 0.000 | 0.000 | 0.000 | 11.1 | 0.36 |
| 11.2 | 0.000 | 0.000 | 0.005 | 0.001 | 0.000 | 0.000 | 0.000 | 0.000 | 0.000 | 0.000 | 0.000 | 0.000 | 0.000 | 0.000 | 0.000 | 9.86 | 0.319 |
| 11.4 | 0.000 | 0.000 | 0.013 | 0.003 | 0.000 | 0.000 | 0.000 | 0.000 | 0.000 | 0.000 | 0.000 | 0.000 | 0.000 | 0.000 | 0.000 | 11.6 | 0.377 |
| 11.6 | 0.000 | 0.000 | 0.006 | 0.001 | 0.000 | 0.000 | 0.000 | 0.000 | 0.000 | 0.000 | 0.000 | 0.000 | 0.000 | 0.000 | 0.000 | 11.1 | 0.361 |
| 11.8 | 0.000 | 0.000 | 0.006 | 0.001 | 0.000 | 0.000 | 0.000 | 0.000 | 0.000 | 0.000 | 0.000 | 0.000 | 0.000 | 0.000 | 0.000 | 11.2 | 0.363 |
| 12.0 | 0.000 | 0.000 | 0.013 | 0.003 | 0.000 | 0.000 | 0.000 | 0.000 | 0.000 | 0.000 | 0.000 | 0.000 | 0.000 | 0.000 | 0.000 | 11.7 | 0.379 |
| 12.2 | 0.000 | 0.000 | 0.005 | 0.001 | 0.000 | 0.000 | 0.000 | 0.000 | 0.000 | 0.000 | 0.000 | 0.000 | 0.000 | 0.000 | 0.000 | 10 | 0.326 |
| 12.4 | 0.000 | 0.000 | 0.002 | 0.001 | 0.000 | 0.000 | 0.000 | 0.000 | 0.000 | 0.000 | 0.000 | 0.000 | 0.000 | 0.000 | 0.000 | 11.8 | 0.387 |
| 12.6 | 0.000 | 0.000 | 0.018 | 0.004 | 0.000 | 0.000 | 0.000 | 0.000 | 0.000 | 0.000 | 0.000 | 0.000 | 0.000 | 0.000 | 0.000 | 19.3 | 0.63 |
| 12.8 | 0.000 | 0.000 | 0.026 | 0.005 | 0.000 | 0.000 | 0.000 | 0.000 | 0.000 | 0.000 | 0.000 | 0.000 | 0.000 | 0.000 | 0.000 | 21.3 | 0.695 |
| 13.0 | 0.000 | 0.000 | 0.006 | 0.001 | 0.000 | 0.000 | 0.000 | 0.000 | 0.000 | 0.000 | 0.000 | 0.000 | 0.000 | 0.000 | 0.000 | 13.7 | 0.449 |
| 13.2 | 0.000 | 0.000 | 0.001 | 0.000 | 0.000 | 0.000 | 0.000 | 0.000 | 0.000 | 0.000 | 0.000 | 0.000 | 0.000 | 0.000 | 0.000 | 8.59 | 0.282 |
| 13.4 | 0.000 | 0.000 | 0.006 | 0.001 | 0.000 | 0.000 | 0.000 | 0.000 | 0.000 | 0.000 | 0.000 | 0.000 | 0.000 | 0.000 | 0.000 | 13.7 | 0.451 |
| 13.6 | 0.000 | 0.000 | 0.025 | 0.004 | 0.000 | 0.000 | 0.000 | 0.000 | 0.000 | 0.000 | 0.000 | 0.000 | 0.000 | 0.000 | 0.000 | 21.3 | 0.702 |
| 13.8 | 0.000 | 0.000 | 0.019 | 0.003 | 0.000 | 0.000 | 0.000 | 0.000 | 0.000 | 0.000 | 0.000 | 0.000 | 0.000 | 0.000 | 0.000 | 19.4 | 0.639 |
| 14.0 | 0.000 | 0.000 | 0.003 | 0.000 | 0.000 | 0.000 | 0.000 | 0.000 | 0.000 | 0.000 | 0.000 | 0.000 | 0.000 | 0.000 | 0.000 | 12 | 0.396 |
| 14.2 | 0.000 | 0.000 | 0.003 | 0.000 | 0.000 | 0.000 | 0.000 | 0.000 | 0.000 | 0.000 | 0.000 | 0.000 | 0.000 | 0.000 | 0.000 | 12.5 | 0.412 |
| 14.4 | 0.000 | 0.000 | 0.021 | 0.003 | 0.000 | 0.000 | 0.000 | 0.000 | 0.000 | 0.000 | 0.000 | 0.000 | 0.000 | 0.000 | 0.000 | 20.3 | 0.672 |
| 14.6 | 0.000 | 0.000 | 0.026 | 0.004 | 0.000 | 0.000 | 0.000 | 0.000 | 0.000 | 0.000 | 0.000 | 0.000 | 0.000 | 0.000 | 0.000 | 21.9 | 0.725 |
| 14.8 | 0.000 | 0.000 | 0.005 | 0.001 | 0.000 | 0.000 | 0.000 | 0.000 | 0.000 | 0.000 | 0.000 | 0.000 | 0.000 | 0.000 | 0.000 | 15.4 | 0.511 |
| 15.0 | 0.000 | 0.000 | 0.004 | 0.000 | 0.000 | 0.000 | 0.000 | 0.000 | 0.000 | 0.000 | 0.000 | 0.000 | 0.000 | 0.000 | 0.000 | 14.4 | 0.48 |
| 15.2 | 0.000 | 0.000 | 0.022 | 0.003 | 0.000 | 0.000 | 0.000 | 0.000 | 0.000 | 0.000 | 0.000 | 0.000 | 0.000 | 0.000 | 0.000 | 21.1 | 0.701 |
| 15.4 | 0.000 | 0.000 | 0.025 | 0.003 | 0.000 | 0.000 | 0.000 | 0.000 | 0.000 | 0.000 | 0.000 | 0.000 | 0.000 | 0.000 | 0.000 | 22.5 | 0.748 |
| 15.6 | 0.000 | 0.000 | 0.006 | 0.001 | 0.000 | 0.000 | 0.000 | 0.000 | 0.000 | 0.000 | 0.000 | 0.000 | 0.000 | 0.000 | 0.000 | 18 | 0.598 |
| 15.8 | 0.000 | 0.000 | 0.010 | 0.001 | 0.000 | 0.000 | 0.000 | 0.000 | 0.000 | 0.000 | 0.000 | 0.000 | 0.000 | 0.000 | 0.000 | 19.6 | 0.652 |
| 16.0 | 0.000 | 0.000 | 0.029 | 0.003 | 0.000 | 0.000 | 0.000 | 0.000 | 0.000 | 0.000 | 0.000 | 0.000 | 0.000 | 0.000 | 0.000 | 24.9 | 0.829 |
| 16.2 | 0.000 | 0.000 | 0.016 | 0.002 | 0.000 | 0.000 | 0.000 | 0.000 | 0.000 | 0.000 | 0.000 | 0.000 | 0.000 | 0.000 | 0.000 | 25.2 | 0.84 |
| 16.4 | 0.000 | 0.000 | 0.015 | 0.002 | 0.000 | 0.000 | 0.000 | 0.000 | 0.000 | 0.000 | 0.000 | 0.000 | 0.000 | 0.000 | 0.000 | 26.9 | 0.898 |
| 16.6 | 0.000 | 0.000 | 0.030 | 0.003 | 0.000 | 0.000 | 0.000 | 0.000 | 0.000 | 0.000 | 0.000 | 0.000 | 0.000 | 0.000 | 0.000 | 34.1 | 1.14 |
| 16.8 | 0.000 | 0.000 | 0.031 | 0.003 | 0.000 | 0.000 | 0.000 | 0.000 | 0.000 | 0.000 | 0.000 | 0.000 | 0.000 | 0.000 | 0.000 | 40.7 | 1.36 |
| 17.0 | 0.000 | 0.000 | 0.042 | 0.004 | 0.000 | 0.000 | 0.000 | 0.000 | 0.000 | 0.000 | 0.000 | 0.000 | 0.000 | 0.000 | 0.000 | 39 | 1.31 |
| 17.2 | 0.000 | 0.000 | 0.019 | 0.002 | 0.000 | 0.000 | 0.000 | 0.000 | 0.000 | 0.000 | 0.000 | 0.000 | 0.000 | 0.000 | 0.000 | 25.7 | 0.863 |
| 17.4 | 0.000 | 0.000 | 0.002 | 0.000 | 0.000 | 0.000 | 0.000 | 0.000 | 0.000 | 0.000 | 0.000 | 0.000 | 0.000 | 0.000 | 0.000 | 10.3 | 0.346 |
| 19.6 | 0.001 | 0.000 | 0.000 | 0.000 | 0.000 | 0.010 | 0.000 | 0.000 | 0.000 | 0.000 | 0.000 | 0.000 | 0.000 | 0.000 | 0.000 | 80.7 | 1.05 |
| 19.8 | 0.007 | 0.000 | 0.000 | 0.000 | 0.000 | 0.130 | 0.000 | 0.000 | 0.000 | 0.000 | 0.000 | 0.000 | 0.000 | 0.000 | 0.000 | 255 | 3.32 |
| 20.0 | 0.023 | 0.002 | 0.000 | 0.000 | 0.000 | 0.465 | 0.000 | 0.000 | 0.000 | 0.000 | 0.000 | 0.000 | 0.000 | 0.000 | 0.000 | 513 | 6.66 |
| 20.2 | 0.033 | 0.003 | 0.000 | 0.000 | 0.000 | 0.725 | 0.000 | 0.000 | 0.001 | 0.000 | 0.000 | 0.000 | 0.000 | 0.000 | 0.000 | 696 | 9.02 |
| 20.4 | 0.027 | 0.003 | 0.000 | 0.000 | 0.000 | 0.595 | 0.000 | 0.000 | 0.001 | 0.000 | 0.000 | 0.000 | 0.000 | 0.000 | 0.000 | 703 | 9.09 |
| 20.6 | 0.020 | 0.002 | 0.000 | 0.000 | 0.000 | 0.534 | 0.000 | 0.000 | 0.000 | 0.000 | 0.000 | 0.000 | 0.000 | 0.000 | 0.000 | 588 | 7.57 |
| 20.8 | 0.011 | 0.001 | 0.000 | 0.000 | 0.000 | 0.380 | 0.000 | 0.000 | 0.000 | 0.000 | 0.000 | 0.000 | 0.000 | 0.000 | 0.000 | 399 | 5.12 |
| 21.0 | 0.002 | 0.000 | 0.000 | 0.000 | 0.000 | 0.089 | 0.000 | 0.000 | 0.000 | 0.000 | 0.000 | 0.000 | 0.000 | 0.000 | 0.000 | 191 | 2.45 |
| 21.2 | 0.000 | 0.000 | 0.000 | 0.000 | 0.000 | 0.005 | 0.000 | 0.000 | 0.000 | 0.000 | 0.000 | 0.000 | 0.000 | 0.000 | 0.000 | 57.4 | 0.733 |
| 23.0 | 0.001 | 0.000 | 0.000 | 0.000 | 0.000 | 0.000 | 0.000 | 0.000 | 0.000 | 0.000 | 0.000 | 0.000 | 0.000 | 0.000 | 0.000 | 44.3 | 0.918 |
| 23.2 | 0.028 | 0.000 | 0.000 | 0.000 | 0.000 | 0.000 | 0.000 | 0.000 | 0.002 | 0.000 | 0.000 | 0.000 | 0.000 | 0.000 | 0.000 | 203 | 4.2 |
| 23.4 | 0.267 | 0.000 | 0.000 | 0.000 | 0.000 | 0.005 | 0.001 | 0.000 | 0.016 | 0.001 | 0.001 | 0.000 | 0.002 | 0.002 | 0.001 | 562 | 11.6 |
| 23.6 | 0.710 | 0.000 | 0.000 | 0.000 | 0.001 | 0.016 | 0.002 | 0.001 | 0.040 | 0.003 | 0.003 | 0.001 | 0.006 | 0.005 | 0.003 | 1010 | 20.9 |
| 23.8 | 0.895 | 0.000 | 0.000 | 0.000 | 0.001 | 0.023 | 0.002 | 0.001 | 0.041 | 0.004 | 0.003 | 0.001 | 0.007 | 0.008 | 0.003 | 1280 | 26.6 |
| 24.0 | 0.807 | 0.000 | 0.000 | 0.000 | 0.001 | 0.022 | 0.001 | 0.001 | 0.027 | 0.007 | 0.002 | 0.001 | 0.006 | 0.006 | 0.002 | 1300 | 27.1 |
| 24.2 | 0.748 | 0.000 | 0.000 | 0.000 | 0.001 | 0.022 | 0.001 | 0.002 | 0.015 | 0.007 | 0.001 | 0.002 | 0.006 | 0.006 | 0.002 | 1200 | 25.1 |
| 24.4 | 0.697 | 0.000 | 0.000 | 0.000 | 0.001 | 0.021 | 0.001 | 0.003 | 0.009 | 0.005 | 0.001 | 0.004 | 0.006 | 0.007 | 0.002 | 1010 | 21.3 |
| 24.6 | 0.457 | 0.000 | 0.000 | 0.000 | 0.000 | 0.014 | 0.000 | 0.003 | 0.004 | 0.002 | 0.000 | 0.004 | 0.005 | 0.005 | 0.002 | 735 | 15.5 |
| 24.8 | 0.225 | 0.000 | 0.000 | 0.000 | 0.000 | 0.006 | 0.000 | 0.001 | 0.002 | 0.001 | 0.000 | 0.003 | 0.003 | 0.002 | 0.001 | 447 | 9.46 |
| 25.0 | 0.123 | 0.000 | 0.000 | 0.000 | 0.000 | 0.002 | 0.000 | 0.000 | 0.001 | 0.000 | 0.000 | 0.003 | 0.002 | 0.001 | 0.001 | 248 | 5.27 |
| 25.2 | 0.084 | 0.000 | 0.000 | 0.000 | 0.000 | 0.001 | 0.000 | 0.000 | 0.001 | 0.000 | 0.000 | 0.002 | 0.001 | 0.001 | 0.000 | 134 | 2.86 |
| 25.4 | 0.022 | 0.000 | 0.000 | 0.000 | 0.000 | 0.000 | 0.000 | 0.000 | 0.000 | 0.000 | 0.000 | 0.001 | 0.000 | 0.000 | 0.000 | 60.6 | 1.29 |
| 25.6 | 0.001 | 0.000 | 0.000 | 0.000 | 0.000 | 0.000 | 0.000 | 0.000 | 0.000 | 0.000 | 0.000 | 0.000 | 0.000 | 0.000 | 0.000 | 18.5 | 0.394 |
| 28.4 | 0.000 | 0.000 | 0.000 | 0.000 | 0.000 | 0.000 | 0.000 | 0.000 | 0.003 | 0.000 | 0.000 | 0.000 | 0.000 | 0.000 | 0.000 | 92.7 | 1.26 |
| 28.6 | 0.004 | 0.000 | 0.000 | 0.000 | 0.000 | 0.000 | 0.000 | 0.000 | 0.090 | 0.000 | 0.000 | 0.000 | 0.000 | 0.000 | 0.000 | 342 | 4.67 |
| 28.8 | 0.029 | 0.003 | 0.000 | 0.000 | 0.000 | 0.000 | 0.000 | 0.000 | 0.561 | 0.000 | 0.000 | 0.000 | 0.000 | 0.000 | 0.000 | 721 | 9.85 |
| 29.0 | 0.052 | 0.004 | 0.000 | 0.000 | 0.000 | 0.000 | 0.000 | 0.000 | 0.866 | 0.000 | 0.000 | 0.000 | 0.000 | 0.000 | 0.000 | 872 | 11.9 |
| 29.2 | 0.025 | 0.002 | 0.000 | 0.000 | 0.000 | 0.000 | 0.000 | 0.000 | 0.365 | 0.000 | 0.000 | 0.000 | 0.000 | 0.000 | 0.000 | 608 | 8.33 |
| 29.4 | 0.003 | 0.000 | 0.000 | 0.000 | 0.000 | 0.000 | 0.000 | 0.000 | 0.039 | 0.000 | 0.000 | 0.000 | 0.000 | 0.000 | 0.000 | 244 | 3.35 |
| 29.6 | 0.000 | 0.000 | 0.000 | 0.000 | 0.000 | 0.000 | 0.000 | 0.000 | 0.001 | 0.000 | 0.000 | 0.000 | 0.000 | 0.000 | 0.000 | 56 | 0.77 |

The peaks at 1.5 keV are below. A peak's place in LAK is the energy that has the same share of the electrons above it.

| Phase | Binding energy (eV) | In LAK (eV) | Height (b/eV per atom) | Made of |
| --- | --- | --- | --- | --- |
| F1-1 | 1.8 ± 0.1 | 1.9 | 51.1 | Cr d 46%, S p 32%, F p 14% |
| F1-1 | 3.9 ± <0.1 | 3.9 | 186 | F p 82% |
| F1-1 | 9.0 ± 0.2 | 9.2 | 28.6 | S s 95% |
| F1-1 | 12.7 ± 0.2 | 12.9 | 21.7 | S s 94% |
| F1-1 | 16.9 ± 0.2 | 17.1 | 41.3 | S s 97% |
| F1-1 | 20.3 ± 0.1 | 20.4 | 720 | Ca p 94% |
| F1-1 | 23.9 ± 0.6 | 24.5 | 1320 | F s 94% |
| F1-1 | 29.0 ± 0.3 | 29.3 | 872 | Sc p 94% |

### ScCrF6, a competing phase

In r²SCAN+U, on a 7×7×6 mesh, the highest filled level is at 0.3218 eV. The settings and the last cycles are below, and then, as a sample of VASP's projections, those of the highest filled band of spin up at the first k-point. The atoms are 6 F, 1 Sc, 1 Cr, in that order.

```
ENCUT = 500
ISMEAR = 0
SIGMA = 0.03
ISPIN = 2
LDAU = True
LDAUL = -1 -1 2
LDAUU = 0.0 0.0 2.5
METAGGA = R2SCAN
LORBIT = 1
RWIGS = 0.85 1.45 1.39

       N       E                     dE             d eps       ncg     rms          rms(c)
DAV:  18    -0.777336214030E+02    0.98517E-05   -0.60053E-06 16634   0.424E-02    0.739E-03
DAV:  19    -0.777336182513E+02    0.31517E-05   -0.62517E-06 14211   0.402E-02
   1 F= -.77733618E+02 E0= -.77733618E+02  d E =-.305951E-51  mag=     3.0000

band    35 # energy   -0.03517923 # occ.  1.00000000
ion      s     py     pz     px    dxy    dyz    dz2    dxz  x2-y2  fy3x2   fxyz   fyz2    fz3   fxz2   fzx2    fx3    tot
    1  0.000  0.007  0.012  0.007  0.000  0.000  0.000  0.000  0.000  0.000  0.000  0.000  0.000  0.000  0.000  0.000  0.027
    2  0.000  0.007  0.012  0.007  0.000  0.000  0.000  0.000  0.000  0.000  0.000  0.000  0.000  0.000  0.000  0.000  0.027
    3  0.000  0.013  0.013  0.001  0.000  0.000  0.000  0.000  0.000  0.000  0.000  0.000  0.000  0.000  0.000  0.000  0.027
    4  0.000  0.013  0.013  0.001  0.000  0.000  0.000  0.000  0.000  0.000  0.000  0.000  0.000  0.000  0.000  0.000  0.027
    5  0.000  0.001  0.012  0.013  0.000  0.000  0.000  0.000  0.000  0.000  0.000  0.000  0.000  0.000  0.000  0.000  0.027
    6  0.000  0.001  0.012  0.013  0.000  0.000  0.000  0.000  0.000  0.000  0.000  0.000  0.000  0.000  0.000  0.000  0.027
    7  0.001  0.000  0.000  0.000  0.000  0.000  0.017  0.000  0.000  0.000  0.000  0.000  0.000  0.000  0.000  0.000  0.018
    8  0.001  0.000  0.000  0.000  0.000  0.000  0.753  0.000  0.000  0.000  0.000  0.000  0.000  0.000  0.000  0.000  0.754
tot    0.002  0.041  0.075  0.041  0.000  0.000  0.772  0.000  0.000  0.000  0.000  0.000  0.000  0.000  0.000  0.000  0.931
```

In LAK+U, on a 7×7×6 mesh, the highest filled level is at 0.1869 eV. The settings and the last cycles are below, and then, as a sample of VASP's projections, those of the highest filled band of spin up at the first k-point. The atoms are 6 F, 1 Sc, 1 Cr, in that order.

```
ENCUT = 500
ISMEAR = 0
SIGMA = 0.03
ISPIN = 2
LDAU = True
LDAUL = -1 -1 2
LDAUU = 0.0 0.0 2.5
METAGGA = LAK
LORBIT = 1
RWIGS = 0.85 1.45 1.39

       N       E                     dE             d eps       ncg     rms          rms(c)
DAV:  19    -0.437050667048E+02    0.33585E-04   -0.13962E-05 16784   0.731E-02    0.773E-03
DAV:  20    -0.437050644190E+02    0.22858E-05   -0.47016E-06 15117   0.461E-02
   1 F= -.43705064E+02 E0= -.43705064E+02  d E =-.278981E-12  mag=     3.0000

band    35 # energy   -0.20257332 # occ.  1.00000000
ion      s     py     pz     px    dxy    dyz    dz2    dxz  x2-y2  fy3x2   fxyz   fyz2    fz3   fxz2   fzx2    fx3    tot
    1  0.000  0.008  0.014  0.008  0.000  0.000  0.000  0.000  0.000  0.000  0.000  0.000  0.000  0.000  0.000  0.000  0.030
    2  0.000  0.008  0.014  0.008  0.000  0.000  0.000  0.000  0.000  0.000  0.000  0.000  0.000  0.000  0.000  0.000  0.030
    3  0.000  0.015  0.012  0.000  0.000  0.000  0.000  0.000  0.000  0.000  0.000  0.000  0.000  0.000  0.000  0.000  0.028
    4  0.000  0.015  0.012  0.000  0.000  0.000  0.000  0.000  0.000  0.000  0.000  0.000  0.000  0.000  0.000  0.000  0.028
    5  0.000  0.001  0.013  0.013  0.000  0.000  0.000  0.000  0.000  0.000  0.000  0.000  0.000  0.000  0.000  0.000  0.027
    6  0.000  0.001  0.013  0.013  0.000  0.000  0.000  0.000  0.000  0.000  0.000  0.000  0.000  0.000  0.000  0.000  0.027
    7  0.001  0.000  0.000  0.000  0.000  0.000  0.016  0.000  0.000  0.000  0.000  0.000  0.000  0.000  0.000  0.000  0.017
    8  0.001  0.000  0.000  0.000  0.001  0.001  0.738  0.000  0.001  0.000  0.000  0.000  0.000  0.000  0.000  0.000  0.741
tot    0.002  0.046  0.078  0.043  0.001  0.001  0.755  0.000  0.001  0.000  0.000  0.000  0.000  0.000  0.000  0.000  0.927
```

The filled states of r²SCAN+U, per eV and atom, summed from VASP's projections with a Gaussian of standard deviation 0.15 eV, and the two spectra in barns per eV and atom, are below. Rows with next to no filled states are left out.

| Binding energy (eV) | F s | F p | Sc s | Sc p | Sc d | Sc f | Cr s | Cr p | Cr d | Cr f | At 1.5 keV | At 6 keV |
| --- | --- | --- | --- | --- | --- | --- | --- | --- | --- | --- | --- | --- |
| -0.4 | 0.000 | 0.001 | 0.000 | 0.000 | 0.000 | 0.000 | 0.000 | 0.000 | 0.002 | 0.000 | 10 | 0.0422 |
| -0.2 | 0.000 | 0.024 | 0.000 | 0.000 | 0.000 | 0.000 | 0.000 | 0.000 | 0.064 | 0.000 | 35.9 | 0.151 |
| 0.0 | 0.000 | 0.131 | 0.000 | 0.001 | 0.002 | 0.001 | 0.000 | 0.000 | 0.366 | 0.000 | 74.2 | 0.311 |
| 0.2 | 0.000 | 0.177 | 0.001 | 0.002 | 0.005 | 0.002 | 0.000 | 0.000 | 0.556 | 0.000 | 89.8 | 0.374 |
| 0.4 | 0.000 | 0.074 | 0.000 | 0.001 | 0.004 | 0.001 | 0.000 | 0.000 | 0.274 | 0.000 | 64.3 | 0.266 |
| 0.6 | 0.000 | 0.010 | 0.000 | 0.000 | 0.001 | 0.000 | 0.000 | 0.000 | 0.044 | 0.000 | 27.5 | 0.112 |
| 0.8 | 0.000 | 0.000 | 0.000 | 0.000 | 0.000 | 0.000 | 0.000 | 0.000 | 0.002 | 0.000 | 7.04 | 0.0283 |
| 1.4 | 0.000 | 0.005 | 0.000 | 0.000 | 0.000 | 0.000 | 0.000 | 0.000 | 0.000 | 0.000 | 14.9 | 0.0898 |
| 1.6 | 0.000 | 0.132 | 0.000 | 0.001 | 0.001 | 0.001 | 0.000 | 0.000 | 0.001 | 0.000 | 59.2 | 0.358 |
| 1.8 | 0.001 | 0.874 | 0.001 | 0.004 | 0.005 | 0.006 | 0.001 | 0.001 | 0.004 | 0.004 | 144 | 0.868 |
| 2.0 | 0.001 | 1.812 | 0.002 | 0.008 | 0.013 | 0.014 | 0.001 | 0.003 | 0.013 | 0.015 | 223 | 1.35 |
| 2.2 | 0.002 | 1.738 | 0.002 | 0.008 | 0.017 | 0.015 | 0.001 | 0.005 | 0.019 | 0.021 | 241 | 1.48 |
| 2.4 | 0.002 | 1.200 | 0.002 | 0.007 | 0.017 | 0.010 | 0.001 | 0.005 | 0.020 | 0.017 | 208 | 1.31 |
| 2.6 | 0.002 | 0.964 | 0.002 | 0.009 | 0.020 | 0.008 | 0.001 | 0.005 | 0.021 | 0.014 | 172 | 1.12 |
| 2.8 | 0.003 | 0.865 | 0.002 | 0.010 | 0.027 | 0.006 | 0.001 | 0.005 | 0.023 | 0.014 | 145 | 0.972 |
| 3.0 | 0.002 | 0.676 | 0.002 | 0.008 | 0.026 | 0.004 | 0.001 | 0.005 | 0.021 | 0.012 | 121 | 0.842 |
| 3.2 | 0.002 | 0.484 | 0.002 | 0.006 | 0.020 | 0.003 | 0.001 | 0.006 | 0.018 | 0.008 | 108 | 0.8 |
| 3.4 | 0.001 | 0.481 | 0.002 | 0.010 | 0.014 | 0.005 | 0.001 | 0.017 | 0.026 | 0.006 | 125 | 1 |
| 3.6 | 0.002 | 0.781 | 0.002 | 0.023 | 0.017 | 0.010 | 0.002 | 0.044 | 0.060 | 0.007 | 169 | 1.42 |
| 3.8 | 0.003 | 1.007 | 0.003 | 0.031 | 0.026 | 0.012 | 0.003 | 0.055 | 0.108 | 0.007 | 207 | 1.78 |
| 4.0 | 0.003 | 0.990 | 0.005 | 0.027 | 0.035 | 0.009 | 0.005 | 0.042 | 0.135 | 0.006 | 216 | 1.89 |
| 4.2 | 0.002 | 0.853 | 0.008 | 0.019 | 0.042 | 0.006 | 0.007 | 0.031 | 0.134 | 0.005 | 202 | 1.84 |
| 4.4 | 0.001 | 0.736 | 0.011 | 0.012 | 0.049 | 0.004 | 0.007 | 0.025 | 0.135 | 0.004 | 187 | 1.85 |
| 4.6 | 0.001 | 0.755 | 0.016 | 0.011 | 0.061 | 0.002 | 0.011 | 0.017 | 0.158 | 0.003 | 179 | 2.06 |
| 4.8 | 0.001 | 0.666 | 0.020 | 0.008 | 0.058 | 0.002 | 0.028 | 0.008 | 0.128 | 0.001 | 164 | 2.36 |
| 5.0 | 0.002 | 0.508 | 0.017 | 0.004 | 0.047 | 0.001 | 0.050 | 0.003 | 0.060 | 0.000 | 130 | 2.29 |
| 5.2 | 0.001 | 0.239 | 0.006 | 0.002 | 0.026 | 0.000 | 0.034 | 0.001 | 0.015 | 0.000 | 78.8 | 1.59 |
| 5.4 | 0.000 | 0.040 | 0.001 | 0.000 | 0.005 | 0.000 | 0.006 | 0.000 | 0.002 | 0.000 | 32.5 | 0.709 |
| 5.6 | 0.000 | 0.002 | 0.000 | 0.000 | 0.000 | 0.000 | 0.000 | 0.000 | 0.000 | 0.000 | 8.43 | 0.192 |
| 21.8 | 0.023 | 0.000 | 0.000 | 0.002 | 0.000 | 0.000 | 0.000 | 0.000 | 0.000 | 0.000 | 316 | 6.47 |
| 22.0 | 0.386 | 0.001 | 0.000 | 0.039 | 0.000 | 0.003 | 0.000 | 0.007 | 0.005 | 0.003 | 923 | 19 |
| 22.2 | 1.294 | 0.002 | 0.000 | 0.130 | 0.001 | 0.010 | 0.002 | 0.022 | 0.019 | 0.009 | 1600 | 33 |
| 22.4 | 1.163 | 0.002 | 0.001 | 0.097 | 0.006 | 0.008 | 0.004 | 0.017 | 0.018 | 0.008 | 1880 | 39 |
| 22.6 | 1.141 | 0.001 | 0.005 | 0.022 | 0.021 | 0.002 | 0.004 | 0.016 | 0.017 | 0.007 | 1800 | 37.9 |
| 22.8 | 1.144 | 0.001 | 0.009 | 0.007 | 0.020 | 0.000 | 0.009 | 0.013 | 0.016 | 0.006 | 1510 | 32.1 |
| 23.0 | 0.600 | 0.001 | 0.006 | 0.006 | 0.008 | 0.000 | 0.013 | 0.004 | 0.004 | 0.002 | 997 | 21.3 |
| 23.2 | 0.185 | 0.000 | 0.003 | 0.002 | 0.002 | 0.000 | 0.006 | 0.001 | 0.001 | 0.000 | 471 | 10.1 |
| 23.4 | 0.022 | 0.000 | 0.000 | 0.000 | 0.000 | 0.000 | 0.001 | 0.000 | 0.000 | 0.000 | 152 | 3.29 |
| 23.6 | 0.001 | 0.000 | 0.000 | 0.000 | 0.000 | 0.000 | 0.000 | 0.000 | 0.000 | 0.000 | 32.2 | 0.698 |
| 26.8 | 0.000 | 0.000 | 0.000 | 0.005 | 0.000 | 0.000 | 0.000 | 0.000 | 0.000 | 0.000 | 214 | 2.94 |
| 27.0 | 0.014 | 0.001 | 0.000 | 0.202 | 0.000 | 0.000 | 0.000 | 0.000 | 0.000 | 0.000 | 763 | 10.5 |
| 27.2 | 0.090 | 0.007 | 0.000 | 1.336 | 0.000 | 0.001 | 0.000 | 0.001 | 0.001 | 0.000 | 1470 | 20.2 |
| 27.4 | 0.102 | 0.008 | 0.000 | 1.501 | 0.000 | 0.001 | 0.000 | 0.001 | 0.001 | 0.000 | 1530 | 21 |
| 27.6 | 0.019 | 0.001 | 0.000 | 0.287 | 0.000 | 0.000 | 0.000 | 0.000 | 0.000 | 0.000 | 862 | 11.8 |
| 27.8 | 0.001 | 0.000 | 0.000 | 0.009 | 0.000 | 0.000 | 0.000 | 0.000 | 0.000 | 0.000 | 262 | 3.6 |

The peaks at 1.5 keV are below. A peak's place in LAK is the energy that has the same share of the electrons above it.

| Phase | Binding energy (eV) | In LAK (eV) | Height (b/eV per atom) | Made of |
| --- | --- | --- | --- | --- |
| ScCrF6 | 0.2 ± <0.1 | 0.2 | 89.8 | Cr d 78%, F p 20% |
| ScCrF6 | 2.2 ± 0.2 | 2.0 | 241 | F p 93% |
| ScCrF6 | 4.0 ± 0.2 | 3.8 | 216 | F p 64%, Cr p 12%, Cr d 11% |
| ScCrF6 | 22.4 ± 0.5 | 22.9 | 1880 | F s 93% |
| ScCrF6 | 27.3 ± 0.1 | 27.4 | 1620 | Sc p 93% |

### CaF2, a competing phase

In r²SCAN, on a 9×9×9 mesh, the highest filled level is at 0.6291 eV. The settings and the last cycles are below, and then, as a sample of VASP's projections, those of the highest filled band at the first k-point. The atoms are 2 F, 1 Ca, in that order.

```
ENCUT = 500
ISMEAR = 0
SIGMA = 0.03
METAGGA = R2SCAN
LORBIT = 1
RWIGS = 0.85 1.45

       N       E                     dE             d eps       ncg     rms          rms(c)
DAV:   6    -0.309328111873E+02   -0.36394E-05   -0.61769E-06  2240   0.315E-02    0.780E-03
DAV:   7    -0.309328104239E+02    0.76333E-06   -0.20476E-06  1184   0.228E-02
   1 F= -.30932810E+02 E0= -.30932810E+02  d E =-.154762E-36

band    12 # energy    0.38433935 # occ.  2.00000000
ion      s     py     pz     px    dxy    dyz    dz2    dxz  x2-y2    tot
    1  0.000  0.213  0.017  0.166  0.000  0.000  0.000  0.000  0.000  0.396
    2  0.000  0.213  0.017  0.166  0.000  0.000  0.000  0.000  0.000  0.396
    3  0.000  0.006  0.001  0.005  0.000  0.000  0.000  0.000  0.000  0.012
tot    0.000  0.433  0.035  0.337  0.000  0.000  0.000  0.000  0.000  0.804
```

In LAK, on a 9×9×9 mesh, the highest filled level is at 0.6464 eV. The settings and the last cycles are below, and then, as a sample of VASP's projections, those of the highest filled band at the first k-point. The atoms are 2 F, 1 Ca, in that order.

```
ENCUT = 500
ISMEAR = 0
SIGMA = 0.03
METAGGA = LAK
LORBIT = 1
RWIGS = 0.85 1.45

       N       E                     dE             d eps       ncg     rms          rms(c)
DAV:   7    -0.185773840686E+02    0.68056E-05   -0.75454E-06  1776   0.373E-02    0.681E-03
DAV:   8    -0.185773849729E+02   -0.90430E-06   -0.62632E-07  1240   0.130E-02
   1 F= -.18577385E+02 E0= -.18577385E+02  d E =-.927011E-51

band    12 # energy    0.39761379 # occ.  2.00000000
ion      s     py     pz     px    dxy    dyz    dz2    dxz  x2-y2    tot
    1  0.000  0.059  0.259  0.078  0.000  0.000  0.000  0.000  0.000  0.396
    2  0.000  0.059  0.259  0.078  0.000  0.000  0.000  0.000  0.000  0.396
    3  0.000  0.002  0.008  0.002  0.000  0.000  0.000  0.000  0.000  0.012
tot    0.000  0.119  0.526  0.158  0.000  0.000  0.000  0.000  0.000  0.804
```

The filled states of r²SCAN, per eV and atom, summed from VASP's projections with a Gaussian of standard deviation 0.15 eV, and the two spectra in barns per eV and atom, are below. Rows with next to no filled states are left out.

| Binding energy (eV) | F s | F p | Ca s | Ca p | Ca d | At 1.5 keV | At 6 keV |
| --- | --- | --- | --- | --- | --- | --- | --- |
| -0.4 | 0.000 | 0.002 | 0.000 | 0.000 | 0.000 | 7.31 | 0.0411 |
| -0.2 | 0.000 | 0.051 | 0.000 | 0.000 | 0.000 | 34.7 | 0.198 |
| 0.0 | 0.000 | 0.449 | 0.000 | 0.002 | 0.006 | 102 | 0.589 |
| 0.2 | 0.001 | 1.467 | 0.001 | 0.013 | 0.027 | 190 | 1.12 |
| 0.4 | 0.001 | 1.842 | 0.001 | 0.021 | 0.037 | 239 | 1.44 |
| 0.6 | 0.001 | 1.404 | 0.002 | 0.021 | 0.028 | 227 | 1.42 |
| 0.8 | 0.002 | 1.103 | 0.003 | 0.022 | 0.023 | 192 | 1.27 |
| 1.0 | 0.002 | 0.923 | 0.004 | 0.019 | 0.021 | 166 | 1.18 |
| 1.2 | 0.002 | 0.807 | 0.007 | 0.016 | 0.024 | 163 | 1.26 |
| 1.4 | 0.002 | 1.031 | 0.012 | 0.021 | 0.037 | 185 | 1.5 |
| 1.6 | 0.002 | 1.246 | 0.015 | 0.030 | 0.050 | 219 | 1.8 |
| 1.8 | 0.002 | 1.486 | 0.018 | 0.041 | 0.066 | 235 | 1.95 |
| 2.0 | 0.001 | 1.333 | 0.016 | 0.037 | 0.069 | 209 | 1.78 |
| 2.2 | 0.001 | 0.744 | 0.016 | 0.019 | 0.036 | 146 | 1.35 |
| 2.4 | 0.000 | 0.323 | 0.014 | 0.006 | 0.011 | 82.1 | 0.871 |
| 2.6 | 0.000 | 0.153 | 0.008 | 0.002 | 0.005 | 39.4 | 0.483 |
| 2.8 | 0.000 | 0.044 | 0.003 | 0.000 | 0.002 | 15.9 | 0.214 |
| 3.0 | 0.000 | 0.004 | 0.000 | 0.000 | 0.000 | 4.75 | 0.0671 |
| 16.2 | 0.000 | 0.000 | 0.000 | 0.003 | 0.000 | 83.5 | 1.13 |
| 16.4 | 0.009 | 0.000 | 0.000 | 0.078 | 0.000 | 361 | 4.86 |
| 16.6 | 0.062 | 0.001 | 0.000 | 0.603 | 0.000 | 989 | 13.2 |
| 16.8 | 0.133 | 0.004 | 0.000 | 1.556 | 0.001 | 1860 | 24.4 |
| 17.0 | 0.101 | 0.009 | 0.000 | 2.363 | 0.001 | 2570 | 33.1 |
| 17.2 | 0.040 | 0.014 | 0.000 | 3.093 | 0.000 | 2560 | 32.5 |
| 17.4 | 0.007 | 0.007 | 0.000 | 1.348 | 0.000 | 1670 | 21 |
| 17.6 | 0.000 | 0.001 | 0.000 | 0.125 | 0.000 | 652 | 8.17 |
| 17.8 | 0.000 | 0.000 | 0.000 | 0.002 | 0.000 | 146 | 1.82 |
| 20.0 | 0.005 | 0.000 | 0.000 | 0.000 | 0.000 | 70.4 | 1.49 |
| 20.2 | 0.074 | 0.000 | 0.000 | 0.000 | 0.000 | 263 | 5.56 |
| 20.4 | 0.357 | 0.000 | 0.000 | 0.004 | 0.002 | 649 | 13.7 |
| 20.6 | 0.791 | 0.000 | 0.001 | 0.020 | 0.007 | 1130 | 23.8 |
| 20.8 | 0.999 | 0.000 | 0.001 | 0.046 | 0.008 | 1530 | 32 |
| 21.0 | 1.128 | 0.000 | 0.004 | 0.097 | 0.006 | 1740 | 36.2 |
| 21.2 | 1.271 | 0.000 | 0.006 | 0.133 | 0.003 | 1570 | 32.5 |
| 21.4 | 0.485 | 0.000 | 0.003 | 0.055 | 0.001 | 965 | 19.9 |
| 21.6 | 0.045 | 0.000 | 0.000 | 0.006 | 0.000 | 362 | 7.47 |
| 21.8 | 0.001 | 0.000 | 0.000 | 0.000 | 0.000 | 79.2 | 1.63 |

The peaks at 1.5 keV are below. A peak's place in LAK is the energy that has the same share of the electrons above it.

| Phase | Binding energy (eV) | In LAK (eV) | Height (b/eV per atom) | Made of |
| --- | --- | --- | --- | --- |
| CaF2 | 0.4 ± <0.1 | 0.4 | 239 | F p 94% |
| CaF2 | 1.8 ± <0.1 | 1.8 | 235 | F p 83% |
| CaF2 | 17.1 ± 0.2 | 17.3 | 2690 | Ca p 96% |
| CaF2 | 21.0 ± 0.6 | 21.6 | 1740 | F s 94% |

### S, a competing phase

In r²SCAN, on a 4×4×3 mesh, the highest filled level is at 2.4834 eV. The settings and the last cycles are below, and then, as a sample of VASP's projections, those of the highest filled band at the first k-point. The atoms are 32 S, in that order.

```
ENCUT = 500
ISMEAR = 0
SIGMA = 0.03
METAGGA = R2SCAN
LORBIT = 1
RWIGS = 1.1

       N       E                     dE             d eps       ncg     rms          rms(c)
DAV:   5    -0.255742451174E+03   -0.43361E-04   -0.11941E-03  5812   0.853E-02    0.113E-01
DAV:   6    -0.255742453815E+03   -0.26401E-05   -0.11586E-04  4236   0.303E-02
   1 F= -.25574245E+03 E0= -.25574245E+03  d E =-.152353E-16

band    96 # energy    2.48335267 # occ.  2.00000000
ion      s     py     pz     px    dxy    dyz    dz2    dxz  x2-y2    tot
    1  0.001  0.005  0.001  0.013  0.000  0.000  0.000  0.000  0.000  0.020
    2  0.001  0.005  0.001  0.013  0.000  0.000  0.000  0.000  0.000  0.020
    3  0.001  0.005  0.001  0.013  0.000  0.000  0.000  0.000  0.000  0.020
    4  0.001  0.005  0.001  0.013  0.000  0.000  0.000  0.000  0.000  0.020
    5  0.001  0.005  0.001  0.013  0.000  0.000  0.000  0.000  0.000  0.020
    6  0.001  0.005  0.001  0.013  0.000  0.000  0.000  0.000  0.000  0.020
    7  0.001  0.005  0.001  0.013  0.000  0.000  0.000  0.000  0.000  0.020
    8  0.001  0.005  0.001  0.013  0.000  0.000  0.000  0.000  0.000  0.020
    9  0.001  0.004  0.000  0.012  0.000  0.000  0.001  0.000  0.000  0.017
   10  0.001  0.004  0.000  0.012  0.000  0.000  0.001  0.000  0.000  0.017
   11  0.001  0.004  0.000  0.012  0.000  0.000  0.001  0.000  0.000  0.017
   12  0.001  0.004  0.000  0.012  0.000  0.000  0.001  0.000  0.000  0.017
   13  0.001  0.004  0.000  0.012  0.000  0.000  0.001  0.000  0.000  0.017
   14  0.001  0.004  0.000  0.012  0.000  0.000  0.001  0.000  0.000  0.017
   15  0.001  0.004  0.000  0.012  0.000  0.000  0.001  0.000  0.000  0.017
   16  0.001  0.004  0.000  0.012  0.000  0.000  0.001  0.000  0.000  0.017
   17  0.000  0.006  0.000  0.013  0.000  0.000  0.001  0.000  0.000  0.020
   18  0.000  0.006  0.000  0.013  0.000  0.000  0.001  0.000  0.000  0.020
   19  0.000  0.006  0.000  0.013  0.000  0.000  0.001  0.000  0.000  0.020
   20  0.000  0.006  0.000  0.013  0.000  0.000  0.001  0.000  0.000  0.020
   21  0.000  0.006  0.000  0.013  0.000  0.000  0.001  0.000  0.000  0.020
   22  0.000  0.006  0.000  0.013  0.000  0.000  0.001  0.000  0.000  0.020
   23  0.000  0.006  0.000  0.013  0.000  0.000  0.001  0.000  0.000  0.020
   24  0.000  0.006  0.000  0.013  0.000  0.000  0.001  0.000  0.000  0.020
   25  0.001  0.006  0.000  0.014  0.000  0.000  0.000  0.000  0.000  0.022
   26  0.001  0.006  0.000  0.014  0.000  0.000  0.000  0.000  0.000  0.022
   27  0.001  0.006  0.000  0.014  0.000  0.000  0.000  0.000  0.000  0.022
   28  0.001  0.006  0.000  0.014  0.000  0.000  0.000  0.000  0.000  0.022
   29  0.001  0.006  0.000  0.014  0.000  0.000  0.000  0.000  0.000  0.022
   30  0.001  0.006  0.000  0.014  0.000  0.000  0.000  0.000  0.000  0.022
   31  0.001  0.006  0.000  0.014  0.000  0.000  0.000  0.000  0.000  0.022
   32  0.001  0.006  0.000  0.014  0.000  0.000  0.000  0.000  0.000  0.022
tot    0.023  0.171  0.011  0.410  0.005  0.005  0.011  0.004  0.001  0.641
```

In LAK, on a 4×4×3 mesh, the highest filled level is at 2.4250 eV. The settings and the last cycles are below, and then, as a sample of VASP's projections, those of the highest filled band at the first k-point. The atoms are 32 S, in that order.

```
ENCUT = 500
ISMEAR = 0
SIGMA = 0.03
METAGGA = LAK
LORBIT = 1
RWIGS = 1.1

       N       E                     dE             d eps       ncg     rms          rms(c)
DAV:   7    -0.670876178180E+02   -0.61547E-04   -0.15985E-04  4564   0.360E-02    0.196E-02
DAV:   8    -0.670876108534E+02    0.69647E-05   -0.13933E-05  2884   0.123E-02
   1 F= -.67087611E+02 E0= -.67087611E+02  d E =-.350158E-12

band    96 # energy    2.42504333 # occ.  2.00000000
ion      s     py     pz     px    dxy    dyz    dz2    dxz  x2-y2    tot
    1  0.001  0.005  0.001  0.013  0.000  0.000  0.000  0.000  0.000  0.020
    2  0.001  0.005  0.001  0.013  0.000  0.000  0.000  0.000  0.000  0.020
    3  0.001  0.005  0.001  0.013  0.000  0.000  0.000  0.000  0.000  0.020
    4  0.001  0.005  0.001  0.013  0.000  0.000  0.000  0.000  0.000  0.020
    5  0.001  0.005  0.001  0.013  0.000  0.000  0.000  0.000  0.000  0.020
    6  0.001  0.005  0.001  0.013  0.000  0.000  0.000  0.000  0.000  0.020
    7  0.001  0.005  0.001  0.013  0.000  0.000  0.000  0.000  0.000  0.020
    8  0.001  0.005  0.001  0.013  0.000  0.000  0.000  0.000  0.000  0.020
    9  0.001  0.004  0.000  0.011  0.000  0.000  0.001  0.000  0.000  0.017
   10  0.001  0.004  0.000  0.011  0.000  0.000  0.001  0.000  0.000  0.017
   11  0.001  0.004  0.000  0.011  0.000  0.000  0.001  0.000  0.000  0.017
   12  0.001  0.004  0.000  0.011  0.000  0.000  0.001  0.000  0.000  0.017
   13  0.001  0.004  0.000  0.011  0.000  0.000  0.001  0.000  0.000  0.017
   14  0.001  0.004  0.000  0.011  0.000  0.000  0.001  0.000  0.000  0.017
   15  0.001  0.004  0.000  0.011  0.000  0.000  0.001  0.000  0.000  0.017
   16  0.001  0.004  0.000  0.011  0.000  0.000  0.001  0.000  0.000  0.017
   17  0.000  0.006  0.000  0.013  0.000  0.000  0.001  0.000  0.000  0.020
   18  0.000  0.006  0.000  0.013  0.000  0.000  0.001  0.000  0.000  0.020
   19  0.000  0.006  0.000  0.013  0.000  0.000  0.001  0.000  0.000  0.020
   20  0.000  0.006  0.000  0.013  0.000  0.000  0.001  0.000  0.000  0.020
   21  0.000  0.006  0.000  0.013  0.000  0.000  0.001  0.000  0.000  0.020
   22  0.000  0.006  0.000  0.013  0.000  0.000  0.001  0.000  0.000  0.020
   23  0.000  0.006  0.000  0.013  0.000  0.000  0.001  0.000  0.000  0.020
   24  0.000  0.006  0.000  0.013  0.000  0.000  0.001  0.000  0.000  0.020
   25  0.001  0.006  0.000  0.014  0.000  0.000  0.000  0.000  0.000  0.022
   26  0.001  0.006  0.000  0.014  0.000  0.000  0.000  0.000  0.000  0.022
   27  0.001  0.006  0.000  0.014  0.000  0.000  0.000  0.000  0.000  0.022
   28  0.001  0.006  0.000  0.014  0.000  0.000  0.000  0.000  0.000  0.022
   29  0.001  0.006  0.000  0.014  0.000  0.000  0.000  0.000  0.000  0.022
   30  0.001  0.006  0.000  0.014  0.000  0.000  0.000  0.000  0.000  0.022
   31  0.001  0.006  0.000  0.014  0.000  0.000  0.000  0.000  0.000  0.022
   32  0.001  0.006  0.000  0.014  0.000  0.000  0.000  0.000  0.000  0.022
tot    0.023  0.170  0.011  0.409  0.005  0.005  0.011  0.004  0.001  0.639
```

The filled states of r²SCAN, per eV and atom, summed from VASP's projections with a Gaussian of standard deviation 0.15 eV, and the two spectra in barns per eV and atom, are below. Rows with next to no filled states are left out.

| Binding energy (eV) | S s | S p | S d | At 1.5 keV | At 6 keV |
| --- | --- | --- | --- | --- | --- |
| -0.2 | 0.000 | 0.006 | 0.000 | 10.6 | 0.127 |
| 0.0 | 0.002 | 0.050 | 0.002 | 29.6 | 0.354 |
| 0.2 | 0.005 | 0.134 | 0.006 | 58.7 | 0.703 |
| 0.4 | 0.006 | 0.165 | 0.008 | 105 | 1.26 |
| 0.6 | 0.012 | 0.350 | 0.017 | 187 | 2.23 |
| 0.8 | 0.024 | 0.723 | 0.035 | 285 | 3.39 |
| 1.0 | 0.028 | 0.851 | 0.040 | 340 | 4.04 |
| 1.2 | 0.025 | 0.764 | 0.034 | 335 | 3.97 |
| 1.4 | 0.022 | 0.659 | 0.026 | 293 | 3.5 |
| 1.6 | 0.020 | 0.544 | 0.021 | 233 | 2.8 |
| 1.8 | 0.013 | 0.352 | 0.013 | 155 | 1.87 |
| 2.0 | 0.004 | 0.110 | 0.004 | 77.1 | 0.936 |
| 2.2 | 0.000 | 0.014 | 0.001 | 30.8 | 0.384 |
| 2.4 | 0.002 | 0.021 | 0.002 | 24 | 0.34 |
| 2.6 | 0.007 | 0.079 | 0.006 | 42.4 | 0.644 |
| 2.8 | 0.013 | 0.131 | 0.009 | 67.5 | 1.07 |
| 3.0 | 0.023 | 0.170 | 0.012 | 85.8 | 1.41 |
| 3.2 | 0.021 | 0.146 | 0.009 | 99 | 1.61 |
| 3.4 | 0.018 | 0.185 | 0.006 | 130 | 2.06 |
| 3.6 | 0.037 | 0.373 | 0.009 | 187 | 2.92 |
| 3.8 | 0.053 | 0.469 | 0.011 | 237 | 3.75 |
| 4.0 | 0.057 | 0.482 | 0.011 | 257 | 4.11 |
| 4.2 | 0.056 | 0.487 | 0.011 | 242 | 3.85 |
| 4.4 | 0.039 | 0.369 | 0.008 | 193 | 3.04 |
| 4.6 | 0.020 | 0.210 | 0.005 | 139 | 2.11 |
| 4.8 | 0.015 | 0.191 | 0.005 | 106 | 1.56 |
| 5.0 | 0.014 | 0.192 | 0.005 | 91.8 | 1.34 |
| 5.2 | 0.011 | 0.130 | 0.003 | 90.8 | 1.42 |
| 5.4 | 0.025 | 0.167 | 0.004 | 113 | 1.93 |
| 5.6 | 0.045 | 0.263 | 0.006 | 150 | 2.64 |
| 5.8 | 0.049 | 0.313 | 0.007 | 172 | 3 |
| 6.0 | 0.045 | 0.313 | 0.007 | 164 | 2.77 |
| 6.2 | 0.026 | 0.211 | 0.005 | 142 | 2.15 |
| 6.4 | 0.006 | 0.271 | 0.013 | 131 | 1.63 |
| 6.6 | 0.002 | 0.399 | 0.022 | 115 | 1.24 |
| 6.8 | 0.001 | 0.136 | 0.007 | 70.8 | 0.719 |
| 7.0 | 0.000 | 0.009 | 0.001 | 25.7 | 0.256 |
| 8.2 | 0.002 | 0.000 | 0.000 | 27 | 0.902 |
| 8.4 | 0.038 | 0.004 | 0.000 | 89 | 2.97 |
| 8.6 | 0.166 | 0.018 | 0.001 | 177 | 5.91 |
| 8.8 | 0.215 | 0.024 | 0.001 | 231 | 7.71 |
| 9.0 | 0.189 | 0.024 | 0.001 | 217 | 7.22 |
| 9.2 | 0.126 | 0.017 | 0.000 | 151 | 5.03 |
| 9.4 | 0.035 | 0.005 | 0.000 | 74 | 2.46 |
| 9.6 | 0.003 | 0.000 | 0.000 | 23.4 | 0.777 |
| 10.4 | 0.001 | 0.000 | 0.000 | 47 | 1.51 |
| 10.6 | 0.041 | 0.012 | 0.001 | 192 | 6.17 |
| 10.8 | 0.349 | 0.098 | 0.011 | 440 | 14.1 |
| 11.0 | 0.663 | 0.185 | 0.020 | 567 | 18.3 |
| 11.2 | 0.298 | 0.082 | 0.009 | 414 | 13.3 |
| 11.4 | 0.032 | 0.009 | 0.001 | 170 | 5.48 |
| 11.6 | 0.001 | 0.000 | 0.000 | 39.7 | 1.28 |
| 13.6 | 0.016 | 0.003 | 0.000 | 142 | 4.67 |
| 13.8 | 0.236 | 0.044 | 0.006 | 389 | 12.8 |
| 14.0 | 0.710 | 0.132 | 0.018 | 590 | 19.4 |
| 14.2 | 0.455 | 0.084 | 0.012 | 498 | 16.4 |
| 14.4 | 0.061 | 0.011 | 0.002 | 234 | 7.68 |
| 14.6 | 0.002 | 0.000 | 0.000 | 61.1 | 2 |
| 15.8 | 0.007 | 0.001 | 0.000 | 109 | 3.64 |
| 16.0 | 0.159 | 0.016 | 0.003 | 338 | 11.3 |
| 16.2 | 0.676 | 0.067 | 0.011 | 585 | 19.6 |
| 16.4 | 0.606 | 0.060 | 0.009 | 567 | 19 |
| 16.6 | 0.122 | 0.012 | 0.002 | 337 | 11.3 |
| 16.8 | 0.043 | 0.003 | 0.000 | 221 | 7.41 |
| 17.0 | 0.267 | 0.020 | 0.003 | 282 | 9.49 |
| 17.2 | 0.372 | 0.027 | 0.004 | 305 | 10.3 |
| 17.4 | 0.111 | 0.008 | 0.001 | 192 | 6.47 |
| 17.6 | 0.008 | 0.001 | 0.000 | 67.9 | 2.29 |

The peaks at 1.5 keV are below. A peak's place in LAK is the energy that has the same share of the electrons above it.

| Phase | Binding energy (eV) | In LAK (eV) | Height (b/eV per atom) | Made of |
| --- | --- | --- | --- | --- |
| S | 1.1 ± <0.1 | 1.1 | 344 | S p 91% |
| S | 4.0 ± <0.1 | 4.0 | 257 | S p 74%, S s 26% |
| S | 5.8 ± <0.1 | 5.8 | 172 | S p 68%, S s 32% |
| S | 8.9 ± <0.1 | 8.9 | 232 | S s 96% |
| S | 11.0 ± 0.1 | 11.1 | 567 | S s 92% |
| S | 14.0 ± 0.1 | 14.1 | 590 | S s 94% |
| S | 16.3 ± 0.1 | 16.4 | 618 | S s 97% |
| S | 17.1 ± 0.1 | 17.2 | 311 | S s 98% |

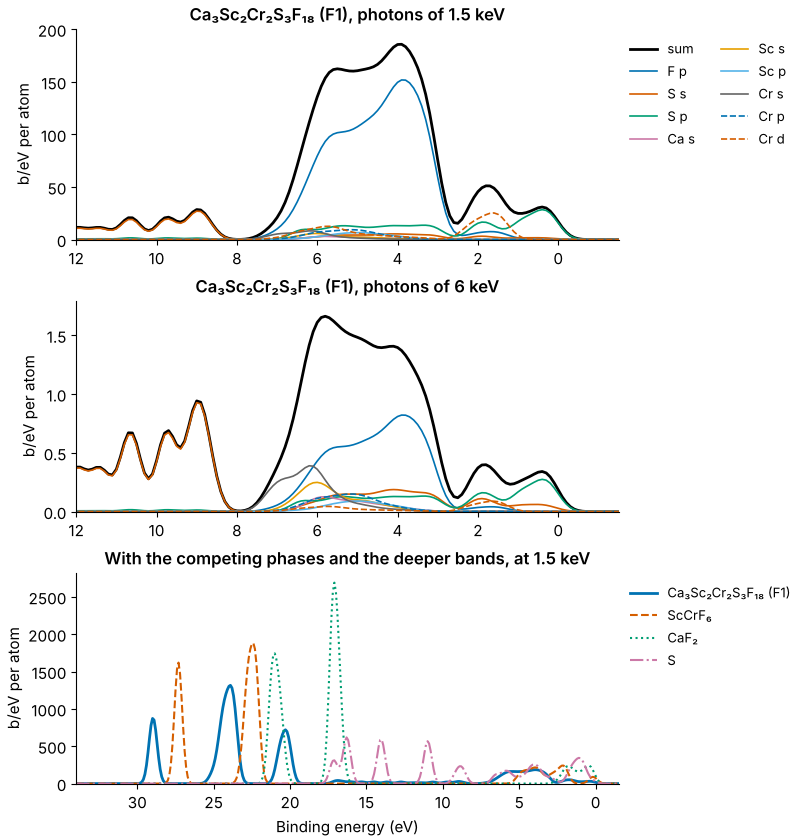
The valence photoemission of Ca3Sc2Cr2S3F18 (F1) in r²SCAN+U without spin–orbit coupling, by orbital at two photon energies, and beside its competing phases. Each crystal's energies are counted from its own valence top, or Fermi level if it has no gap, and lines are drawn 0.6 eV wide. The first two panels are scaled to the upper band, so a deeper peak may run off them.

### Wall times

Each is the whole time from the start to the converged result. Like runs can differ several times over from one machine to another.

```
VASP, r²SCAN+U, valence states, Ca3Sc2Cr2S3F18 (F1-1), 56 atoms, 500 eV, 4×3×3 k-points: 62.7 min on 16 virtual CPU cores (AMD EPYC)
VASP, LAK+U, valence states, Ca3Sc2Cr2S3F18 (F1-1), 56 atoms, 500 eV, 4×3×3 k-points: 86.0 min on 16 virtual CPU cores (AMD EPYC)
VASP, r²SCAN+U, valence states, ScCrF6, 8 atoms, 500 eV, 7×7×6 k-points: 4.5 min on 16 virtual CPU cores (AMD EPYC)
VASP, LAK+U, valence states, ScCrF6, 8 atoms, 500 eV, 7×7×6 k-points: 4.0 min on 16 virtual CPU cores (Intel(R) Xeon(R) Processor)
VASP, r²SCAN, valence states, CaF2, 3 atoms, 500 eV, 9×9×9 k-points: 0.23 min on 16 virtual CPU cores (AMD EPYC)
VASP, LAK, valence states, CaF2, 3 atoms, 500 eV, 9×9×9 k-points: 0.18 min on 16 virtual CPU cores (AMD EPYC)
VASP, r²SCAN, valence states, S, 32 atoms, 500 eV, 4×4×3 k-points: 3.0 min on 16 virtual CPU cores (AMD EPYC)
VASP, LAK, valence states, S, 32 atoms, 500 eV, 4×4×3 k-points: 4.1 min on 16 virtual CPU cores (AMD EPYC)
```

## Band edges against the vacuum of Ca₃Sc₂Cr₂S₃F₁₈, polymorph F1

### Set-up

The slabs are cut from F1-1, the ordering of polymorph F1 that stands for the most weight at 300 K, 99%. All the spins start parallel, as in the lowest order that fits the crystal's cell. No other order or filling of the orbitals was tried in the slabs. U is 2.5 eV on Cr, as calculated for this crystal. The crystal's cell and atoms were relaxed without U, and are kept. The slabs are those of the surface energies, with the same indices.

A crystal's levels have no zero of their own, so a slab ties them to the vacuum. A thin slab's own levels are moved by its faces and by confinement, so the crystal's edges are carried into it instead, by the potential at the cores of the atoms in its middle. The ionisation energy runs from the valence top to the vacuum, and the electron affinity from the conduction bottom. Both depend on the face, through its dipole.

### The crystal

In r²SCAN+rVV10+U on a 3×2×2 mesh, VASP printed the potential at each atom's core, and the levels at the k-points of the two edges:

```
 average (electrostatic) potential at core
       1-119.1751       2-119.1583       3-118.7230       4-119.7243       5-119.7453
       6-119.3171       7-119.6812       8-120.2122       9-119.1355      10-118.8597
      11-119.5359      12-119.1799      13-118.9286      14-119.3944      15-119.3779
      16-119.1770      17-119.4604      18-119.5682      19-119.4149      20-119.2579
      21-119.3279      22-119.1245      23-119.6278      24-119.2504      25-119.2872
      26-119.0026      27-119.8679      28-119.3068      29-119.2270      30-120.0022
      31-119.1097      32-119.6069      33-119.0602      34-119.0378      35-119.2621
      36-119.5379      37-142.3966      38-142.3149      39-142.2803      40-142.2566
      41-142.4089      42-142.3097      43 -99.5204      44 -99.5077      45 -99.3198
      46 -99.9428      47 -99.9857      48 -99.7107      49-105.1666      50-105.0292
      51-105.1257      52-105.2176      53-101.1738      54-101.6779      55-101.0060
      56-101.5627

 spin component 1
 k-point     7 :       0.0000    0.5000    0.5000
  band No.  band energies     occupation 
    228       1.9381      1.00000
    229       2.2275      1.00000
    230       2.3546      1.00000
    231       5.3384      0.00000
    232       5.3731      0.00000
    233       5.5083      0.00000

 spin component 1
 k-point     2 :       0.3333    0.0000    0.0000
  band No.  band energies     occupation 
    228       1.6499      1.00000
    229       1.9457      1.00000
    230       2.0442      1.00000
    231       5.1982      0.00000
    232       5.5021      0.00000
    233       5.5805      0.00000
```

The highest filled level is 2.355 eV and the lowest empty one 5.198, on the crystal's own zero. The gap on this mesh is 2.843 eV.

### The (010) face

The slab has 56 atoms in 1 repeat of the crystal, and as cut is 11.1 Å thick. No thicker one was run in DFT.

This is VASP's electrostatic energy of an electron, averaged over planes, on the slab's own zero. Each pair is a height above the slab's middle in Å and the energy in eV.

```
−12.55 3.322; −12.05 3.322; −11.55 3.322; −11.05 3.322; −10.55 3.322; −10.05 3.321; −9.55 3.321; −9.05 3.321; −8.55 3.321; −8.05 3.319; −7.55 3.311; −7.05 3.272; −6.55 3.067; −6.05 2.066; −5.55 −1.063; −5.05 −3.906; −4.55 −5.471; −4.05 −6.845; −3.55 −4.643; −3.05 −1.742; −2.55 −3.166; −2.05 −5.170; −1.55 −1.637; −1.05 −2.669; −0.55 −5.227; −0.05 −4.636; 0.45 −4.476; 0.95 −5.621; 1.45 −4.961; 1.95 −4.741; 2.45 −9.236; 2.95 −6.364; 3.45 −3.093; 3.95 −6.397; 4.45 −4.141; 4.95 −1.438; 5.45 −0.794; 5.95 1.554; 6.45 3.344; 6.95 3.570; 7.45 3.603; 7.95 3.609; 8.45 3.610; 8.95 3.611; 9.45 3.612; 9.95 3.612; 10.45 3.613; 10.95 3.613; 11.45 3.614; 11.95 3.614; 12.45 3.614
```

The vacuum level, read 1.5 Å from the cell's edge, is 3.322 eV below the slab and 3.614 above it. It changes by 0.001 eV over the next 0.7 Å inward.

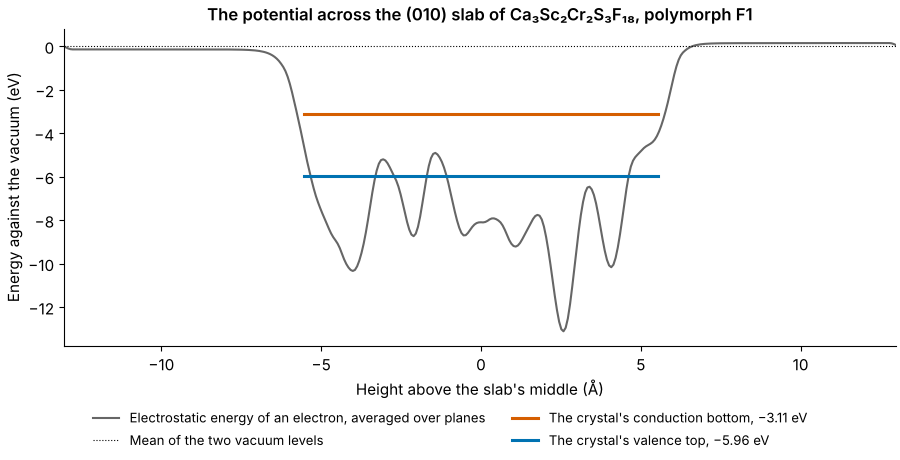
The potential across the (010) slab in r²SCAN+rVV10+U, with the crystal's band edges placed on it. The step at the cell's edge is the dipole correction.

VASP printed the potential at each atom's core, and the levels at the k-points of the slab's highest filled one and its lowest empty one:

```
 average (electrostatic) potential at core
       1-122.3385       2-123.3181       3-123.9211       4-123.9853       5-124.2901
       6-123.8008       7-124.8062       8-123.8762       9-124.4791      10-124.2721
      11-123.6059      12-123.9001      13-124.0295      14-124.6891      15-124.9145
      16-123.8509      17-124.0207      18-123.9571      19-124.1147      20-124.7095
      21-124.0031      22-124.1878      23-124.1703      24-124.1528      25-123.9554
      26-125.2241      27-124.4662      28-124.7269      29-124.1816      30-124.2351
      31-123.6667      32-124.4050      33-123.9188      34-123.7014      35-123.4429
      36-123.6556      37-147.1551      38-147.1222      39-147.6495      40-147.1490
      41-147.2145      42-147.2672      43-105.9764      44-104.4678      45-104.2543
      46-104.6609      47-104.8897      48-105.0212      49-109.9189      50-109.8947
      51-109.8619      52-109.7289      53-105.5522      54-106.4637      55-106.4670
      56-106.0553

 spin component 1
 k-point     3 :       0.0000    0.5000    0.0000
  band No.  band energies     occupation 
    228      -3.0090      1.00000
    229      -2.5485      1.00000
    230      -2.4048      1.00000
    231       0.3657      0.00000
    232       0.5220      0.00000
    233       0.6787      0.00000

 spin component 1
 k-point     2 :       0.3333    0.0000    0.0000
  band No.  band energies     occupation 
    228      -3.1292      1.00000
    229      -2.9645      1.00000
    230      -2.4968      1.00000
    231       0.3064      0.00000
    232       0.5600      0.00000
    233       0.7428      0.00000
```

The potential at each atom's core, in eV, is compared with that at the same site of the crystal. The atoms marked as inner give the shift between the two zeros, and the others show how far the face's influence reaches.

| Atom | Height (Å) | In the slab | In the crystal | Shift | Inner |
| --- | --- | --- | --- | --- | --- |
| S 37 | −5.47 | −147.155 | −142.315 | −4.840 |  |
| S 39 | −5.04 | −147.649 | −142.397 | −5.253 |  |
| S 38 | −4.72 | −147.122 | −142.257 | −4.866 |  |
| S 41 | −4.42 | −147.214 | −142.409 | −4.806 |  |
| F 1 | −4.24 | −122.338 | −118.860 | −3.479 |  |
| F 2 | −3.94 | −123.318 | −119.568 | −3.750 |  |
| Ca 43 | −3.86 | −105.976 | −99.986 | −5.991 |  |
| S 40 | −3.82 | −147.149 | −142.310 | −4.839 |  |
| S 42 | −3.51 | −147.267 | −142.280 | −4.987 |  |
| F 3 | −2.83 | −123.921 | −119.135 | −4.786 |  |
| F 4 | −2.63 | −123.985 | −119.317 | −4.668 |  |
| Cr 53 | −2.47 | −105.552 | −101.174 | −4.378 |  |
| F 5 | −2.16 | −124.290 | −119.328 | −4.962 | yes |
| F 6 | −2.08 | −123.801 | −119.227 | −4.574 | yes |
| F 7 | −2.04 | −124.806 | −119.394 | −5.412 | yes |
| F 8 | −2.02 | −123.876 | −119.287 | −4.589 | yes |
| Sc 49 | −1.95 | −109.919 | −105.029 | −4.890 | yes |
| F 9 | −1.32 | −124.479 | −119.724 | −4.755 | yes |
| Sc 50 | −0.89 | −109.895 | −105.167 | −4.728 | yes |
| F 10 | −0.81 | −124.272 | −119.607 | −4.665 | yes |
| F 11 | −0.63 | −123.606 | −119.110 | −4.496 | yes |
| F 12 | −0.52 | −123.900 | −119.060 | −4.840 | yes |
| Ca 44 | −0.35 | −104.468 | −99.508 | −4.960 | yes |
| F 13 | −0.20 | −124.029 | −119.158 | −4.871 | yes |
| F 14 | 0.16 | −124.689 | −119.868 | −4.821 | yes |
| Cr 54 | 0.20 | −106.464 | −101.678 | −4.786 | yes |
| F 15 | 0.24 | −124.915 | −120.002 | −4.912 | yes |
| F 16 | 0.49 | −123.851 | −119.003 | −4.848 | yes |
| F 17 | 0.79 | −124.021 | −119.250 | −4.770 | yes |
| F 18 | 0.90 | −123.957 | −118.929 | −5.028 | yes |
| Ca 45 | 1.00 | −104.254 | −99.320 | −4.934 | yes |
| F 19 | 1.11 | −124.115 | −119.175 | −4.940 | yes |
| F 20 | 1.23 | −124.710 | −119.745 | −4.964 | yes |
| Cr 55 | 1.49 | −106.467 | −101.563 | −4.904 | yes |
| F 21 | 1.56 | −124.003 | −119.038 | −4.965 | yes |
| F 22 | 1.78 | −124.188 | −119.538 | −4.650 | yes |
| F 23 | 2.31 | −124.170 | −119.536 | −4.634 |  |
| F 24 | 2.46 | −124.153 | −119.258 | −4.895 |  |
| Cr 56 | 2.47 | −106.055 | −101.006 | −5.049 |  |
| F 25 | 2.50 | −123.955 | −119.124 | −4.831 |  |
| Ca 46 | 2.51 | −104.661 | −99.943 | −4.718 |  |
| Sc 51 | 2.58 | −109.862 | −105.126 | −4.736 |  |
| F 26 | 2.78 | −125.224 | −120.212 | −5.012 |  |
| F 27 | 2.79 | −124.466 | −119.307 | −5.159 |  |
| F 28 | 2.94 | −124.727 | −119.681 | −5.046 |  |
| F 29 | 3.42 | −124.182 | −119.460 | −4.721 |  |
| F 30 | 3.72 | −124.235 | −119.177 | −5.058 |  |
| Ca 47 | 3.99 | −104.890 | −99.711 | −5.179 |  |
| F 31 | 4.08 | −123.667 | −118.723 | −4.944 |  |
| F 33 | 4.12 | −123.919 | −119.378 | −4.541 |  |
| F 32 | 4.15 | −124.405 | −119.628 | −4.777 |  |
| Ca 48 | 4.20 | −105.021 | −99.520 | −5.501 |  |
| Sc 52 | 4.89 | −109.729 | −105.218 | −4.511 |  |
| F 34 | 5.18 | −123.701 | −119.180 | −4.522 |  |
| F 36 | 5.64 | −123.656 | −119.262 | −4.394 |  |
| F 35 | 5.68 | −123.443 | −119.415 | −4.028 |  |

The 24 inner atoms' mean shift is −4.844 eV, with a scatter of 0.182 about a slope that, if it went on, would drop 0.07 eV from the middle to a side.

So the crystal's valence top lies at 2.355 + (−4.844) = −2.489 eV on the slab's zero. The ionisation energy is 3.468 − (−2.489) = 5.957 eV, as the mean of 5.81 below and 6.10 above. The electron affinity is that less the gap, 5.957 − 2.843 = 3.114 eV.

To test the mesh, the slab's starting geometry is run on 3×2×1 and on 4×3×1. The cores' potentials and the planar averages, on each in turn:

```
 average (electrostatic) potential at core
       1-122.2672       2-123.2089       3-123.8684       4-123.9840       5-124.3003
       6-123.7831       7-124.7850       8-123.9107       9-124.4829      10-124.2603
      11-123.6533      12-123.9405      13-124.0656      14-124.6923      15-124.9268
      16-123.8516      17-124.0504      18-123.9696      19-124.1318      20-124.6913
      21-124.0241      22-124.1356      23-124.1733      24-124.2165      25-124.0110
      26-125.2270      27-124.5445      28-124.5577      29-124.2311      30-124.3160
      31-123.7567      32-124.5258      33-124.0355      34-123.8177      35-123.4057
      36-123.6678      37-147.1017      38-147.0761      39-147.6057      40-147.1569
      41-147.1906      42-147.2664      43-106.0186      44-104.5079      45-104.3315
      46-104.7898      47-105.0911      48-105.1403      49-109.9622      50-109.9070
      51-109.9743      52-109.8649      53-105.6198      54-106.4528      55-106.4984
      56-106.1590

−11.55 3.372; −10.05 3.374; −8.55 3.375; −7.05 3.325; −5.55 −1.552; −4.05 −7.380; −2.55 −2.829; −1.05 −2.680; 0.45 −4.493; 1.95 −4.578; 3.45 −2.958; 4.95 −1.553; 6.45 3.188; 7.95 3.612; 9.45 3.609; 10.95 3.605

 average (electrostatic) potential at core
       1-122.2407       2-123.1775       3-123.8485       4-123.9651       5-124.2757
       6-123.7657       7-124.7600       8-123.8946       9-124.4536      10-124.2352
      11-123.6419      12-123.9338      13-124.0498      14-124.6651      15-124.8998
      16-123.8366      17-124.0353      18-123.9472      19-124.1215      20-124.6710
      21-124.0102      22-124.1056      23-124.1506      24-124.1991      25-123.9926
      26-125.2096      27-124.5343      28-124.5430      29-124.2126      30-124.3064
      31-123.7403      32-124.5191      33-124.0212      34-123.8155      35-123.4099
      36-123.6677      37-147.0669      38-147.0409      39-147.5699      40-147.1243
      41-147.1538      42-147.2340      43-105.9871      44-104.4913      45-104.3191
      46-104.7754      47-105.0842      48-105.1358      49-109.9377      50-109.8910
      51-109.9634      52-109.8655      53-105.5971      54-106.4268      55-106.4770
      56-106.1433

−11.55 3.380; −10.05 3.382; −8.55 3.388; −7.05 3.347; −5.55 −1.528; −4.05 −7.360; −2.55 −2.813; −1.05 −2.666; 0.45 −4.478; 1.95 −4.563; 3.45 −2.943; 4.95 −1.547; 6.45 3.173; 7.95 3.574; 9.45 3.563; 10.95 3.561
```

The vacuum level less the inner cores' mean is 3.488 − (−119.888) = 123.376 eV on the first, and 3.470 − (−119.869) = 123.339 on the second.

At each point of the relaxation the driver returned the mean vacuum level and the held cores' mean potential, in eV.

| Point | Vacuum | Cores | Difference |
| --- | --- | --- | --- |
| 1 | 3.488 | −119.888 | 123.376 |
| 2 | 3.468 | −119.874 | 123.342 |

For both energies the error in eV is 0.182 for the inner cores' scatter, 0.075 for the field inside, 0.034 for the last step of the relaxation and 0.037 for the mesh, which combine as √(0.182² + 0.075² + 0.034² + 0.037²) = 0.203. The slab's highest filled level lies 0.08 eV above the crystal's valence top. Within the atoms' spheres it is 93% S p, 3% F p and 3% S s, with 98% on the 36% of the atoms that lie within 2.5 Å of the outermost. The slab's lowest empty level lies 0.05 eV below the crystal's conduction bottom. Within the atoms' spheres it is 85% Cr d, 9% F p and 2% F s, with 2% on the 36% of the atoms that lie within 2.5 Å of the outermost.

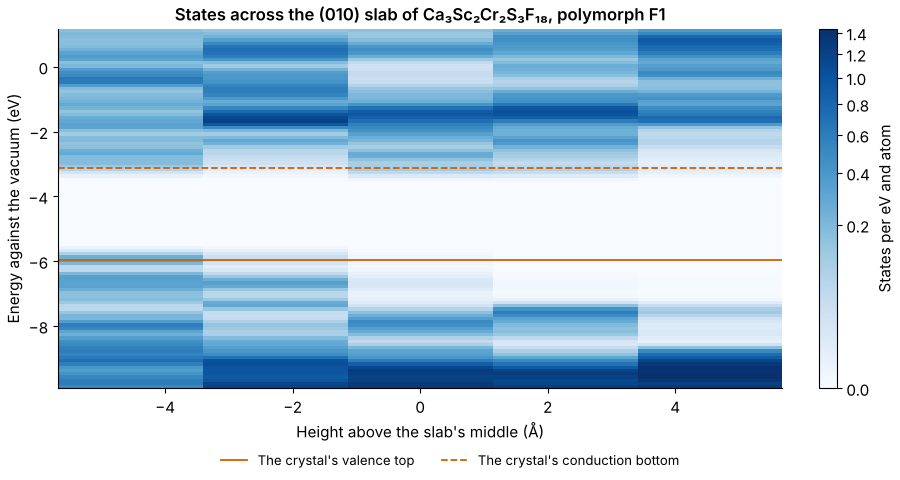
The density of states in slices across the (010) slab in r²SCAN+rVV10+U, counting only what lies within the atoms' spheres, with each atom shared between its two nearest slices. It comes from a 3×2×1 mesh with each level broadened by a Gaussian of 0.1 eV, so edges are blurred and a wide band can show false dips. The colour scale is stretched at its low end, so that faint states show.

These are the states per eV and atom near the edges, by slices of height in Å. Energies are in eV from the crystal's valence top.

| Energy | −5.7 to −3.4 | −3.4 to −1.1 | −1.1 to 1.1 | 1.1 to 3.4 | 3.4 to 5.7 |
| --- | --- | --- | --- | --- | --- |
| −2.32 | 0.247 | 0.096 | 0.182 | 0.132 | 0.013 |
| −2.12 | 0.523 | 0.130 | 0.350 | 0.161 | 0.009 |
| −1.92 | 0.362 | 0.094 | 0.498 | 0.273 | 0.014 |
| −1.72 | 0.213 | 0.040 | 0.251 | 0.482 | 0.074 |
| −1.52 | 0.056 | 0.139 | 0.074 | 0.431 | 0.102 |
| −1.32 | 0.129 | 0.266 | 0.009 | 0.027 | 0.007 |
| −1.12 | 0.160 | 0.064 | 0.002 | 0.000 | 0.000 |
| −0.92 | 0.253 | 0.138 | 0.006 | 0.000 | 0.000 |
| −0.72 | 0.328 | 0.345 | 0.016 | 0.000 | 0.000 |
| −0.52 | 0.332 | 0.133 | 0.006 | 0.000 | 0.000 |
| −0.32 | 0.058 | 0.012 | 0.000 | 0.000 | 0.000 |
| −0.12 | 0.202 | 0.020 | 0.001 | 0.000 | 0.000 |
| 0.08 | 0.249 | 0.035 | 0.001 | 0.000 | 0.000 |
| 0.28 | 0.015 | 0.003 | 0.000 | 0.000 | 0.000 |
| 0.48 | 0.000 | 0.000 | 0.000 | 0.000 | 0.000 |
| 0.68 | 0.000 | 0.000 | 0.000 | 0.000 | 0.000 |
| 0.88 | 0.000 | 0.000 | 0.000 | 0.000 | 0.000 |
| 1.48 | 0.000 | 0.000 | 0.000 | 0.000 | 0.000 |
| 1.68 | 0.000 | 0.000 | 0.000 | 0.000 | 0.000 |
| 1.88 | 0.000 | 0.000 | 0.000 | 0.000 | 0.000 |
| 2.08 | 0.000 | 0.000 | 0.000 | 0.000 | 0.000 |
| 2.28 | 0.000 | 0.000 | 0.000 | 0.000 | 0.000 |
| 2.48 | 0.000 | 0.000 | 0.001 | 0.001 | 0.000 |
| 2.68 | 0.021 | 0.002 | 0.056 | 0.042 | 0.004 |
| 2.88 | 0.130 | 0.014 | 0.102 | 0.066 | 0.006 |
| 3.08 | 0.185 | 0.035 | 0.156 | 0.072 | 0.006 |
| 3.28 | 0.274 | 0.065 | 0.270 | 0.124 | 0.010 |
| 3.48 | 0.164 | 0.115 | 0.100 | 0.240 | 0.040 |
| 3.68 | 0.193 | 0.293 | 0.220 | 0.421 | 0.076 |
| 3.88 | 0.112 | 0.115 | 0.333 | 0.241 | 0.053 |
| 4.08 | 0.308 | 0.494 | 0.497 | 0.273 | 0.153 |
| 4.28 | 0.293 | 1.219 | 0.714 | 0.598 | 0.712 |
| 4.48 | 0.187 | 0.972 | 0.951 | 0.998 | 0.630 |
| 4.68 | 0.230 | 0.522 | 0.691 | 0.946 | 0.467 |
| 4.88 | 0.234 | 0.267 | 0.246 | 0.445 | 0.335 |
| 5.08 | 0.182 | 0.547 | 0.202 | 0.394 | 0.383 |
| 5.28 | 0.189 | 0.612 | 0.137 | 0.148 | 0.167 |

### The (001) face

The slab has 56 atoms in 1 repeat of the crystal, and as cut is 12.8 Å thick. No thicker one was run in DFT.

This is VASP's electrostatic energy of an electron, averaged over planes, on the slab's own zero. Each pair is a height above the slab's middle in Å and the energy in eV.

```
−13.43 3.637; −12.93 3.637; −12.43 3.638; −11.93 3.639; −11.43 3.640; −10.93 3.641; −10.43 3.642; −9.93 3.643; −9.43 3.643; −8.93 3.642; −8.43 3.638; −7.93 3.627; −7.43 3.575; −6.93 3.245; −6.43 0.895; −5.93 −0.230; −5.43 1.680; −4.93 −0.904; −4.43 −4.177; −3.93 −4.115; −3.43 −0.481; −2.93 −3.935; −2.43 −5.049; −1.93 −2.850; −1.43 −4.011; −0.93 −4.698; −0.43 −5.140; 0.07 −5.693; 0.57 −6.492; 1.07 −6.555; 1.57 −6.135; 2.07 −3.692; 2.57 −4.043; 3.07 −7.049; 3.57 −7.056; 4.07 −3.843; 4.57 −1.234; 5.07 0.086; 5.57 0.357; 6.07 −3.504; 6.57 −3.500; 7.07 0.985; 7.57 2.512; 8.07 2.828; 8.57 2.887; 9.07 2.898; 9.57 2.899; 10.07 2.898; 10.57 2.897; 11.07 2.896; 11.57 2.895; 12.07 2.894; 12.57 2.893; 13.07 2.892; 13.57 2.892
```

The vacuum level, read 1.5 Å from the cell's edge, is 3.638 eV below the slab and 2.893 above it. It changes by 0.001 eV over the next 0.7 Å inward.

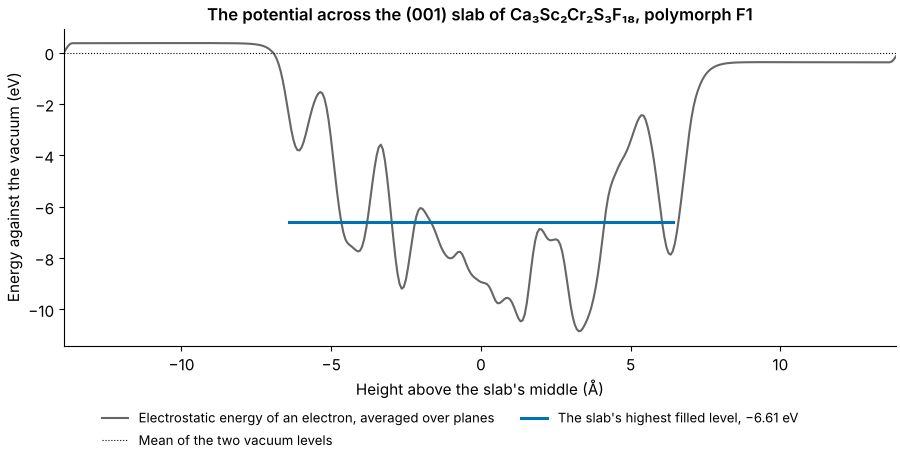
The potential across the (001) slab in r²SCAN+rVV10+U, with the slab's own highest filled level. The step at the cell's edge is the dipole correction.

VASP printed the potential at each atom's core, and the levels at the k-points of the slab's highest filled one and its lowest empty one:

```
 average (electrostatic) potential at core
       1-122.8103       2-123.1958       3-123.5898       4-123.8309       5-123.3339
       6-123.7970       7-123.5854       8-123.6813       9-123.0524      10-123.2232
      11-123.5065      12-123.3294      13-123.5297      14-124.1175      15-123.6871
      16-123.9412      17-123.9109      18-124.0077      19-124.0659      20-124.4374
      21-123.9471      22-124.2769      23-123.8537      24-124.2695      25-125.5923
      26-124.1979      27-124.4515      28-125.2415      29-124.5203      30-123.9101
      31-125.1548      32-125.2018      33-125.2413      34-123.3622      35-124.3241
      36-123.7543      37-148.1765      38-147.9868      39-148.2049      40-148.1103
      41-147.9557      42-148.0885      43-105.0304      44-103.7150      45-104.1518
      46-104.1609      47-104.8457      48-104.9730      49-109.4864      50-110.0964
      51-109.9746      52-109.8360      53-105.4389      54-105.7372      55-106.4999
      56-107.1973

 spin component 1
 k-point     3 :       0.0000    0.5000    0.0000
  band No.  band energies     occupation 
    228      -3.3970      1.00000
    229      -3.3874      1.00000
    230      -3.3419      1.00000
    231      -1.0586      0.00000
    232      -0.3243      0.00000
    233       0.0526      0.00000
```

The potential at each atom's core, in eV, is compared with that at the same site of the crystal. The atoms marked as inner give the shift between the two zeros, and the others show how far the face's influence reaches.

| Atom | Height (Å) | In the slab | In the crystal | Shift | Inner |
| --- | --- | --- | --- | --- | --- |
| F 1 | −6.30 | −122.810 | −119.607 | −3.203 |  |
| F 2 | −6.08 | −123.196 | −119.460 | −3.735 |  |
| Ca 43 | −5.92 | −105.030 | −99.943 | −5.088 |  |
| F 5 | −4.77 | −123.334 | −119.258 | −4.076 |  |
| F 4 | −4.71 | −123.831 | −119.250 | −4.581 |  |
| F 3 | −4.51 | −123.590 | −119.003 | −4.587 |  |
| Sc 49 | −4.36 | −109.486 | −105.167 | −4.320 |  |
| Cr 53 | −4.28 | −105.439 | −101.006 | −4.433 |  |
| F 6 | −4.17 | −123.797 | −119.287 | −4.510 |  |
| F 7 | −3.90 | −123.585 | −119.124 | −4.461 |  |
| F 9 | −3.82 | −123.052 | −118.723 | −4.329 |  |
| F 8 | −3.81 | −123.681 | −119.227 | −4.454 |  |
| F 10 | −2.82 | −123.223 | −118.860 | −4.364 |  |
| Cr 54 | −2.77 | −105.737 | −101.174 | −4.563 |  |
| F 11 | −2.71 | −123.507 | −119.110 | −4.397 |  |
| Ca 44 | −2.70 | −103.715 | −99.320 | −4.395 |  |
| F 12 | −2.53 | −123.329 | −119.060 | −4.269 |  |
| F 13 | −2.46 | −123.530 | −119.038 | −4.492 | yes |
| Ca 45 | −1.86 | −104.152 | −99.520 | −4.631 | yes |
| F 14 | −1.79 | −124.118 | −119.307 | −4.811 | yes |
| F 15 | −1.59 | −123.687 | −119.135 | −4.552 | yes |
| F 16 | −1.22 | −123.941 | −119.177 | −4.764 | yes |
| F 17 | −1.16 | −123.911 | −119.317 | −4.594 | yes |
| F 18 | −1.04 | −124.008 | −119.175 | −4.833 | yes |
| Ca 46 | −0.92 | −104.161 | −99.508 | −4.653 | yes |
| F 19 | −0.58 | −124.066 | −119.158 | −4.908 | yes |
| Sc 50 | −0.31 | −110.096 | −105.126 | −4.971 | yes |
| F 20 | −0.23 | −124.437 | −119.628 | −4.810 | yes |
| F 21 | −0.19 | −123.947 | −119.262 | −4.685 | yes |
| F 22 | 0.22 | −124.277 | −119.394 | −4.882 | yes |
| Ca 47 | 0.48 | −104.846 | −99.986 | −4.860 | yes |
| Sc 51 | 0.55 | −109.975 | −105.029 | −4.945 | yes |
| F 23 | 0.69 | −123.854 | −118.929 | −4.925 | yes |
| F 24 | 0.78 | −124.269 | −119.328 | −4.942 | yes |
| F 25 | 1.24 | −125.592 | −119.745 | −5.847 | yes |
| F 26 | 1.31 | −124.198 | −119.415 | −4.783 | yes |
| Sc 52 | 1.37 | −109.836 | −105.218 | −4.618 | yes |
| F 27 | 1.42 | −124.451 | −119.568 | −4.883 | yes |
| F 28 | 1.46 | −125.242 | −120.212 | −5.029 | yes |
| F 29 | 1.56 | −124.520 | −119.681 | −4.839 | yes |
| F 30 | 2.24 | −123.910 | −119.180 | −4.730 | yes |
| Cr 55 | 2.25 | −106.500 | −101.563 | −4.937 | yes |
| F 31 | 2.25 | −125.155 | −119.724 | −5.430 | yes |
| Cr 56 | 2.96 | −107.197 | −101.678 | −5.519 |  |
| F 32 | 2.96 | −125.202 | −119.868 | −5.334 |  |
| F 33 | 3.16 | −125.241 | −120.002 | −5.239 |  |
| Ca 48 | 3.19 | −104.973 | −99.711 | −5.262 |  |
| F 34 | 3.26 | −123.362 | −119.378 | −3.984 |  |
| S 37 | 3.59 | −148.177 | −142.397 | −5.780 |  |
| F 35 | 3.76 | −124.324 | −119.538 | −4.786 |  |
| F 36 | 3.78 | −123.754 | −119.536 | −4.218 |  |
| S 38 | 4.07 | −147.987 | −142.280 | −5.706 |  |
| S 39 | 4.79 | −148.205 | −142.409 | −5.796 |  |
| S 40 | 6.08 | −148.110 | −142.310 | −5.801 |  |
| S 41 | 6.37 | −147.956 | −142.315 | −5.641 |  |
| S 42 | 6.51 | −148.089 | −142.257 | −5.832 |  |

The 26 inner atoms' mean shift is −4.860 eV, with a scatter of 0.231 about a slope that, if it went on, would drop 0.65 eV from the middle to a side.

No band edges are taken from this face, since its two sides differ, and its middle holds a field of about 0.1 V/Å, in a slab 13 Å thick. Its own highest filled level lies 6.98 and 6.23 eV under the vacuum below and above.

### The (011) face

The slab has 56 atoms in 1 repeat of the crystal, and as cut is 10.3 Å thick. No thicker one was run in DFT.

This is VASP's electrostatic energy of an electron, averaged over planes, on the slab's own zero. Each pair is a height above the slab's middle in Å and the energy in eV.

```
−12.18 3.832; −11.68 3.832; −11.18 3.832; −10.68 3.831; −10.18 3.831; −9.68 3.831; −9.18 3.830; −8.68 3.830; −8.18 3.830; −7.68 3.829; −7.18 3.824; −6.68 3.785; −6.18 3.439; −5.68 2.609; −5.18 2.940; −4.68 1.591; −4.18 −0.753; −3.68 −2.561; −3.18 −2.884; −2.68 −4.178; −2.18 −4.090; −1.68 −2.905; −1.18 −2.856; −0.68 −5.631; −0.18 −6.722; 0.32 −8.711; 0.82 −9.091; 1.32 −5.637; 1.82 −5.797; 2.32 −8.820; 2.82 −8.154; 3.32 −4.201; 3.82 −2.193; 4.32 −5.157; 4.82 −4.035; 5.32 −2.722; 5.82 0.923; 6.32 2.478; 6.82 2.804; 7.32 2.869; 7.82 2.883; 8.32 2.887; 8.82 2.889; 9.32 2.890; 9.82 2.891; 10.32 2.892; 10.82 2.893; 11.32 2.893; 11.82 2.894; 12.32 2.894
```

The vacuum level, read 1.5 Å from the cell's edge, is 3.832 eV below the slab and 2.893 above it. It changes by 0.001 eV over the next 0.7 Å inward.

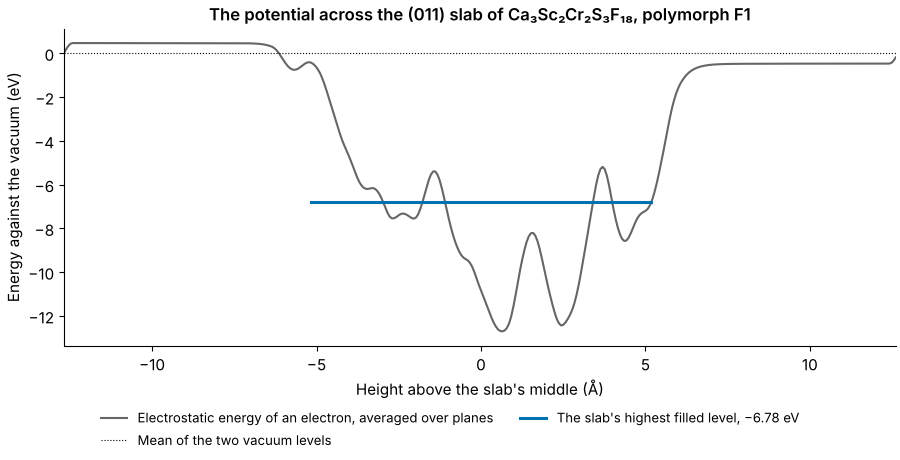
The potential across the (011) slab in r²SCAN+rVV10+U, with the slab's own highest filled level. The step at the cell's edge is the dipole correction.

VASP printed the potential at each atom's core, and the levels at the k-points of the slab's highest filled one and its lowest empty one:

```
 average (electrostatic) potential at core
       1-123.0990       2-123.6454       3-124.2761       4-125.4410       5-124.3025
       6-125.9160       7-125.9888       8-125.7638       9-124.4702      10-123.8709
      11-125.2464      12-125.3093      13-125.4552      14-125.4113      15-126.2121
      16-124.9567      17-125.2480      18-124.9305      19-125.6783      20-125.5346
      21-125.3253      22-125.0458      23-124.8920      24-125.1902      25-126.0639
      26-125.8234      27-125.3050      28-125.4758      29-125.6172      30-125.5086
      31-125.5340      32-125.5244      33-125.4265      34-125.3294      35-123.7029
      36-124.0783      37-148.2436      38-148.1753      39-148.1100      40-148.2189
      41-147.9953      42-148.2122      43-105.3128      44-105.5376      45-106.0475
      46-106.2537      47-106.3224      48-106.4014      49-109.8184      50-111.5622
      51-110.7136      52-110.4444      53-108.0417      54-107.0216      55-107.3568
      56-106.9432

 spin component 1
 k-point     1 :       0.0000    0.0000    0.0000
  band No.  band energies     occupation 
    227      -3.9198      1.00000
    228      -3.5631      1.00000
    229      -3.4208      1.00000
    230      -1.7822      0.00000
    231      -0.6192      0.00000
    232      -0.4978      0.00000

 spin component 1
 k-point     3 :       0.0000    0.5000    0.0000
  band No.  band energies     occupation 
    227      -3.9199      1.00000
    228      -3.5632      1.00000
    229      -3.4209      1.00000
    230      -1.7823      0.00000
    231      -0.6193      0.00000
    232      -0.4988      0.00000
```

The potential at each atom's core, in eV, is compared with that at the same site of the crystal. The atoms marked as inner give the shift between the two zeros, and the others show how far the face's influence reaches.

| Atom | Height (Å) | In the slab | In the crystal | Shift | Inner |
| --- | --- | --- | --- | --- | --- |
| F 1 | −5.73 | −123.099 | −119.175 | −3.924 |  |
| F 2 | −4.39 | −123.645 | −119.307 | −4.339 |  |
| Sc 49 | −3.96 | −109.818 | −105.126 | −4.693 |  |
| F 3 | −3.88 | −124.276 | −118.929 | −5.347 |  |
| F 4 | −3.51 | −125.441 | −119.745 | −5.696 |  |
| F 5 | −3.47 | −124.302 | −119.177 | −5.125 |  |
| Ca 43 | −3.03 | −105.313 | −99.520 | −5.792 |  |
| F 6 | −2.74 | −125.916 | −119.868 | −6.048 |  |
| F 7 | −2.68 | −125.989 | −120.002 | −5.987 |  |
| Cr 53 | −2.61 | −108.042 | −101.678 | −6.364 |  |
| Cr 54 | −2.24 | −107.022 | −101.563 | −5.459 |  |
| F 8 | −2.08 | −125.764 | −119.607 | −6.157 |  |
| F 9 | −2.03 | −124.470 | −118.860 | −5.611 |  |
| F 10 | −1.93 | −123.871 | −119.628 | −4.243 | yes |
| F 11 | −1.80 | −125.246 | −120.212 | −5.034 | yes |
| F 12 | −1.58 | −125.309 | −119.681 | −5.628 | yes |
| F 13 | −1.26 | −125.455 | −119.287 | −6.168 | yes |
| F 14 | −0.99 | −125.411 | −119.227 | −6.184 | yes |
| F 15 | −0.84 | −126.212 | −119.538 | −6.674 | yes |
| F 16 | −0.79 | −124.957 | −119.262 | −5.695 | yes |
| Sc 50 | −0.50 | −111.562 | −105.167 | −6.396 | yes |
| Cr 55 | −0.48 | −107.357 | −101.174 | −6.183 | yes |
| F 17 | −0.35 | −125.248 | −119.536 | −5.712 | yes |
| Sc 51 | −0.08 | −110.714 | −105.218 | −5.496 | yes |
| F 18 | 0.15 | −124.930 | −119.415 | −5.516 | yes |
| F 19 | 0.19 | −125.678 | −119.135 | −6.543 | yes |
| F 20 | 0.27 | −125.535 | −119.003 | −6.532 | yes |
| Ca 44 | 0.42 | −105.538 | −99.711 | −5.827 | yes |
| F 21 | 0.59 | −125.325 | −119.250 | −6.075 | yes |
| F 22 | 0.60 | −125.046 | −119.317 | −5.729 | yes |
| F 23 | 0.79 | −124.892 | −119.180 | −5.712 | yes |
| Ca 45 | 0.83 | −106.047 | −99.986 | −6.062 | yes |
| F 24 | 0.90 | −125.190 | −119.378 | −5.812 | yes |
| Ca 46 | 0.99 | −106.254 | −99.943 | −6.311 | yes |
| F 25 | 1.03 | −126.064 | −119.110 | −6.954 | yes |
| F 26 | 1.25 | −125.823 | −119.060 | −6.763 | yes |
| F 27 | 1.60 | −125.305 | −119.568 | −5.737 | yes |
| F 28 | 1.78 | −125.476 | −119.460 | −6.015 | yes |
| F 29 | 2.05 | −125.617 | −119.258 | −6.359 |  |
| F 30 | 2.16 | −125.509 | −119.394 | −6.114 |  |
| Ca 47 | 2.34 | −106.322 | −99.320 | −7.003 |  |
| Ca 48 | 2.42 | −106.401 | −99.508 | −6.894 |  |
| Cr 56 | 2.47 | −106.943 | −101.006 | −5.937 |  |
| F 31 | 2.59 | −125.534 | −119.328 | −6.206 |  |
| Sc 52 | 2.62 | −110.444 | −105.029 | −5.415 |  |
| F 32 | 2.73 | −125.524 | −119.124 | −6.400 |  |
| F 33 | 3.09 | −125.427 | −119.038 | −6.389 |  |
| F 34 | 3.15 | −125.329 | −119.158 | −6.171 |  |
| S 37 | 3.22 | −148.244 | −142.397 | −5.847 |  |
| F 35 | 4.13 | −123.703 | −118.723 | −4.980 |  |
| S 38 | 4.23 | −148.175 | −142.280 | −5.895 |  |
| F 36 | 4.34 | −124.078 | −119.724 | −4.354 |  |
| S 39 | 4.37 | −148.110 | −142.315 | −5.795 |  |
| S 40 | 4.82 | −148.219 | −142.409 | −5.810 |  |
| S 41 | 5.16 | −147.995 | −142.257 | −5.739 |  |
| S 42 | 5.35 | −148.212 | −142.310 | −5.903 |  |

The 25 inner atoms' mean shift is −5.960 eV, with a scatter of 0.507 about a slope that, if it went on, would drop 1.25 eV from the middle to a side.

No band edges are taken from this face, since its two sides differ, and its middle holds a field of about 0.2 V/Å, in a slab 10 Å thick. Its own highest filled level lies 7.25 and 6.31 eV under the vacuum below and above.

### The hybrid's correction

A semilocal functional usually puts a crystal's filled levels too high and its gap too narrow. The effect of the hybrid HSE06 is found on a thin slab of 56 atoms cut on (010) and relaxed in PET-OMat, and on the crystal. Each is run in both functionals at one geometry, cutoff (500 eV) and mesh, so that those errors cancel. The slab gives the move of the valence top against the vacuum, and the crystal the change of the gap. The hybrid has no U.

The thin slab in r²SCAN+rVV10+U, with its cycles, its levels at the two edges and its planar average:

```
       N       E                     dE             d eps       ncg     rms          rms(c)
DAV:   1    -0.521491993192E+03   -0.52149E+03   -0.10420E+01  2055   0.289E+01    0.436E+00
DAV:   2    -0.521431145804E+03    0.60847E-01   -0.30254E+00  2040   0.108E+01    0.317E+00
DAV:   3    -0.521262407546E+03    0.16874E+00   -0.49384E-01  2130   0.698E+00    0.186E+00
DAV:   4    -0.521238523120E+03    0.23884E-01   -0.10016E-01  2160   0.195E+00    0.131E+00
DAV:   5    -0.521204492628E+03    0.34030E-01   -0.50975E-02  2250   0.217E+00    0.574E-01
DAV:   6    -0.521195810815E+03    0.86818E-02   -0.39006E-02  2205   0.125E+00    0.341E-01
DAV:   7    -0.521190329796E+03    0.54810E-02   -0.11937E-02  2025   0.685E-01    0.177E-01
DAV:   8    -0.521187855359E+03    0.24744E-02   -0.36854E-03  2175   0.377E-01    0.138E-01
DAV:   9    -0.521183897510E+03    0.39578E-02   -0.15519E-03  2145   0.490E-01    0.774E-02
DAV:  10    -0.521181188824E+03    0.27087E-02   -0.38329E-03  2070   0.555E-01    0.926E-02
DAV:  11    -0.521181218906E+03   -0.30082E-04   -0.46810E-03  2115   0.292E-01    0.665E-02
DAV:  12    -0.521180892597E+03    0.32631E-03   -0.52853E-04  2010   0.290E-01    0.484E-02
DAV:  13    -0.521180422065E+03    0.47053E-03   -0.14933E-03  2055   0.460E-01    0.289E-02
DAV:  14    -0.521180768962E+03   -0.34690E-03   -0.25159E-03  2085   0.202E-01    0.432E-02
DAV:  15    -0.521180836514E+03   -0.67552E-04   -0.35742E-04  1725   0.107E-01    0.383E-02
DAV:  16    -0.521180976966E+03   -0.14045E-03   -0.77545E-05  1320   0.580E-02    0.265E-02
DAV:  17    -0.521181082558E+03   -0.10559E-03   -0.14965E-04  1650   0.607E-02    0.139E-02
DAV:  18    -0.521181151543E+03   -0.68985E-04   -0.49306E-05  1200   0.505E-02    0.965E-03
DAV:  19    -0.521181225032E+03   -0.73488E-04   -0.36562E-05  1110   0.370E-02    0.706E-03
DAV:  20    -0.521181278062E+03   -0.53031E-04   -0.71552E-05  1305   0.426E-02    0.956E-03
DAV:  21    -0.521181314129E+03   -0.36067E-04   -0.24638E-05  1050   0.351E-02    0.866E-03
DAV:  22    -0.521181364497E+03   -0.50368E-04   -0.18817E-05  1020   0.345E-02    0.563E-03
DAV:  23    -0.521181369364E+03   -0.48675E-05   -0.11253E-05   975   0.328E-02
   1 F= -.52118137E+03 E0= -.52118137E+03  d E =-.295967E-45  mag=    12.0000

 spin component 1
 k-point     1 :       0.0000    0.0000    0.0000
  band No.  band energies     occupation 
    228      -3.0386      1.00000
    229      -2.5962      1.00000
    230      -2.2826      1.00000
    231       0.1660      0.00000
    232       0.5368      0.00000
    233       0.6604      0.00000

−12.55 3.313; −12.05 3.314; −11.55 3.314; −11.05 3.315; −10.55 3.315; −10.05 3.316; −9.55 3.316; −9.05 3.317; −8.55 3.316; −8.05 3.315; −7.55 3.307; −7.05 3.266; −6.55 3.055; −6.05 2.035; −5.55 −1.613; −5.05 −3.804; −4.55 −5.525; −4.05 −7.437; −3.55 −4.388; −3.05 −1.310; −2.55 −2.794; −2.05 −5.063; −1.55 −1.604; −1.05 −2.651; −0.55 −5.215; −0.05 −4.626; 0.45 −4.462; 0.95 −5.600; 1.45 −4.918; 1.95 −4.543; 2.45 −9.099; 2.95 −6.382; 3.45 −2.920; 3.95 −6.161; 4.45 −4.472; 4.95 −1.516; 5.45 −0.690; 5.95 0.820; 6.45 3.224; 6.95 3.589; 7.45 3.642; 7.95 3.648; 8.45 3.648; 8.95 3.647; 9.45 3.645; 9.95 3.643; 10.45 3.642; 10.95 3.641; 11.45 3.640; 11.95 3.639; 12.45 3.639
```

The crystal in r²SCAN+rVV10+U:

```
       N       E                     dE             d eps       ncg     rms          rms(c)
DAV:   1    -0.527338622571E+03   -0.52734E+03   -0.10744E+01  4125   0.205E+01    0.421E+00
DAV:   2    -0.527172808850E+03    0.16581E+00   -0.11468E+00  4530   0.826E+00    0.294E+00
DAV:   3    -0.527040245042E+03    0.13256E+00   -0.42878E-01  4440   0.608E+00    0.167E+00
DAV:   4    -0.527039501008E+03    0.74403E-03   -0.76302E-02  4350   0.202E+00    0.121E+00
DAV:   5    -0.527028900635E+03    0.10600E-01   -0.27909E-02  4200   0.112E+00    0.438E-01
DAV:   6    -0.527028018569E+03    0.88207E-03   -0.13419E-02  4410   0.716E-01    0.206E-01
DAV:   7    -0.527027040383E+03    0.97819E-03   -0.21683E-03  4425   0.315E-01    0.114E-01
DAV:   8    -0.527026382384E+03    0.65800E-03   -0.61684E-04  4365   0.134E-01    0.725E-02
DAV:   9    -0.527025695292E+03    0.68709E-03   -0.83787E-04  3975   0.168E-01    0.436E-02
DAV:  10    -0.527025648010E+03    0.47283E-04   -0.77844E-04  4020   0.117E-01    0.414E-02
DAV:  11    -0.527025612916E+03    0.35094E-04   -0.23373E-04  3810   0.833E-02    0.243E-02
DAV:  12    -0.527025545075E+03    0.67841E-04   -0.58198E-05  2325   0.500E-02    0.181E-02
DAV:  13    -0.527025508967E+03    0.36108E-04   -0.30208E-05  1980   0.458E-02    0.677E-03
DAV:  14    -0.527025493345E+03    0.15622E-04   -0.19886E-05  1980   0.431E-02
   1 F= -.52702549E+03 E0= -.52702549E+03  d E =-.743637E-14  mag=    12.0000

 spin component 1
 k-point     1 :       0.0000    0.0000    0.0000
  band No.  band energies     occupation 
    228       1.9471      1.00000
    229       2.2342      1.00000
    230       2.3597      1.00000
    231       5.3370      0.00000
    232       5.3798      0.00000
    233       5.5187      0.00000

 spin component 1
 k-point     2 :       0.5000    0.0000    0.0000
  band No.  band energies     occupation 
    228       1.4669      1.00000
    229       1.8239      1.00000
    230       1.9592      1.00000
    231       5.1558      0.00000
    232       5.5079      0.00000
    233       5.6875      0.00000
```

The thin slab in HSE06, with its cycles, its levels at the two edges and its planar average:

```
       N       E                     dE             d eps       ncg     rms          rms(c)
DAV:   1    -0.474837479972E+03   -0.47484E+03   -0.11849E+01  2250   0.298E+01    0.594E+00
DAV:   2    -0.474731310429E+03    0.10617E+00   -0.20582E+00  1980   0.796E+00    0.426E+00
DAV:   3    -0.474467558281E+03    0.26375E+00   -0.17222E+00  2220   0.107E+01    0.262E+00
DAV:   4    -0.474471144212E+03   -0.35859E-02   -0.21234E-01  2010   0.378E+00    0.209E+00
DAV:   5    -0.474494057251E+03   -0.22913E-01   -0.50615E-01  2220   0.606E+00    0.156E+00
DAV:   6    -0.474441143674E+03    0.52914E-01   -0.10180E-01  2130   0.334E+00    0.498E-01
DAV:   7    -0.474447056607E+03   -0.59129E-02   -0.62312E-02  2220   0.140E+00    0.370E-01
DAV:   8    -0.474447130608E+03   -0.74001E-04   -0.41972E-03  2280   0.373E-01    0.285E-01
DAV:   9    -0.474445928879E+03    0.12017E-02   -0.19780E-03  2220   0.378E-01    0.113E-01
DAV:  10    -0.474445948627E+03   -0.19748E-04   -0.14435E-03  2280   0.232E-01    0.368E-02
DAV:  11    -0.474446002270E+03   -0.53643E-04   -0.19331E-04  2220   0.693E-02    0.341E-02
DAV:  12    -0.474445985766E+03    0.16504E-04   -0.12021E-04  2160   0.778E-02    0.174E-02
DAV:  13    -0.474445989779E+03   -0.40132E-05   -0.20947E-05  1380   0.624E-02
   1 F= -.47444599E+03 E0= -.47444599E+03  d E =-.426197E-52  mag=    12.0000

 spin component 1
 k-point     1 :       0.0000    0.0000    0.0000
  band No.  band energies     occupation 
    228      -3.5577      1.00000
    229      -3.0797      1.00000
    230      -2.8018      1.00000
    231       0.6391      0.00000
    232       0.7720      0.00000
    233       0.9150      0.00000

−12.55 3.324; −12.05 3.324; −11.55 3.324; −11.05 3.324; −10.55 3.325; −10.05 3.325; −9.55 3.325; −9.05 3.325; −8.55 3.325; −8.05 3.324; −7.55 3.316; −7.05 3.274; −6.55 3.063; −6.05 2.048; −5.55 −1.593; −5.05 −3.778; −4.55 −5.498; −4.05 −7.417; −3.55 −4.380; −3.05 −1.319; −2.55 −2.819; −2.05 −5.100; −1.55 −1.647; −1.05 −2.699; −0.55 −5.252; −0.05 −4.647; 0.45 −4.473; 0.95 −5.605; 1.45 −4.934; 1.95 −4.572; 2.45 −9.139; 2.95 −6.421; 3.45 −2.956; 3.95 −6.198; 4.45 −4.514; 4.95 −1.552; 5.45 −0.711; 5.95 0.816; 6.45 3.230; 6.95 3.598; 7.45 3.654; 7.95 3.663; 8.45 3.665; 8.95 3.667; 9.45 3.667; 9.95 3.668; 10.45 3.668; 10.95 3.669; 11.45 3.669; 11.95 3.669; 12.45 3.669
```

The crystal in HSE06:

```
       N       E                     dE             d eps       ncg     rms          rms(c)
DAV:   1    -0.478260756963E+03   -0.47826E+03   -0.10282E+01  4440   0.293E+01    0.598E+00
DAV:   2    -0.478109222936E+03    0.15153E+00   -0.17859E+00  4050   0.789E+00    0.424E+00
DAV:   3    -0.477871135929E+03    0.23809E+00   -0.17995E+00  4440   0.110E+01    0.272E+00
DAV:   4    -0.477857866805E+03    0.13269E-01   -0.22945E-01  4290   0.435E+00    0.212E+00
DAV:   5    -0.477887126044E+03   -0.29259E-01   -0.52860E-01  4320   0.592E+00    0.163E+00
DAV:   6    -0.477831037883E+03    0.56088E-01   -0.98509E-02  4320   0.333E+00    0.501E-01
DAV:   7    -0.477837349555E+03   -0.63117E-02   -0.62870E-02  4440   0.142E+00    0.371E-01
DAV:   8    -0.477837393496E+03   -0.43942E-04   -0.32573E-03  4500   0.356E-01    0.286E-01
DAV:   9    -0.477836123260E+03    0.12702E-02   -0.28751E-03  4320   0.455E-01    0.678E-02
DAV:  10    -0.477836327050E+03   -0.20379E-03   -0.12369E-03  4710   0.184E-01    0.496E-02
DAV:  11    -0.477836338699E+03   -0.11649E-04   -0.45309E-05  3690   0.475E-02    0.412E-02
DAV:  12    -0.477836346428E+03   -0.77293E-05   -0.52337E-04  4440   0.173E-01    0.489E-02
DAV:  13    -0.477836311046E+03    0.35383E-04   -0.65431E-05  4080   0.800E-02    0.226E-02
DAV:  14    -0.477836310990E+03    0.55882E-07   -0.10778E-04  4380   0.632E-02    0.144E-02
DAV:  15    -0.477836306543E+03    0.44464E-05   -0.73308E-06  2250   0.384E-02
   1 F= -.47783631E+03 E0= -.47783631E+03  d E =-.825778E-22  mag=    12.0000

 spin component 1
 k-point     1 :       0.0000    0.0000    0.0000
  band No.  band energies     occupation 
    228       1.5440      1.00000
    229       1.8056      1.00000
    230       1.9546      1.00000
    231       5.6048      0.00000
    232       5.8028      0.00000
    233       5.8723      0.00000

 spin component 1
 k-point     2 :       0.5000    0.0000    0.0000
  band No.  band energies     occupation 
    228       1.0196      1.00000
    229       1.3799      1.00000
    230       1.5213      1.00000
    231       5.3921      0.00000
    232       5.7992      0.00000
    233       6.0800      0.00000
```

| eV | r²SCAN+rVV10+U | HSE06 |
| --- | --- | --- |
| Slab (1×1×1): vacuum level | 3.477 | 3.497 |
| Slab: highest filled level | −2.283 | −2.802 |
| Slab: their difference | 5.760 | 6.299 |
| Crystal (2×1×1): highest filled level | 2.360 | 1.955 |
| Crystal: lowest empty level | 5.156 | 5.392 |
| Crystal: gap on that mesh | 2.796 | 3.437 |

HSE06 changes the ionisation energy by 6.299 − 5.760 = +0.539 eV, and the gap by +0.641 eV, to 3.48. The electron affinity therefore changes by −0.102 eV. These changes are applied to every face, which assumes that the thin slab's levels respond as the crystal's do. As a test, the thin slab's own gap goes from 2.449 to 3.441 eV, a change that differs from the crystal's by 0.351 eV. That is taken as the error of the shift, though it tests the gap and not the valence top alone.

### The alignment

| Face | Ionisation energy, r²SCAN+rVV10+U (eV) | Electron affinity (eV) | Ionisation energy, shifted by HSE06 (eV) | Electron affinity (eV) |
| --- | --- | --- | --- | --- |
| (010) | 5.96 | 3.11 | 6.50 | 3.01 |

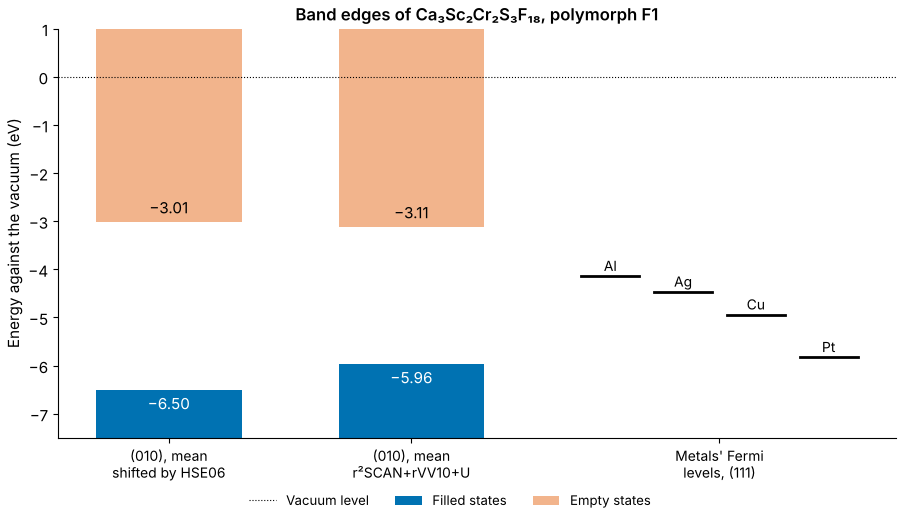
The band edges against the vacuum, face by face, beside the Fermi levels of metals as calculated in r²SCAN+rVV10. A mean is that of a slab's two unlike sides.

In r²SCAN+rVV10+U the (010) slab has no state as much as 0.15 eV inside the crystal's gap, on its k-mesh.

By the Schottky–Mott rule a metal of work function Φ has a barrier of Φ less the affinity for electrons, and of the ionisation energy less Φ for holes. A negative barrier means that carriers spill in. Real interfaces have states of their own, which draw the barriers toward a common value. The metals' work functions come from (111) slabs, calculated in r²SCAN+rVV10 by the same method. For each, the Fermi level and the planar average were:

```
Al, 9 layers, 20×20×1 mesh

 E-fermi :   4.0038     XC(G=0):  -7.6679     alpha+bet : -9.9940

−14.64 8.146; −13.14 8.146; −11.64 8.032; −10.14 3.371; −8.64 −3.695; −7.14 −11.490; −5.64 3.044; −4.14 −6.661; −2.64 −9.401; −1.14 3.188; 0.36 −9.142; 1.86 −6.858; 3.36 3.047; 4.86 −11.383; 6.36 −4.547; 7.86 2.814; 9.36 −13.411; 10.86 7.278; 12.36 8.130; 13.86 8.147; 15.36 8.145
```

So Al has 8.146 − (4.004) = 4.14 eV.

```
Ag, 9 layers, 20×20×1 mesh

 E-fermi :   3.0705     XC(G=0):  -8.9833     alpha+bet : -6.3007

−15.12 7.538; −13.62 7.537; −12.12 7.489; −10.62 5.384; −9.12 −10.134; −7.62 −4.396; −6.12 2.654; −4.62 −13.264; −3.12 0.235; −1.62 −0.237; −0.12 −13.071; 1.38 2.918; 2.88 −5.026; 4.38 −9.917; 5.88 3.656; 7.38 −9.875; 8.88 −4.741; 10.38 3.585; 11.88 7.450; 13.38 7.536; 14.88 7.538
```

So Ag has 7.538 − (3.070) = 4.47 eV.

```
Cu, 10 layers, 22×22×1 mesh

 E-fermi :   1.7365     XC(G=0):  -9.4817     alpha+bet : -7.3724

−14.81 6.679; −13.31 6.674; −11.81 6.627; −10.31 4.255; −8.81 −5.879; −7.31 −8.695; −5.81 −1.137; −4.31 0.255; −2.81 −7.567; −1.31 −7.301; 0.19 0.661; 1.69 −1.623; 3.19 −9.003; 4.69 −5.147; 6.19 1.355; 7.69 −3.765; 9.19 −9.046; 10.69 5.743; 12.19 6.656; 13.69 6.675; 15.19 6.680
```

So Cu has 6.679 − (1.736) = 4.94 eV.

```
Pt, 9 layers, 20×20×1 mesh

 E-fermi :   4.3449     XC(G=0): -10.1580     alpha+bet : -9.2344

−14.69 10.172; −13.19 10.170; −11.69 10.127; −10.19 6.765; −8.69 −10.223; −7.19 −10.721; −5.69 3.965; −4.19 −12.144; −2.69 −10.215; −1.19 3.995; 0.31 −12.902; 1.81 −9.117; 3.31 3.831; 4.81 −13.684; 6.31 −8.427; 7.81 4.113; 9.31 −14.334; 10.81 9.616; 12.31 10.164; 13.81 10.171; 15.31 10.172
```

So Pt has 10.172 − (4.345) = 5.83 eV.

The barriers are those on (010), as the mean of its two sides, in the HSE06-shifted levels, whose ionisation energy is 6.50 eV and affinity 3.01 eV.

| Metal | Φ on (111) (eV) | Barrier for electrons (eV) | Barrier for holes (eV) |
| --- | --- | --- | --- |
| Al | 4.14 | 1.13 | 2.35 |
| Ag | 4.47 | 1.46 | 2.03 |
| Cu | 4.94 | 1.93 | 1.55 |
| Pt | 5.83 | 2.82 | 0.67 |

### Wall times

VASP, r²SCAN+rVV10+U: the crystal of 56 atoms on a 3×2×2 mesh took 34 minutes on a machine with 16 CPU cores. VASP, HSE06 and r²SCAN+rVV10+U together: the crystal of 56 atoms on a 2×1×1 mesh took 21 minutes on a machine with 60 CPU cores. VASP, HSE06 and r²SCAN+rVV10+U together: the thin slab of 56 atoms on a 1×1×1 mesh took 37 minutes on half of a machine with 60 CPU cores.

### Result

On (010), the lowest of the faces that give band edges in DFT, the ionisation energy is 6.50 ± 0.41 eV and the electron affinity 3.01 ± 0.41 eV in the HSE06-shifted levels, with a gap of 3.48 eV. These are the means of its two unlike sides. The error in eV is 0.182 for the inner cores' scatter, 0.075 for the field inside, 0.034 for the last step of the relaxation, 0.037 for the mesh and 0.351 for the hybrid's shift, which combine as √(0.182² + 0.075² + 0.034² + 0.037² + 0.351²) = 0.406, and leaves out the functional's own. In r²SCAN+rVV10+U they are 5.96 and 3.11 eV.

By the Schottky–Mott rule, which ignores the interface's own states, the barrier for electrons from Al is 1.13 eV, and that for holes from Pt is 0.67 eV. Water's redox levels weren't simulated, so nothing is claimed about splitting it.

### Limits

The faces are clean and in vacuum. Water, adsorbates or another termination add dipoles, which would move these levels. Spin–orbit coupling is left out, and would move an edge that lies on a heavy element. An edge that lies in a shell with a U moves with that U, whose own error isn't in the bar, and multiplets are left out. (001) gives no band edges, since its two sides differ, and its middle holds a field of about 0.1 V/Å, in a slab 13 Å thick. (011) gives no band edges, since its two sides differ, and its middle holds a field of about 0.2 V/Å, in a slab 10 Å thick.

## Adsorption of small molecules on Ca₃Sc₂Cr₂S₃F₁₈, polymorph F1

### Set-up

The slabs are cut from F1-1, the ordering of polymorph F1 that stands for the most weight at 300 K, 99%. Its indices are those of the surface energies.

The adsorption energy is E = E_both − E_slab − E_molecule, which is negative where the molecule binds. It bears on how the crystal takes to air, and on its use as a sensor or a catalyst.

The face is (011), on its best cut. It is the upper side of the (011) slab, whose other side differs and isn't searched. It is in a slab of 56 atoms whose surface cell is 6.42 by 14.02 Å at 93.6°, with one molecule in it. The sites are searched in PET-MAD, an open machine-learned potential trained on r²SCAN, with the D3 dispersion correction added. D3 alone treats Cr as Cu. In each try the molecule is turned at random, lowered at a random place until it touches, and relaxed together with 14 of the slab's atoms. Those over 4 Å under the top are held. So are the magnetic atoms and their nearest neighbours, out to 1.15 times each one's shortest distance, where PET-OMat had relaxed them, since PET-MAD has no spin. Any binding to them is therefore unsure, in either direction. Water is also started split, as OH and H. A molecule counts as split if its own bonds have changed. After each try the molecule is taken away and the face relaxed again. If that lies over 0.05 eV under the clean face, the molecule has also set off a change of the face, and E_slab is the changed face's energy. A try doesn't count if it gains over 6 eV, if it only swaps an H with the slab, or if the molecule or a piece of it ends over 4.5 Å from the slab.

### The search

PET-MAD returned −355.2424 eV for the clean slab, and the following for the molecules alone.

| Molecule | Energy (eV) | Bonds (Å) |
| --- | --- | --- |
| H₂O | −15.3019 | O–H 0.96, O–H 0.96 |
| CO₂ | −24.7570 | C–O 1.16, C–O 1.16 |
| CO | −16.0395 | O–C 1.13 |
| NH₃ | −20.7768 | N–H 1.01, N–H 1.01, N–H 1.01 |

#### H₂O

The contacts are the shortest distance from each of the molecule's elements to the slab, and name the molecule's atom first. The height is its mean above the face's outermost atom.

| Started | Ended | Energy (eV) | E_slab (eV) | Adsorption energy (eV) | Its bonds (Å) | Closest contacts (Å) | Height (Å) | Face's largest move (Å) | Counts |
| --- | --- | --- | --- | --- | --- | --- | --- | --- | --- |
| whole | whole | −371.8206 | −355.2424 | −1.276 | O–H 0.96, O–H 0.99 | H–F 1.64, O–Ca 2.35 | −0.42 | 0.38 | yes |
| whole | whole | −371.8204 | −355.2424 | −1.276 | O–H 0.96, O–H 0.99 | H–F 1.64, O–Ca 2.34 | −0.44 | 0.39 | yes |
| split | whole | −371.8202 | −355.2424 | −1.276 | O–H 0.96, O–H 0.99 | H–F 1.64, O–Ca 2.35 | −0.44 | 0.38 | yes |
| whole | whole | −371.8200 | −355.2424 | −1.276 | O–H 0.96, O–H 0.99 | H–F 1.65, O–Ca 2.35 | −0.44 | 0.38 | yes |
| whole | whole | −371.8199 | −355.2424 | −1.276 | O–H 0.96, O–H 0.99 | H–F 1.64, O–Ca 2.35 | −0.40 | 0.39 | yes |
| split | whole | −371.7747 | −355.2424 | −1.230 | O–H 0.96, O–H 0.99 | H–F 1.65, O–Ca 2.38 | −0.36 | 0.30 | yes |
| split | whole | −371.7742 | −355.2424 | −1.230 | O–H 0.96, O–H 0.99 | H–F 1.65, O–Ca 2.38 | −0.35 | 0.29 | yes |
| whole | whole | −371.7720 | −355.2424 | −1.228 | O–H 0.96, O–H 0.99 | H–F 1.65, O–Ca 2.38 | −0.38 | 0.30 | yes |
| split | whole | −371.6772 | −355.2424 | −1.133 | O–H 0.96, O–H 0.97 | H–F 2.17, O–Ca 2.56 | −0.80 | 0.25 | yes |
| whole | whole | −371.6289 | −355.2424 | −1.085 | O–H 0.97, O–H 0.97 | H–F 2.01, O–Ca 2.41 | −0.48 | 0.15 | yes |
| whole | whole | −371.6282 | −355.2424 | −1.084 | O–H 0.96, O–H 0.97 | H–F 2.00, O–Ca 2.41 | −0.46 | 0.15 | yes |
| split | whole | −371.2317 | −355.2424 | −0.687 | O–H 0.96, O–H 0.97 | O–Sc 2.18, H–F 2.46 | −0.36 | 2.53 | yes |
| whole | whole | −370.8409 | −355.2424 | −0.297 | O–H 0.96, O–H 0.97 | H–F 1.83, O–F 2.78 | 1.41 | 0.06 | yes |
| whole | whole | −370.6749 | −355.2424 | −0.131 | O–H 0.96, O–H 0.96 | H–S 2.81, O–S 3.29 | 2.48 | 0.15 | yes |
| whole | whole | −370.6698 | −355.2424 | −0.125 | O–H 0.96, O–H 0.96 | H–S 2.76, O–S 3.47 | 2.19 | 0.06 | yes |
| whole | whole | −370.6680 | −355.2424 | −0.124 | O–H 0.96, O–H 0.96 | H–S 3.10, O–S 3.35 | 2.51 | 0.06 | yes |
| whole | whole | −370.6675 | −355.2424 | −0.123 | O–H 0.96, O–H 0.96 | H–S 2.98, O–S 3.47 | 2.68 | 0.05 | yes |
| whole | whole | −370.6632 | −355.2424 | −0.119 | O–H 0.96, O–H 0.96 | H–S 2.83, O–S 3.74 | 3.26 | 0.03 | yes |
| whole | whole | −370.6301 | −355.2424 | −0.086 | O–H 0.96, O–H 0.96 | H–S 3.01, O–S 3.53 | 2.93 | 0.07 | yes |
| split | split | −370.3125 | −355.2424 | 0.232 | O–H 0.96 | H–F 0.96, O–Sc 2.16 | −0.93 | 0.80 | yes |
| split | split | −370.3114 | −355.2424 | 0.233 | O–H 0.96 | H–F 0.96, O–Sc 2.16 | −0.95 | 0.80 | yes |
| split | split | −369.8098 | −355.2424 | 0.735 | O–H 0.96 | H–S 1.35, O–S 1.67 | 0.42 | 1.66 | yes |
| split | split | −369.5769 | −355.2424 | 0.967 | O–H 0.99 | H–S 1.36, O–S 1.65 | −0.62 | 2.06 | yes |
| split | split | −369.5361 | −355.2424 | 1.008 | O–H 0.98 | H–S 1.35, O–S 1.63 | 0.44 | 1.23 | yes |
| split | split | −369.3945 | −355.2424 | 1.150 | O–H 0.99 | H–S 1.35, O–S 1.63 | −1.82 | 2.21 | yes |
| split | split | −369.2186 | −355.2424 | 1.326 | O–H 1.00 | H–S 1.36, O–S 1.62 | 0.29 | 1.03 | yes |
| split | split | −369.0556 | −355.2424 | 1.489 | O–H 0.99 | H–S 1.36, O–S 1.63 | −0.95 | 3.02 | yes |
| split | split | −368.6502 | −355.2424 | 1.894 | O–H 0.96 | H–S 1.36, O–S 1.71 | 0.87 | 0.79 | yes |

#### CO₂

| Started | Ended | Energy (eV) | E_slab (eV) | Adsorption energy (eV) | Its bonds (Å) | Closest contacts (Å) | Height (Å) | Face's largest move (Å) | Counts |
| --- | --- | --- | --- | --- | --- | --- | --- | --- | --- |
| whole | whole | −380.8562 | −355.2424 | −0.857 | C–O 1.15, C–O 1.17 | O–Ca 2.46, C–F 2.74 | 0.33 | 0.12 | yes |
| whole | whole | −380.8561 | −355.2424 | −0.857 | C–O 1.15, C–O 1.17 | O–Ca 2.46, C–F 2.75 | 0.30 | 0.10 | yes |
| whole | whole | −380.8557 | −355.2424 | −0.856 | C–O 1.15, C–O 1.17 | O–Ca 2.46, C–F 2.74 | 0.32 | 0.11 | yes |
| whole | whole | −380.8548 | −355.2424 | −0.855 | C–O 1.15, C–O 1.17 | O–Ca 2.46, C–F 2.75 | 0.27 | 0.10 | yes |
| whole | whole | −380.8546 | −355.2424 | −0.855 | C–O 1.15, C–O 1.17 | O–Ca 2.45, C–F 2.71 | 0.28 | 0.09 | yes |
| whole | whole | −380.7124 | −355.2424 | −0.713 | C–O 1.15, C–O 1.17 | O–Ca 2.52, C–F 3.09 | 0.45 | 0.10 | yes |
| whole | whole | −380.6936 | −355.2424 | −0.694 | C–O 1.15, C–O 1.16 | O–Ca 2.53, C–F 2.74 | 0.27 | 0.09 | yes |
| whole | whole | −380.6915 | −355.2424 | −0.692 | C–O 1.15, C–O 1.16 | O–Ca 2.52, C–F 2.83 | 0.32 | 0.09 | yes |
| whole | whole | −380.3415 | −355.2424 | −0.342 | C–O 1.16, C–O 1.16 | C–F 2.77, O–F 2.97 | 1.49 | 0.05 | yes |
| whole | whole | −380.2981 | −355.2424 | −0.299 | C–O 1.16, C–O 1.16 | O–S 3.44, C–S 3.60 | 3.09 | 0.07 | yes |
| whole | whole | −380.2778 | −355.2424 | −0.278 | C–O 1.16, C–O 1.16 | C–S 3.50, O–S 3.59 | 3.17 | 0.05 | yes |
| whole | whole | −380.2413 | −355.2424 | −0.242 | C–O 1.16, C–O 1.16 | C–S 3.37, O–S 3.49 | 3.13 | 0.05 | yes |
| whole | whole | −380.2413 | −355.2424 | −0.242 | C–O 1.16, C–O 1.16 | C–S 3.36, O–S 3.50 | 3.16 | 0.06 | yes |
| whole | whole | −380.2240 | −355.2424 | −0.225 | C–O 1.16, C–O 1.16 | O–S 3.57, C–S 3.87 | 3.26 | 0.06 | yes |

#### CO

| Started | Ended | Energy (eV) | E_slab (eV) | Adsorption energy (eV) | Its bonds (Å) | Closest contacts (Å) | Height (Å) | Face's largest move (Å) | Counts |
| --- | --- | --- | --- | --- | --- | --- | --- | --- | --- |
| whole | whole | −371.8149 | −355.2424 | −0.533 | O–C 1.12 | C–Ca 2.78, O–F 3.27 | 0.32 | 0.11 | yes |
| whole | whole | −371.8118 | −355.2424 | −0.530 | O–C 1.12 | C–Ca 2.78, O–F 3.34 | 0.38 | 0.11 | yes |
| whole | whole | −371.7163 | −355.2424 | −0.434 | O–C 1.13 | O–Ca 2.59, C–F 2.93 | 0.03 | 0.05 | yes |
| whole | whole | −371.7160 | −355.2424 | −0.434 | O–C 1.13 | O–Ca 2.58, C–F 2.94 | 0.05 | 0.07 | yes |
| whole | whole | −371.7158 | −355.2424 | −0.434 | O–C 1.13 | O–Ca 2.59, C–F 2.94 | 0.06 | 0.07 | yes |
| whole | whole | −371.6570 | −355.2424 | −0.375 | O–C 1.13 | O–Ca 2.61, C–F 3.32 | 0.16 | 0.10 | yes |
| whole | whole | −371.4857 | −355.2424 | −0.204 | O–C 1.13 | C–F 2.96, O–F 3.06 | 1.32 | 0.05 | yes, though still falling |
| whole | whole | −371.4227 | −355.2424 | −0.141 | O–C 1.13 | C–F 2.89, O–F 3.07 | 1.63 | 0.05 | yes |
| whole | whole | −371.3834 | −355.2424 | −0.102 | O–C 1.13 | C–S 3.65, O–S 3.69 | 2.47 | 0.04 | yes |
| whole | whole | −371.3762 | −355.2424 | −0.094 | O–C 1.13 | C–S 3.69, O–S 3.88 | 3.25 | 0.04 | yes |
| whole | whole | −371.3697 | −355.2424 | −0.088 | O–C 1.13 | C–S 3.65, O–S 3.77 | 3.49 | 0.04 | yes |
| whole | whole | −371.3676 | −355.2424 | −0.086 | O–C 1.13 | O–S 3.47, C–S 3.67 | 2.99 | 0.05 | yes |
| whole | whole | −371.3646 | −355.2424 | −0.083 | O–C 1.13 | C–S 3.69, O–S 3.78 | 3.30 | 0.05 | yes |
| whole | whole | −371.3286 | −355.2424 | −0.047 | O–C 1.13 | O–S 3.47, C–S 3.63 | 3.24 | 0.06 | yes |

#### NH₃

| Started | Ended | Energy (eV) | E_slab (eV) | Adsorption energy (eV) | Its bonds (Å) | Closest contacts (Å) | Height (Å) | Face's largest move (Å) | Counts |
| --- | --- | --- | --- | --- | --- | --- | --- | --- | --- |
| whole | whole | −377.2721 | −355.2424 | −1.253 | N–H 1.01, N–H 1.01, N–H 1.02 | H–F 1.97, N–Ca 2.50 | −0.16 | 0.19 | yes |
| whole | whole | −377.2717 | −355.2424 | −1.252 | N–H 1.01, N–H 1.01, N–H 1.02 | H–F 1.99, N–Ca 2.50 | −0.14 | 0.18 | yes |
| whole | whole | −377.2710 | −355.2424 | −1.252 | N–H 1.01, N–H 1.01, N–H 1.02 | H–F 1.97, N–Ca 2.50 | −0.16 | 0.18 | yes |
| whole | whole | −377.2706 | −355.2424 | −1.251 | N–H 1.01, N–H 1.02, N–H 1.02 | H–F 1.97, N–Ca 2.51 | −0.15 | 0.18 | yes |
| whole | whole | −377.2705 | −355.2424 | −1.251 | N–H 1.01, N–H 1.01, N–H 1.02 | H–F 1.97, N–Ca 2.50 | −0.16 | 0.19 | yes |
| whole | whole | −377.2689 | −355.2424 | −1.250 | N–H 1.01, N–H 1.01, N–H 1.02 | H–F 1.95, N–Ca 2.51 | −0.17 | 0.18 | yes |
| whole | whole | −377.2644 | −355.2424 | −1.245 | N–H 1.01, N–H 1.01, N–H 1.02 | H–F 1.97, N–Ca 2.49 | −0.15 | 0.21 | yes |
| whole | whole | −377.1379 | −355.2424 | −1.119 | N–H 1.01, N–H 1.01, N–H 1.02 | H–F 2.41, N–Ca 2.51 | −0.12 | 0.12 | yes |
| whole | whole | −376.1709 | −355.2424 | −0.152 | N–H 1.01, N–H 1.01, N–H 1.01 | H–S 3.23, N–S 3.69 | 2.90 | 0.08 | yes |
| whole | whole | −376.1682 | −355.2424 | −0.149 | N–H 1.01, N–H 1.01, N–H 1.01 | H–S 2.99, N–S 3.81 | 2.78 | 0.03 | yes |
| whole | whole | −376.1676 | −355.2424 | −0.148 | N–H 1.01, N–H 1.01, N–H 1.01 | H–S 3.05, N–S 3.45 | 3.05 | 0.06 | yes |
| whole | whole | −376.1650 | −355.2424 | −0.146 | N–H 1.01, N–H 1.01, N–H 1.01 | H–S 3.22, N–S 3.83 | 3.03 | 0.06 | yes |
| whole | whole | −376.1514 | −355.2424 | −0.132 | N–H 1.01, N–H 1.01, N–H 1.01 | H–S 3.07, N–S 3.87 | 3.47 | 0.06 | yes |
| whole | whole | −376.1512 | −355.2424 | −0.132 | N–H 1.01, N–H 1.01, N–H 1.01 | H–S 3.24, N–S 3.71 | 3.19 | 0.05 | yes |

For the most strongly bound try, H₂O, E = −371.8206 − (−355.2424) − (−15.3019) = −1.276 eV. The whole search took 7 minutes on a machine with 60 CPU cores.

### The check in DFT

These lowest tries are run as they are in r²SCAN+rVV10+U, with a dipole correction, a 600 eV cutoff and a 3×1×1 mesh. Forces remain, since DFT relaxes nothing here and the held atoms never moved. All the spins start parallel, as in the lowest order that fits the crystal's cell. No other order or filling of the orbitals was tried in the slabs. U is 2.5 eV on Cr, as calculated for this crystal. The crystal's cell and atoms were relaxed without U, and are kept. For the clean slab VASP printed:

```
       N       E                     dE             d eps       ncg     rms          rms(c)
DAV:   1    -0.521239027338E+03   -0.52124E+03   -0.11757E+01  4056   0.275E+01    0.805E+00
DAV:   2    -0.520995363313E+03    0.24366E+00   -0.43731E+00  4344   0.181E+01    0.418E+00
DAV:   3    -0.520989819201E+03    0.55441E-02   -0.35541E-01  4440   0.493E+00    0.318E+00
DAV:   4    -0.520933257056E+03    0.56562E-01   -0.19164E-01  4376   0.425E+00    0.186E+00
DAV:   5    -0.520924692380E+03    0.85647E-02   -0.10461E-01  4424   0.216E+00    0.115E+00
DAV:   6    -0.520918345793E+03    0.63466E-02   -0.26732E-02  4344   0.140E+00    0.436E-01
DAV:   7    -0.520916356987E+03    0.19888E-02   -0.14740E-02  4352   0.934E-01    0.199E-01
DAV:   8    -0.520915952027E+03    0.40496E-03   -0.38905E-03  4296   0.540E-01    0.127E-01
DAV:   9    -0.520915506443E+03    0.44558E-03   -0.12244E-03  4024   0.220E-01    0.937E-02
DAV:  10    -0.520915055975E+03    0.45047E-03   -0.26795E-04  2400   0.256E-01    0.438E-02
DAV:  11    -0.520914878436E+03    0.17754E-03   -0.16751E-03  3832   0.253E-01    0.449E-02
DAV:  12    -0.520914993396E+03   -0.11496E-03   -0.11253E-03  3680   0.166E-01    0.401E-02
DAV:  13    -0.520915120436E+03   -0.12704E-03   -0.49819E-05  1896   0.125E-01    0.316E-02
DAV:  14    -0.520915788788E+03   -0.66835E-03   -0.79356E-04  2976   0.297E-01    0.223E-02
DAV:  15    -0.520916011359E+03   -0.22257E-03   -0.11358E-03  3256   0.142E-01    0.210E-02
DAV:  16    -0.520916116120E+03   -0.10476E-03   -0.14157E-04  2120   0.945E-02    0.177E-02
DAV:  17    -0.520916388255E+03   -0.27213E-03   -0.51957E-05  1840   0.819E-02    0.103E-02
DAV:  18    -0.520916603210E+03   -0.21496E-03   -0.13805E-04  2104   0.818E-02    0.884E-03
DAV:  19    -0.520916687957E+03   -0.84747E-04   -0.66540E-05  1864   0.852E-02    0.713E-03
DAV:  20    -0.520916853865E+03   -0.16591E-03   -0.44969E-05  1800   0.675E-02    0.503E-03
DAV:  21    -0.520916962609E+03   -0.10874E-03   -0.46303E-05  1840   0.651E-02    0.440E-03
DAV:  22    -0.520917070099E+03   -0.10749E-03   -0.40821E-05  1784   0.635E-02    0.361E-03
DAV:  23    -0.520917170514E+03   -0.10041E-03   -0.37752E-05  1728   0.590E-02    0.296E-03
DAV:  24    -0.520917203664E+03   -0.33150E-04   -0.30856E-05  1696   0.555E-02
   1 F= -.52091720E+03 E0= -.52091720E+03  d E =-.416913E-15  mag=    12.0000

  FREE ENERGIE OF THE ION-ELECTRON SYSTEM (eV)
  ---------------------------------------------------
  free  energy   TOTEN  =      -520.91720366 eV

  energy  without entropy=     -520.91720366  energy(sigma->0) =     -520.91720366

 dipolmoment           0.000000      0.000000     -0.318990 electrons x Angstroem
```

With H₂O:

```
       N       E                     dE             d eps       ncg     rms          rms(c)
DAV:   1    -0.537466110273E+03   -0.53747E+03   -0.11057E+01  4072   0.204E+01    0.373E+00
DAV:   2    -0.537366335772E+03    0.99775E-01   -0.12802E+00  4496   0.887E+00    0.294E+00
DAV:   3    -0.537286820001E+03    0.79516E-01   -0.20557E-01  4608   0.395E+00    0.229E+00
DAV:   4    -0.537264346347E+03    0.22474E-01   -0.66483E-02  4328   0.159E+00    0.156E+00
DAV:   5    -0.537258264693E+03    0.60817E-02   -0.44075E-02  4448   0.110E+00    0.563E-01
DAV:   6    -0.537257787345E+03    0.47735E-03   -0.18024E-02  4536   0.115E+00    0.181E-01
DAV:   7    -0.537257805655E+03   -0.18311E-04   -0.42467E-03  4488   0.478E-01    0.127E-01
DAV:   8    -0.537257550474E+03    0.25518E-03   -0.43062E-04  2824   0.146E-01    0.891E-02
DAV:   9    -0.537257317160E+03    0.23331E-03   -0.72343E-04  3480   0.161E-01    0.461E-02
DAV:  10    -0.537257260329E+03    0.56830E-04   -0.18993E-04  2304   0.118E-01
   1 F= -.53725726E+03 E0= -.53725726E+03  d E =-.168003E-19  mag=    12.0000

  FREE ENERGIE OF THE ION-ELECTRON SYSTEM (eV)
  ---------------------------------------------------
  free  energy   TOTEN  =      -537.25726033 eV

  energy  without entropy=     -537.25726033  energy(sigma->0) =     -537.25726033

 dipolmoment           0.000000      0.000000     -0.593265 electrons x Angstroem

 POSITION                                       TOTAL-FORCE (eV/Angst)
 -----------------------------------------------------------------------------------
      3.33259      4.85375     17.88132        -0.070432      0.057608      0.042194
      2.63697      6.05489     18.62433        -0.011178      0.006545      0.007506
      2.69689      5.60757     17.77848         0.057069     -0.031885     -0.069435
      2.51124      0.32905      7.33907         0.031322      0.017419      0.430194
      4.41534      1.68201      8.84411        -0.048958     -0.050394      0.047322
      0.06838     13.18844      9.33898         0.026671      0.049804     -0.048655
      2.90280     12.65562      9.57388        -0.064620      0.053980      0.171418
      1.54603      1.98141      9.69213        -0.001440     -0.140434     -0.051694
      1.07211     10.97942     10.57664         0.096365      0.022728     -0.131866
      4.85026     11.13535     10.51741        -0.121891     -0.081127     -0.027110
      3.02855      9.24160     11.21725        -0.029225      0.089069     -0.173611
     -0.25146      4.76747     11.23250        -0.057289     -0.188211     -0.185666
      4.42382      1.63191     11.33945         0.204824     -0.028249      0.741780
      1.18339     13.62579     11.46943         0.424869     -0.193703      0.234065
      5.00592     13.66750     11.69445        -0.159724     -0.035362     -0.154644
      1.24382      7.00003     12.01524         0.293172      0.104321      0.027435
      4.61506      6.69940     12.28010        -0.119946      0.195777     -0.109538
      2.94456     11.57078     12.42725         0.090683      0.064551     -0.431330
      0.16960      2.40659     12.47943         0.172540      0.094084     -0.018184
     -0.17240     11.78715     12.91980        -0.222931     -0.110636     -0.161645
      3.25438      1.24210     13.41710        -0.097831      0.029593      0.455859
      1.39376      4.86406     13.46240         0.044961      0.099515      0.134043
      4.43615      8.98318     13.54561         0.130068      0.010232      0.088120
      1.81532      9.11797     13.86253         0.136928     -0.110726      0.053585
      5.23158      4.63199     13.87411         0.115734      0.129533     -0.047052
      0.72458      0.55704     14.06699         0.113426     -0.008382      0.218637
      3.85974     13.30726     14.17268        -0.031638     -0.257194      0.068385
      0.07450      6.91238     14.30705         0.045839      0.231776     -0.039953
      3.12865      6.87941     14.52055         0.226607      0.060818      0.388844
      5.14828      2.14237     14.92423         0.028768     -0.060206     -0.052823
      2.08936     11.47011     15.05159         0.210090     -0.301153      0.188351
     -0.32335     10.00215     15.36072        -0.165327      0.003900     -0.124791
      3.08994      4.13039     15.34501        -0.010293     -0.029376     -0.022199
      0.60533      3.70825     15.89974         0.034852     -0.025458     -0.080254
      3.44393      9.44398     16.03306         0.106214      0.110763     -0.088018
      1.05279      7.96309     16.38828        -0.124893      0.145428     -0.146766
      5.51702      5.84929     16.40189        -0.018600     -0.063203     -0.049637
      1.26805     10.34529     17.43921         0.006936      0.086619     -0.007812
      4.41918      3.65244     17.65215         0.049690     -0.104879     -0.078251
      2.52108      0.73422     16.44854        -0.009792      0.041078      0.198555
      0.70834      0.90458     17.47085         0.102994     -0.084535     -0.063301
      4.84093     11.89664     17.51903         0.011136      0.140239      0.274524
      3.84355      0.50980     18.04089        -0.056374     -0.007509     -0.057314
      3.04421     12.51161     18.39881         0.093143      0.067614     -0.193607
     -0.28287     13.16210     18.51566        -0.115721     -0.090629     -0.091949
      5.93576      2.67848     10.21810         0.003207      0.019140      0.161760
      1.55261     13.10614     13.69654        -0.106581      0.449331     -0.234793
      1.74624      2.76005     14.09921        -0.114065     -0.480325     -0.191283
      4.37329     11.08133     14.26068         0.156643      0.278205      0.088853
      5.05392      7.94083     15.60142         0.074861     -0.003739      0.081891
      1.52710      5.81452     15.75484        -0.011634      0.077903      0.119322
      2.80584      0.53662      9.13630        -0.113707      0.000103     -0.059222
      2.97273      7.83924     12.76961        -0.281464      0.238228     -0.419506
      5.31685      0.99771     13.19003        -0.596990      0.332747     -0.797888
      5.01886      3.93141     15.84200        -0.043042      0.122687      0.077792
      2.95700     11.08994     10.61216         0.029006     -0.186644      0.775232
     -0.18604     12.40814     11.01002         0.166065      0.123685      0.311201
     -0.11942      5.81905     12.79575        -0.385693     -0.551305     -1.133337
      1.55324      9.74341     15.75536        -0.093400     -0.329761      0.156270
 -----------------------------------------------------------------------------------
    total drift:                                0.030460      0.035907     -0.188466
```

For H₂O alone:

```
  FREE ENERGIE OF THE ION-ELECTRON SYSTEM (eV)
  ---------------------------------------------------
  free  energy   TOTEN  =       -15.06444121 eV

  energy  without entropy=      -15.06444121  energy(sigma->0) =      -15.06444121
```

So E = −537.2573 − (−520.9172) − (−15.0644) = −1.276 eV, against PET-MAD's −1.276. The largest force on the molecule's atoms is 0.10 eV/Å.

With NH₃:

```
       N       E                     dE             d eps       ncg     rms          rms(c)
DAV:   1    -0.543891366414E+03   -0.54389E+03   -0.18731E+01  4216   0.432E+01    0.130E+01
DAV:   2    -0.542453142700E+03    0.14382E+01   -0.52527E+00  4424   0.299E+01    0.543E+00
DAV:   3    -0.542500349211E+03   -0.47207E-01   -0.83359E-01  4576   0.674E+00    0.385E+00
DAV:   4    -0.542417097913E+03    0.83251E-01   -0.28139E-01  4488   0.551E+00    0.202E+00
DAV:   5    -0.542390763324E+03    0.26335E-01   -0.17749E-01  4544   0.296E+00    0.130E+00
DAV:   6    -0.542369465468E+03    0.21298E-01   -0.52704E-02  4312   0.191E+00    0.576E-01
DAV:   7    -0.542359706993E+03    0.97585E-02   -0.23606E-02  4504   0.113E+00    0.271E-01
DAV:   8    -0.542357643799E+03    0.20632E-02   -0.88504E-03  4504   0.671E-01    0.169E-01
DAV:   9    -0.542356345223E+03    0.12986E-02   -0.29962E-03  4360   0.322E-01    0.116E-01
DAV:  10    -0.542355438379E+03    0.90684E-03   -0.23172E-03  4056   0.326E-01    0.687E-02
DAV:  11    -0.542355452491E+03   -0.14111E-04   -0.26362E-03  3944   0.257E-01    0.650E-02
DAV:  12    -0.542356091384E+03   -0.63889E-03   -0.12472E-03  3800   0.178E-01    0.461E-02
DAV:  13    -0.542357088271E+03   -0.99689E-03   -0.10840E-03  3384   0.204E-01    0.331E-02
DAV:  14    -0.542357800384E+03   -0.71211E-03   -0.12665E-03  3792   0.153E-01    0.264E-02
DAV:  15    -0.542358255572E+03   -0.45519E-03   -0.17152E-04  2296   0.959E-02    0.199E-02
DAV:  16    -0.542358817841E+03   -0.56227E-03   -0.22281E-04  2456   0.905E-02    0.152E-02
DAV:  17    -0.542359335617E+03   -0.51778E-03   -0.22125E-04  2376   0.872E-02    0.117E-02
DAV:  18    -0.542359613048E+03   -0.27743E-03   -0.11062E-04  2032   0.783E-02    0.902E-03
DAV:  19    -0.542359851840E+03   -0.23879E-03   -0.71389E-05  2008   0.698E-02    0.593E-03
DAV:  20    -0.542360003557E+03   -0.15172E-03   -0.48277E-05  1912   0.646E-02    0.411E-03
DAV:  21    -0.542360144396E+03   -0.14084E-03   -0.38227E-05  1864   0.588E-02    0.291E-03
DAV:  22    -0.542360247164E+03   -0.10277E-03   -0.31208E-05  1824   0.550E-02    0.241E-03
DAV:  23    -0.542360349618E+03   -0.10245E-03   -0.26898E-05  1840   0.491E-02    0.194E-03
DAV:  24    -0.542360429727E+03   -0.80108E-04   -0.21902E-05  1840   0.467E-02    0.126E-03
DAV:  25    -0.542360466732E+03   -0.37005E-04   -0.18032E-05  1800   0.400E-02
   1 F= -.54236047E+03 E0= -.54236047E+03  d E =-.930115E-22  mag=    12.0000

  FREE ENERGIE OF THE ION-ELECTRON SYSTEM (eV)
  ---------------------------------------------------
  free  energy   TOTEN  =      -542.36046673 eV

  energy  without entropy=     -542.36046673  energy(sigma->0) =     -542.36046673

 dipolmoment           0.000000      0.000000     -0.642478 electrons x Angstroem

 POSITION                                       TOTAL-FORCE (eV/Angst)
 -----------------------------------------------------------------------------------
      2.31990      5.95934     18.77975         0.023168      0.045893      0.084016
      1.41732      4.64606     18.46809        -0.079361     -0.023714      0.019416
      2.99830      4.62882     18.09595         0.035922     -0.007230      0.039487
      2.16644      5.22408     18.10132         0.023099      0.014430     -0.200054
      2.51124      0.32905      7.33907         0.031382      0.016858      0.430961
      4.41534      1.68201      8.84411        -0.045845     -0.044322      0.051426
      0.06838     13.18844      9.33898         0.021723      0.040085     -0.031388
      2.90280     12.65562      9.57388        -0.061070      0.036493      0.186096
      1.54603      1.98141      9.69213        -0.005225     -0.134323     -0.041259
      1.07211     10.97942     10.57664         0.099082      0.021889     -0.124582
      4.85026     11.13535     10.51741        -0.124314     -0.082683     -0.019805
      3.02855      9.24160     11.21725        -0.027389      0.074376     -0.151687
     -0.25146      4.76747     11.23250        -0.052687     -0.177433     -0.172983
      4.42382      1.63191     11.33945         0.202336     -0.030492      0.754918
      1.18339     13.62579     11.46943         0.425984     -0.194795      0.255677
      5.00592     13.66750     11.69445        -0.155156     -0.042496     -0.147336
      1.24382      7.00003     12.01524         0.311818      0.118696      0.038852
      4.61506      6.69940     12.28010        -0.134309      0.214201     -0.100101
      2.94456     11.57078     12.42725         0.093991      0.069536     -0.405960
      0.16960      2.40659     12.47943         0.186084      0.088114     -0.012923
     -0.17240     11.78715     12.91980        -0.226704     -0.115048     -0.134106
      3.25438      1.24210     13.41710        -0.115250      0.027990      0.464171
      1.39376      4.86406     13.46240         0.064847      0.098268      0.126791
      4.43615      8.98318     13.54561         0.137874      0.031722      0.084836
      1.81532      9.11797     13.86253         0.132450     -0.104375      0.072291
      5.23158      4.63199     13.87411         0.129581      0.154324     -0.078134
      0.72458      0.55704     14.06699         0.140778     -0.021960      0.226830
      3.85974     13.30726     14.17268        -0.035033     -0.280975      0.079318
      0.07450      6.91238     14.30705         0.048089      0.195306      0.049871
      3.12865      6.87941     14.52055         0.217498      0.068130      0.429554
      5.15292      2.13552     14.91958         0.017955     -0.048630     -0.072042
      2.08936     11.47011     15.05159         0.208434     -0.317414      0.196405
     -0.32335     10.00215     15.36072        -0.145055      0.038631     -0.133435
      3.07904      4.12861     15.36169        -0.006124     -0.033103     -0.008162
      0.59745      3.72865     15.88899         0.015770     -0.026967     -0.064797
      3.44393      9.44398     16.03306         0.099186      0.108987     -0.083520
      1.05279      7.96309     16.38828        -0.108672      0.125495     -0.150487
      5.41128      5.86454     16.42021        -0.008823     -0.058930     -0.050302
      1.26805     10.34529     17.43921         0.005633      0.077686     -0.026897
      4.53895      3.49233     17.64575         0.024088     -0.072144     -0.062181
      2.53070      0.73333     16.45831         0.015194      0.048204      0.172576
      0.71622      0.90930     17.47213         0.089132     -0.073337     -0.054952
      4.85706     11.89850     17.52817        -0.015732      0.124040      0.254149
      3.85477      0.50268     18.05236        -0.069994     -0.006890     -0.075396
      3.04857     12.50343     18.39868         0.097616      0.062048     -0.176564
     -0.27939     13.16937     18.52559        -0.093566     -0.086318     -0.072703
      5.93576      2.67848     10.21810         0.001895      0.016100      0.146503
      1.55261     13.10614     13.69654        -0.108437      0.479041     -0.251536
      1.74624      2.76005     14.09921        -0.153294     -0.480704     -0.204875
      4.37329     11.08133     14.26068         0.145977      0.337094      0.062483
      5.06035      7.95388     15.58581         0.076946     -0.025579      0.085821
      1.52665      5.81487     15.75449        -0.013875      0.040405      0.105576
      2.80584      0.53662      9.13630        -0.110178      0.012761     -0.093506
      2.97273      7.83924     12.76961        -0.298314      0.209998     -0.488506
      5.31685      0.99771     13.19003        -0.589466      0.356581     -0.818716
      5.00452      3.91894     15.85454        -0.026941      0.110728      0.066068
      2.95700     11.08994     10.61216         0.028370     -0.167696      0.732590
     -0.18604     12.40814     11.01002         0.167535      0.142484      0.273292
     -0.11942      5.81905     12.79575        -0.430803     -0.664312     -1.138714
      1.55324      9.74341     15.75536        -0.077820     -0.284724      0.157634
 -----------------------------------------------------------------------------------
    total drift:                                0.022138      0.037593     -0.086469
```

For NH₃ alone:

```
  FREE ENERGIE OF THE ION-ELECTRON SYSTEM (eV)
  ---------------------------------------------------
  free  energy   TOTEN  =       -20.19720939 eV

  energy  without entropy=      -20.19720939  energy(sigma->0) =      -20.19720939
```

So E = −542.3605 − (−520.9172) − (−20.1972) = −1.246 eV, against PET-MAD's −1.253. The largest force on the molecule's atoms is 0.20 eV/Å.

With CO₂:

```
       N       E                     dE             d eps       ncg     rms          rms(c)
DAV:   1    -0.547107978620E+03   -0.54711E+03   -0.11758E+01  4200   0.267E+01    0.412E+00
DAV:   2    -0.546998943875E+03    0.10903E+00   -0.24691E+00  4584   0.117E+01    0.315E+00
DAV:   3    -0.546847605893E+03    0.15134E+00   -0.36730E-01  4656   0.550E+00    0.223E+00
DAV:   4    -0.546818846415E+03    0.28759E-01   -0.88002E-02  4520   0.221E+00    0.163E+00
DAV:   5    -0.546782717046E+03    0.36129E-01   -0.70237E-02  4384   0.197E+00    0.577E-01
DAV:   6    -0.546779592073E+03    0.31250E-02   -0.42754E-02  4480   0.124E+00    0.296E-01
DAV:   7    -0.546777914719E+03    0.16774E-02   -0.65290E-03  4376   0.595E-01    0.195E-01
DAV:   8    -0.546776469891E+03    0.14448E-02   -0.15731E-03  4024   0.255E-01    0.136E-01
DAV:   9    -0.546774874757E+03    0.15951E-02   -0.14341E-03  4112   0.286E-01    0.657E-02
DAV:  10    -0.546774180792E+03    0.69396E-03   -0.20082E-03  4080   0.265E-01    0.693E-02
DAV:  11    -0.546774539256E+03   -0.35846E-03   -0.16535E-03  3808   0.203E-01    0.497E-02
DAV:  12    -0.546774884006E+03   -0.34475E-03   -0.35593E-04  2552   0.192E-01    0.358E-02
DAV:  13    -0.546775704277E+03   -0.82027E-03   -0.15370E-03  3864   0.220E-01    0.286E-02
DAV:  14    -0.546776005302E+03   -0.30103E-03   -0.89773E-04  3688   0.153E-01    0.236E-02
DAV:  15    -0.546776345108E+03   -0.33981E-03   -0.63072E-05  1976   0.814E-02    0.183E-02
DAV:  16    -0.546777021019E+03   -0.67591E-03   -0.34678E-04  2656   0.840E-02    0.158E-02
DAV:  17    -0.546777184972E+03   -0.16395E-03   -0.58286E-05  1944   0.844E-02    0.125E-02
DAV:  18    -0.546777510011E+03   -0.32504E-03   -0.51221E-05  1936   0.651E-02    0.818E-03
DAV:  19    -0.546777741698E+03   -0.23169E-03   -0.88431E-05  2080   0.713E-02    0.730E-03
DAV:  20    -0.546777832915E+03   -0.91217E-04   -0.41817E-05  1936   0.602E-02    0.529E-03
DAV:  21    -0.546777951121E+03   -0.11821E-03   -0.36576E-05  1792   0.585E-02    0.373E-03
DAV:  22    -0.546778009918E+03   -0.58797E-04   -0.31088E-05  1768   0.526E-02
   1 F= -.54677801E+03 E0= -.54677801E+03  d E =-.604149E-48  mag=    12.0000

  FREE ENERGIE OF THE ION-ELECTRON SYSTEM (eV)
  ---------------------------------------------------
  free  energy   TOTEN  =      -546.77800992 eV

  energy  without entropy=     -546.77800992  energy(sigma->0) =     -546.77800992

 dipolmoment           0.000000      0.000000     -0.477625 electrons x Angstroem

 POSITION                                       TOTAL-FORCE (eV/Angst)
 -----------------------------------------------------------------------------------
      2.32718      4.48556     18.80597        -0.005449      0.031555     -0.098244
      2.37986      3.66620     19.60742         0.033948     -0.241192      0.243007
      2.23454      5.34930     18.02368         0.026948      0.142942     -0.165833
      2.51124      0.32905      7.33907         0.031041      0.017052      0.430040
      4.41534      1.68201      8.84411        -0.043764     -0.040942      0.046337
      0.06838     13.18844      9.33898         0.021681      0.041283     -0.041182
      2.90280     12.65562      9.57388        -0.060647      0.035580      0.177759
      1.54603      1.98141      9.69213        -0.007296     -0.128782     -0.045000
      1.07211     10.97942     10.57664         0.099104      0.016433     -0.133901
      4.85026     11.13535     10.51741        -0.124643     -0.087292     -0.029468
      3.02855      9.24160     11.21725        -0.029166      0.054843     -0.152192
     -0.25146      4.76747     11.23250        -0.043436     -0.160051     -0.158087
      4.42382      1.63191     11.33945         0.202239     -0.024311      0.746475
      1.18339     13.62579     11.46943         0.424311     -0.191071      0.249020
      5.00592     13.66750     11.69445        -0.149683     -0.044686     -0.155998
      1.24382      7.00003     12.01524         0.307192      0.106495      0.045243
      4.61506      6.69940     12.28010        -0.121043      0.204459     -0.100588
      2.94456     11.57078     12.42725         0.092625      0.068075     -0.416134
      0.16960      2.40659     12.47943         0.219308      0.103393     -0.025256
     -0.17240     11.78715     12.91980        -0.226006     -0.113284     -0.142689
      3.25438      1.24210     13.41710        -0.129465      0.050022      0.465957
      1.39376      4.86406     13.46240         0.094075      0.115267      0.175055
      4.43615      8.98318     13.54561         0.133909     -0.003795      0.101403
      1.81532      9.11797     13.86253         0.131907     -0.131216      0.058006
      5.23158      4.63199     13.87411         0.157753      0.195025     -0.069031
      0.72458      0.55704     14.06699         0.127222     -0.003970      0.202017
      3.85974     13.30726     14.17268        -0.033763     -0.261872      0.060873
      0.07450      6.91238     14.30705         0.045257      0.229469      0.058260
      3.12865      6.87941     14.52055         0.183655      0.038137      0.470969
      5.15805      2.15393     14.90351         0.017811     -0.047399     -0.040293
      2.08936     11.47011     15.05159         0.200857     -0.339145      0.189807
     -0.32335     10.00215     15.36072        -0.129842      0.014741     -0.139865
      3.07438      4.15764     15.38655        -0.032232     -0.041140     -0.012746
      0.60630      3.74163     15.90249         0.041564     -0.012106     -0.064611
      3.44393      9.44398     16.03306         0.084864      0.074017     -0.106541
      1.05279      7.96309     16.38828        -0.096406      0.010193     -0.164101
      5.44012      5.86394     16.42355         0.006396     -0.052913     -0.049995
      1.26805     10.34529     17.43921        -0.001018      0.025399     -0.093896
      4.56710      3.42623     17.63434        -0.032233     -0.024951     -0.014716
      2.51027      0.71966     16.45400         0.015071      0.037759      0.178068
      0.69183      0.86447     17.46623         0.090193     -0.099686     -0.040948
      4.80493     11.86377     17.48622         0.016087      0.133396      0.299406
      3.83885      0.48196     18.04629        -0.074763     -0.005424     -0.039155
      3.01894     12.48267     18.39151         0.119722      0.088939     -0.205491
     -0.29675     13.09810     18.48396        -0.119510     -0.020033     -0.104935
      5.93576      2.67848     10.21810        -0.001605     -0.000382      0.137135
      1.55261     13.10614     13.69654        -0.106152      0.479743     -0.218221
      1.74624      2.76005     14.09921        -0.137510     -0.532496     -0.140115
      4.37329     11.08133     14.26068         0.142813      0.359873      0.085058
      5.06576      7.95758     15.60349         0.043258      0.014974      0.077707
      1.50848      5.81964     15.72186        -0.026851      0.119502      0.031817
      2.80584      0.53662      9.13630        -0.110580      0.004468     -0.091186
      2.97273      7.83924     12.76961        -0.250438      0.290942     -0.511314
      5.31685      0.99771     13.19003        -0.589978      0.337462     -0.794805
      5.00425      3.92048     15.87334        -0.012639      0.063743      0.026536
      2.95700     11.08994     10.61216         0.029289     -0.155891      0.736132
     -0.18604     12.40814     11.01002         0.164656      0.146732      0.286430
     -0.11942      5.81905     12.79575        -0.557167     -0.700116     -1.226709
      1.55324      9.74341     15.75536        -0.051466     -0.187767      0.214726
 -----------------------------------------------------------------------------------
    total drift:                                0.023887      0.055394     -0.076848
```

For CO₂ alone:

```
  FREE ENERGIE OF THE ION-ELECTRON SYSTEM (eV)
  ---------------------------------------------------
  free  energy   TOTEN  =       -25.19075556 eV

  energy  without entropy=      -25.19075556  energy(sigma->0) =      -25.19075556
```

So E = −546.7780 − (−520.9172) − (−25.1908) = −0.670 eV, against PET-MAD's −0.857. The largest force on the molecule's atoms is 0.34 eV/Å.

With H₂O, split:

```
       N       E                     dE             d eps       ncg     rms          rms(c)
DAV:   1    -0.535916190606E+03   -0.53592E+03   -0.11187E+01  4088   0.213E+01    0.389E+00
DAV:   2    -0.535776842909E+03    0.13935E+00   -0.12995E+00  4504   0.943E+00    0.291E+00
DAV:   3    -0.535680347861E+03    0.96495E-01   -0.24880E-01  4608   0.443E+00    0.224E+00
DAV:   4    -0.535658310209E+03    0.22038E-01   -0.70910E-02  4376   0.174E+00    0.159E+00
DAV:   5    -0.535646338967E+03    0.11971E-01   -0.46431E-02  4432   0.113E+00    0.548E-01
DAV:   6    -0.535645084161E+03    0.12548E-02   -0.21001E-02  4480   0.111E+00    0.184E-01
DAV:   7    -0.535644956566E+03    0.12759E-03   -0.37055E-03  4560   0.462E-01    0.141E-01
DAV:   8    -0.535644649737E+03    0.30683E-03   -0.65324E-04  3328   0.155E-01    0.974E-02
DAV:   9    -0.535644378499E+03    0.27124E-03   -0.85382E-04  3832   0.163E-01    0.471E-02
DAV:  10    -0.535644381049E+03   -0.25496E-05   -0.33784E-04  2656   0.123E-01
   1 F= -.53564438E+03 E0= -.53564438E+03  d E =-.102707E-65  mag=    12.0000

  FREE ENERGIE OF THE ION-ELECTRON SYSTEM (eV)
  ---------------------------------------------------
  free  energy   TOTEN  =      -535.64438105 eV

  energy  without entropy=     -535.64438105  energy(sigma->0) =     -535.64438105

 dipolmoment           0.000000      0.000000     -0.921413 electrons x Angstroem

 POSITION                                       TOTAL-FORCE (eV/Angst)
 -----------------------------------------------------------------------------------
      3.91737      5.55192     17.91052         0.039452      0.036588     -0.001080
      6.03054      2.47273     17.80207        -0.044008      0.113047     -0.059175
      3.56022      5.22385     17.08312        -0.000462     -0.123031     -0.010341
      2.51124      0.32905      7.33907         0.029573      0.013595      0.422608
      4.41534      1.68201      8.84411        -0.056764     -0.061992      0.037477
      0.06838     13.18844      9.33898         0.018627      0.035786     -0.032707
      2.90280     12.65562      9.57388        -0.061593      0.044275      0.175811
      1.54603      1.98141      9.69213         0.007967     -0.158456     -0.066255
      1.07211     10.97942     10.57664         0.088346      0.031255     -0.124454
      4.85026     11.13535     10.51741        -0.114829     -0.073161     -0.020818
      3.02855      9.24160     11.21725        -0.031886      0.129964     -0.193354
     -0.25146      4.76747     11.23250        -0.074130     -0.224514     -0.229983
      4.42382      1.63191     11.33945         0.204613     -0.075664      0.771257
      1.18339     13.62579     11.46943         0.427061     -0.203941      0.275995
      5.00592     13.66750     11.69445        -0.178631     -0.021466     -0.103481
      1.24382      7.00003     12.01524         0.322252      0.139013     -0.003049
      4.61506      6.69940     12.28010        -0.173100      0.212843     -0.124040
      2.94456     11.57078     12.42725         0.091971      0.092138     -0.354262
      0.16960      2.40659     12.47943         0.084117     -0.011659     -0.067097
     -0.17240     11.78715     12.91980        -0.221397     -0.102415     -0.079413
      3.25438      1.24210     13.41710        -0.038216     -0.145660      0.541761
      1.39376      4.86406     13.46240        -0.018081      0.155028      0.094221
      4.43615      8.98318     13.54561         0.146601      0.068227      0.182658
      1.81532      9.11797     13.86253         0.105212     -0.002215      0.170818
      5.23158      4.63199     13.87411         0.184583      0.313523      0.255340
      0.72458      0.55704     14.06699         0.186974     -0.122190      0.350337
      3.85974     13.30726     14.17268        -0.020122     -0.311596      0.221682
      0.07450      6.91238     14.30705         0.039989      0.168213     -0.074908
      3.12865      6.87941     14.52055         0.415931      0.127109      0.293877
      5.15730      2.20785     14.95809         0.021077     -0.108474      0.060685
      2.08936     11.47011     15.05159         0.215042     -0.226405      0.268518
     -0.32335     10.00215     15.36072        -0.190790      0.062609     -0.018928
      3.15652      3.97183     15.10839        -0.022077     -0.134855      0.001910
      0.61699      3.68934     15.88210        -0.011032     -0.105525      0.027425
      3.44393      9.44398     16.03306         0.207609      0.112254     -0.016934
      1.05279      7.96309     16.38828         0.102477      0.368035     -0.175926
      5.91429      5.86254     16.49175        -0.043545     -0.117023     -0.003097
      1.26805     10.34529     17.43921        -0.082769      0.205253      0.177872
      5.34024      3.13711     17.82914         0.052859     -0.185696      0.096209
      2.55862      0.64344     16.45003        -0.082677     -0.035149      0.137606
      0.60223      0.68982     17.24057         0.202935     -0.121967      0.043371
      4.80466     11.74564     17.66097        -0.013103      0.184197      0.177383
      3.74985      0.36840     18.12890        -0.086468      0.020591     -0.060171
      2.99430     12.38140     18.51198         0.091254      0.050547     -0.146902
     -0.34284     13.10746     18.53142        -0.128936     -0.071062     -0.089330
      5.93576      2.67848     10.21810         0.015356      0.073383      0.184582
      1.55261     13.10614     13.69654        -0.092043      0.434949     -0.507461
      1.74624      2.76005     14.09921        -0.680169     -0.677466     -0.758435
      4.37329     11.08133     14.26068         0.148858      0.057300     -0.100159
      5.09319      7.90992     15.63868         0.118560     -0.132473     -0.051298
      1.69890      5.73620     15.82671        -0.035633      0.133810     -0.072644
      2.80584      0.53662      9.13630        -0.107857      0.045309     -0.080231
      2.97273      7.83924     12.76961        -0.265291      0.112622     -0.414694
      5.31685      0.99771     13.19003        -0.653968      0.936665     -0.604104
      4.97371      4.12474     15.87068        -0.063981      0.400483     -0.190815
      2.95700     11.08994     10.61216         0.030212     -0.230680      0.726486
     -0.18604     12.40814     11.01002         0.175999      0.112655      0.216784
     -0.11942      5.81905     12.79575        -0.118890     -0.437990     -0.917574
      1.55324      9.74341     15.75536        -0.063058     -0.768542     -0.159554
 -----------------------------------------------------------------------------------
    total drift:                                0.028713      0.038242      0.153475
```

So E = −535.6444 − (−520.9172) − (−15.0644) = 0.337 eV, against PET-MAD's 0.232. The largest force on the molecule's atoms is 0.13 eV/Å.

### Result

| Molecule | PET-MAD (eV) | DFT at that geometry, where checked (eV) | Closest contacts (Å) |
| --- | --- | --- | --- |
| H₂O | −1.28 | −1.28 | H–F 1.64, O–Ca 2.35 |
| NH₃ | −1.25 | −1.25 | H–F 1.97, N–Ca 2.50 |
| CO₂ | −0.86 | −0.67 | O–Ca 2.46, C–F 2.74 |
| CO | −0.53 |  | C–Ca 2.78, O–F 3.27 |
| H₂O, split | 0.23 | 0.34 | H–F 0.96, O–Sc 2.16 |

DFT differs from PET-MAD by 0.00, +0.01, +0.19 and +0.11 eV. The largest in size, 0.19 eV, is taken as PET-MAD's error bar for the molecules that were checked.

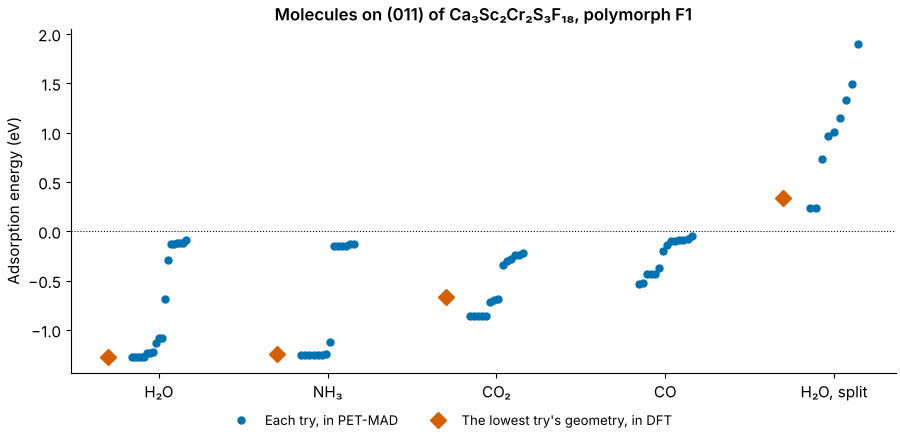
The adsorption energy at the end of each try that counts. Below zero the molecule is bound.

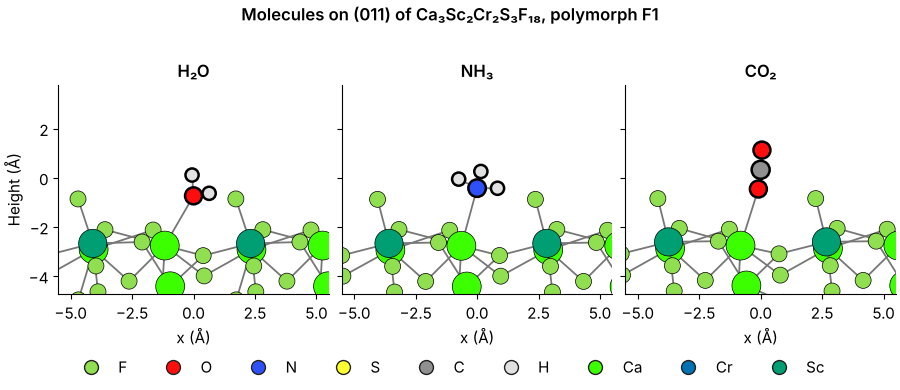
The geometries of the most strongly bound molecules in PET-MAD, seen along y, with a slice of the slab 7.2 Å deep. The molecule's atoms have heavy outlines and are drawn in front, and heights are from the face's outermost atom, which can lie outside the slice.

### Limits

These are static energies at 0 K for one molecule in each cell, with no zero-point energy or entropy. No barrier to splitting was calculated, and a search from random starts can miss the lowest site. Molecules with a spin, such as O₂, were left out, as PET-MAD has none. CO₂ was only started straight, and its lowest try stayed nearly so. Bent and bonded to the face, it might bind far more strongly.

## Native point defects in polymorph F1 of Ca₃Sc₂Cr₂S₃F₁₈

### The set-up

The host is state F1-1, which belongs to polymorph F1. Its space group is P1, with 56 atoms in its smallest cell.

Each defect is put in a supercell of 112 atoms, whose edges are 12.52, 12.61 and 12.84 Å and whose angles are 112.3°, 117.0° and 67.8°. A defect lies 12.52 Å from its nearest image. The supercell's vectors are the rows (−1, 1, 0), (−1, 0, 1) and (2, 0, 0) in the small cell's. The cell is held at the perfect crystal's size and shape, as suits a dilute defect, and all the atoms move, with no symmetry imposed.

The energies are from VASP in r²SCAN+rVV10, with plane waves to 420 eV and lighter PAW datasets than the crystal's own relaxation had, as is usual for supercells. The supercell has one k-point, (0.188, 0.270, 0.208), chosen so that the waves of the shortest lattice vectors are small there, which is meant to average a defect level's dispersion. A second point, (0.230, −0.230, −0.250), is used to measure the error of that choice. VASP's output for the small cell, with these settings, ended as follows.

```
       N       E                     dE             d eps       ncg     rms          rms(c)
...
DAV:  16    -0.480578449538E+03    0.17168E-02   -0.59027E-03 24610   0.318E-01    0.198E-01
DAV:  17    -0.480577217018E+03    0.12325E-02   -0.31066E-03 20710   0.291E-01    0.122E-01
DAV:  18    -0.480576937393E+03    0.27963E-03   -0.22979E-03 21680   0.170E-01    0.123E-01
DAV:  19    -0.480576794332E+03    0.14306E-03   -0.13780E-03 20590   0.148E-01    0.110E-01
DAV:  20    -0.480576946149E+03   -0.15182E-03   -0.36778E-04 19760   0.926E-02    0.564E-02
DAV:  21    -0.480576985908E+03   -0.39760E-04   -0.26305E-04 17120   0.587E-02    0.397E-02
DAV:  22    -0.480577015427E+03   -0.29519E-04   -0.38140E-05  9770   0.265E-02    0.324E-02
DAV:  23    -0.480577043126E+03   -0.27699E-04   -0.21919E-05  8880   0.291E-02
   1 F= -.48057704E+03 E0= -.48057704E+03  d E =-.480878E-70  mag=    12.0000

  free  energy   TOTEN  =      -480.57704313 eV
  energy  without entropy=     -480.57704313  energy(sigma->0) =     -480.57704313
```

The perfect supercell's runs took 34 min of wall time on 16 CPU cores. VASP's last iterations for it, and its energy in eV, were these.

```
       N       E                     dE             d eps       ncg     rms          rms(c)
...
DAV:   5    -0.961152815307E+03   -0.43214E-02   -0.49932E-02  2768   0.580E-01    0.315E-01
DAV:   6    -0.961152872624E+03   -0.57317E-04   -0.43689E-03  2824   0.204E-01    0.288E-01
DAV:   7    -0.961151847027E+03    0.10256E-02   -0.22609E-03  2168   0.170E-01    0.194E-01
DAV:   8    -0.961151143956E+03    0.70307E-03   -0.78034E-03  2528   0.236E-01    0.158E-01
DAV:   9    -0.961150517683E+03    0.62627E-03   -0.14123E-03  1880   0.163E-01    0.102E-01
DAV:  10    -0.961150326021E+03    0.19166E-03   -0.13575E-03  1712   0.118E-01
   1 F= -.96115033E+03 E0= -.96115033E+03  d E =-.262507E-78  mag=    24.0000

  free  energy   TOTEN  =      -961.15032602 eV
  energy  without entropy=     -961.15032602  energy(sigma->0) =     -961.15032602
```

With the second sampling of k, which measures the error of the first, it gave this.

```
   1 F= -.96112088E+03 E0= -.96112088E+03  d E =-.556479E-36  mag=    24.0000
```

Its levels round the gap, in eV, were these.

```
 spin component 1
 k-point     1 :       0.1880    0.2700    0.2080
  band No.  band energies     occupation
    455       0.5104      1.00000
    456       0.8145      1.00000
    457       0.8887      1.00000
    458       0.9378      1.00000
    459       1.1410      1.00000
    460       1.2579      1.00000
    461       3.9532      0.00000
    462       4.1045      0.00000
    463       4.2941      0.00000
    464       4.2988      0.00000
    465       4.3545      0.00000
    466       4.4438      0.00000
 spin component 2
 k-point     1 :       0.1880    0.2700    0.2080
  band No.  band energies     occupation
    431       0.4932      1.00000
    432       0.8039      1.00000
    433       0.8830      1.00000
    434       0.9303      1.00000
    435       1.1387      1.00000
    436       1.2506      1.00000
    437       4.3642      0.00000
    438       4.6384      0.00000
    439       4.8201      0.00000
    440       4.8436      0.00000
    441       5.0174      0.00000
    442       5.0482      0.00000
```

It printed this electrostatic potential at each atom, as an electron's energy in eV. Its atoms are F 1 to 72, S 73 to 84, Ca 85 to 96, Sc 97 to 104 and Cr 105 to 112.

```
       1 -81.6938       2 -81.7111       3 -81.2702       4 -82.3192       5 -82.3027
       6 -81.9109       7 -82.2840       8 -82.8009       9 -81.6830      10 -81.4394
      11 -82.0966      12 -81.7790      13 -81.4723      14 -81.9734      15 -81.9393
      16 -81.7064      17 -82.0451      18 -82.1628      19 -82.0036      20 -81.8244
      21 -81.8851      22 -81.6812      23 -82.2210      24 -81.8060      25 -81.8563
      26 -81.5025      27 -82.4559      28 -81.8614      29 -81.8094      30 -82.5865
      31 -81.6653      32 -82.1961      33 -81.5966      34 -81.5924      35 -81.8253
      36 -82.0856      37 -81.6921      38 -81.7109      39 -81.2701      40 -82.3198
      41 -82.3019      42 -81.9116      43 -82.2849      44 -82.7997      45 -81.6824
      46 -81.4393      47 -82.0986      48 -81.7791      49 -81.4712      50 -81.9743
      51 -81.9394      52 -81.7056      53 -82.0454      54 -82.1634      55 -82.0038
      56 -81.8249      57 -81.8839      58 -81.6817      59 -82.2212      60 -81.8058
      61 -81.8566      62 -81.5031      63 -82.4534      64 -81.8612      65 -81.8092
      66 -82.5885      67 -81.6655      68 -82.1955      69 -81.5961      70 -81.5923
      71 -81.8255      72 -82.0853      73 -93.3143      74 -93.1944      75 -93.1584
      76 -93.1273      77 -93.2772      78 -93.1791      79 -93.3145      80 -93.1940
      81 -93.1576      82 -93.1269      83 -93.2773      84 -93.1794      85 -49.8775
      86 -49.8535      87 -49.6734      88 -50.3164      89 -50.3745      90 -50.1196
      91 -49.8779      92 -49.8527      93 -49.6733      94 -50.3174      95 -50.3749
      96 -50.1189      97 -53.5271      98 -53.4210      99 -53.5182     100 -53.6040
     101 -53.5273     102 -53.4215     103 -53.5175     104 -53.6046     105-160.1295
     106-160.6363     107-159.9468     108-160.5338     109-160.1297     110-160.6359
     111-159.9468     112-160.5353
```

With these settings the largest force in the small cell was 0.179 eV/Å, so its atoms were relaxed again, which left 0.014 eV/Å on a 4×2×2 mesh. All the work on the small cell took 63 min of wall time on 60 CPU cores. The perfect supercell's energy is −961.1503 eV, or −8.5817 eV per atom, against −480.5770/56 = −8.5817 from the small cell on that mesh. Defects are compared with the perfect supercell, and the second sampling shows how much of that difference cancels. The ions' moments start parallel. A Hubbard term is added, with U − J = 2.5 eV on the d shell of Cr (fitted so that the shell has HSE06's moment), in the crystal and in every phase that holds that element.

A defect's formation energy is

E_f = E_defect − E_perfect + E_corr − Σ n_i μ_i + q (E_v + E_F),

where n_i atoms of element i are added from a reservoir at the chemical potential μ_i, q is the defect's charge, E_v is the top of the valence band, E_F is the Fermi level above it, and E_corr removes what the charge owes to the cell's finite size. The sections that follow find each term.

### The band edges and the screening

These are the small cell's levels, in eV, at the k-points that hold the valence band's top and the conduction band's bottom.

```
 spin component 1
 k-point    10 :       0.0000    0.5000    0.5000
  band No.  band energies     occupation
    227       0.5296      1.00000
    228       0.9223      1.00000
    229       1.1647      1.00000
    230       1.3177      1.00000
    231       4.1255      0.00000
    232       4.2865      0.00000
    233       4.3245      0.00000

 spin component 1
 k-point     3 :       0.5000    0.0000    0.0000
  band No.  band energies     occupation
    228       0.4296      1.00000
    229       0.7551      1.00000
    230       0.8976      1.00000
    231       3.9306      0.00000
    232       4.2933      0.00000
    233       4.5692      0.00000
    234       4.5777      0.00000
```

In the small cell the valence band's top is at 1.318 eV and the conduction band's bottom at 3.931 eV, from the cell's mean electrostatic potential. That is a gap of 2.61 eV with the Hubbard term, against 2.34 eV with the fuller PAW datasets and cutoff of the crystal's own relaxation and no such term.

The edges aren't shifted to a hybrid functional's here, so E_v = 1.318 eV and the gap of 2.61 eV are those of r²SCAN+rVV10+U. The calculation of the optical properties, which has its error bar, gave this polymorph an HSE06 gap of 3.44 eV, 0.83 eV wider than the one used here. So a level's distance from an edge may be off by about that much, and the free carriers are probably overcounted.

A charged defect is screened by both the electrons and the relaxed ions, so its correction needs the static permittivity.

The tensor is the one that DFT gave for this polymorph's dielectric response, and its principal values are 5.7, 6.2 and 7.6.

| Static permittivity | x | y | z |
|---|---|---|---|
| x | 7.55 | 0.23 | −0.22 |
| y | 0.23 | 5.86 | 0.20 |
| z | −0.22 | 0.20 | 6.11 |

### The chemical potentials

The potentials must add up to the crystal's energy, and mustn't be so high that another phase would grow instead. From the competing phases that the structure search had relaxed in its learned potential, those that bound this region were picked, with the pure elements, and calculated with the supercells' settings. Each takes the form that that potential puts lowest at 0 K, or a nearly equal one, so molecular elements are solids or lone molecules with no thermal energy. A U suits ions and not metals, so the pure metals that have one, and their alloys, may be far too high, the more so if they ran without moments. That shifts their Δμ and every value against the pure elements, but cancels under any condition that those phases don't bound. A phase whose cell had already been relaxed in DFT, for the crystal's stability, keeps that cell, and only its atoms move.

VASP's last line for each phase is this, with the cell that it's for.

```
Cr2F6           1 F= -.69309232E+02 E0= -.69309232E+02  d E =-.261979E-29  mag=     6.0000
Cr4S6           1 F= -.11072134E+03 E0= -.11072134E+03  d E =-.740878E-24  mag=    12.0000
F4              1 F= -.11426469E+02 E0= -.11426469E+02  d E =-.148604E-58
Ca1F2           1 F= -.25227987E+02 E0= -.25227987E+02  d E =-.231537E-21
F6Sc2           1 F= -.73146587E+02 E0= -.73146587E+02  d E =-.182136E-19
S3F18           1 F= -.11433234E+03 E0= -.11433234E+03  d E =-.302628E-17
F6Sc1Cr1        1 F= -.71261832E+02 E0= -.71261832E+02  d E =-.926787E-27  mag=     3.0000
Sc2             1 F= -.22176617E+02 E0= -.22167496E+02  d E =-.182422E-01
Cr1             1 F= -.11787879E+02 E0= -.11787307E+02  d E =-.114522E-02
S32             1 F= -.25209725E+03 E0= -.25209725E+03  d E =-.267840E-29
Ca1             1 F= -.67510948E+01 E0= -.67486531E+01  d E =-.488345E-02
```

A phase's energy is its E0 over its atoms, and its formation energy is that less the pure elements' in the same proportions. For the crystal that is −8.5817 − (0.1071 × (−6.7487) + 0.0714 × (−11.0837) + 0.0714 × (−11.7873) + 0.1071 × (−7.8780) + 0.6429 × (−2.8566)) = −3.545 eV per atom.

| Phase | Space group | Energy (eV/atom) | Formation energy (eV/atom) | In the learned potential | Source |
|---|---|---|---|---|---|
| CrF₃ | R-3c | −8.6637 | −3.574 | −2.918 | DFT |
| Cr₂S₃ | R-3 | −11.0721 | −1.630 | −0.886 | DFT |
| F | C2/c | −2.8566 | 0.000 | 0.000 | DFT |
| CaF₂ | Fm-3m | −8.4093 | −4.255 | −4.237 | DFT |
| ScF₃ | R-3c | −9.1433 | −4.230 | −4.241 | DFT |
| SF₆ | C2/m | −5.4444 | −1.870 | −1.846 | DFT |
| ScCrF₆ | R-3 | −8.9077 | −3.906 | −3.582 | DFT |
| Sc | P6_3/mmc | −11.0837 | 0.000 | 0.000 | DFT |
| Cr | Im-3m | −11.7873 | 0.000 | 0.000 | DFT |
| S | Fddd | −7.8780 | 0.000 | 0.000 | DFT |
| Ca | Fm-3m | −6.7487 | 0.000 | 0.000 | DFT |
| Ca₃Sc₂Cr₂S₃F₁₈ | P1 | −8.5817 | −3.545 |  | DFT |

With these settings the crystal lies 55 meV per atom above a mixture of CaF₂, ScCrF₆ and S, so no chemical potentials make it stable. A choice has to be made, and the one made here is to raise every other phase by those 55 meV per atom. The crystal then just touches that mixture, and the potentials can move only as far as the mixture's own can. This describes a metastable crystal that is kept from splitting, and a potential can exceed its pure element's by that much.

Writing Δμ for a potential less the pure element's, the crystal requires 0.1071 Δμ(Ca) + 0.0714 Δμ(Sc) + 0.0714 Δμ(Cr) + 0.1071 Δμ(S) + 0.6429 Δμ(F) = −3.545 eV. The region's corners are these, in eV.

| Δμ(Ca) | Δμ(Sc) | Δμ(Cr) | Δμ(S) | Δμ(F) | Phases that it touches |
|---|---|---|---|---|---|
| −8.35 | −10.35 | −7.70 | 0.06 | −2.13 | CrF₃, CaF₂, SF₆, ScCrF₆, S |
| −8.35 | −10.32 | −7.73 | 0.06 | −2.13 | CaF₂, ScF₃, SF₆, ScCrF₆, S |
| −5.87 | −6.61 | −4.02 | 0.06 | −3.36 | Cr₂S₃, CaF₂, ScF₃, ScCrF₆, S |
| −5.90 | −6.68 | −4.02 | 0.06 | −3.35 | CrF₃, Cr₂S₃, CaF₂, ScCrF₆, S |

Two conditions are followed in full, each the mean of the corners at one extreme. F-rich, where the crystal touches CaF₂, SF₆, ScCrF₆ and S, has Δμ = −8.35 eV for Ca, −10.33 eV for Sc, −7.71 eV for Cr, 0.06 eV for S and −2.13 eV for F. F-poor, where the crystal touches Cr₂S₃, CaF₂, ScCrF₆ and S, has Δμ = −5.88 eV for Ca, −6.64 eV for Sc, −4.02 eV for Cr, 0.06 eV for S and −3.36 eV for F.

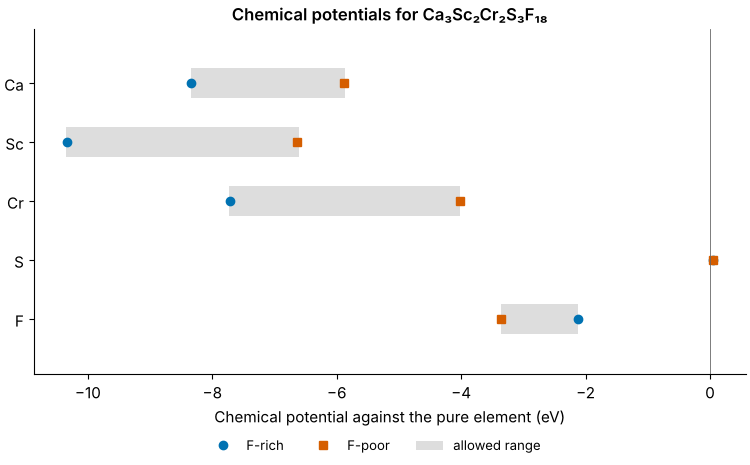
The range over which each element's chemical potential can vary, and its values under the two conditions that are used. The ranges aren't independent, since the potentials must add up to the crystal's own energy.

### Choosing each defect's site

The small cell has 56 distinct sites, and the widest corners of the atoms' Voronoi cells give 8 distinct voids. Its vectors are (6.422, −0.009, 0.000), (0.758, 11.157, 0.011) and (1.638, 2.894, 11.306) Å.

| Site | Fractional coordinates | In the small cell | Nearest atom (Å) |
|---|---|---|---|
| Ca1 | 0.876 0.521 0.082 | 1 |  |
| Ca2 | 0.082 0.080 0.165 | 1 |  |
| Ca3 | 0.636 0.206 0.004 | 1 |  |
| Ca4 | 0.600 0.350 0.703 | 1 |  |
| Ca5 | 0.112 0.746 0.289 | 1 |  |
| Ca6 | 0.193 0.461 0.529 | 1 |  |
| Sc1 | 0.380 0.030 0.857 | 1 |  |
| Sc2 | 0.607 0.932 0.295 | 1 |  |
| Sc3 | 0.398 0.354 0.219 | 1 |  |
| Sc4 | 0.669 0.566 0.368 | 1 |  |
| Cr1 | 0.878 0.887 0.003 | 1 |  |
| Cr2 | 0.461 0.131 0.516 | 1 |  |
| Cr3 | 0.116 0.338 0.872 | 1 |  |
| Cr4 | 0.963 0.251 0.446 | 1 |  |
| S1 | 0.172 0.726 0.552 | 1 |  |
| S2 | 0.634 0.600 0.813 | 1 |  |
| S3 | 0.871 0.803 0.583 | 1 |  |
| S4 | 0.335 0.685 0.814 | 1 |  |
| S5 | 0.338 0.802 0.652 | 1 |  |
| S6 | 0.814 0.756 0.760 | 1 |  |
| F1 | 0.346 0.215 0.154 | 1 |  |
| F2 | 0.703 0.094 0.196 | 1 |  |
| F3 | 0.034 0.486 0.913 | 1 |  |
| F4 | 0.511 0.991 0.446 | 1 |  |
| F5 | 0.505 0.227 0.357 | 1 |  |
| F6 | 0.678 0.866 0.144 | 1 |  |
| F7 | 0.776 0.384 0.384 | 1 |  |
| F8 | 0.185 0.367 0.376 | 1 |  |
| F9 | 0.091 0.858 0.106 | 1 |  |
| F10 | 0.875 0.721 0.998 | 1 |  |
| F11 | 0.927 0.321 0.583 | 1 |  |
| F12 | 0.932 0.586 0.445 | 1 |  |
| F13 | 0.001 0.196 0.307 | 1 |  |
| F14 | 0.312 0.924 0.266 | 1 |  |
| F15 | 0.544 0.504 0.539 | 1 |  |
| F16 | 0.190 0.464 0.139 | 1 |  |
| F17 | 0.233 0.424 0.717 | 1 |  |
| F18 | 0.621 0.748 0.372 | 1 |  |
| F19 | 0.346 0.597 0.362 | 1 |  |
| F20 | 0.838 0.335 0.833 | 1 |  |
| F21 | 0.915 0.913 0.316 | 1 |  |
| F22 | 0.402 0.342 0.901 | 1 |  |
| F23 | 0.573 0.503 0.226 | 1 |  |
| F24 | 0.191 0.186 0.823 | 1 |  |
| F25 | 0.118 0.926 0.878 | 1 |  |
| F26 | 0.604 0.158 0.816 | 1 |  |
| F27 | 0.165 0.127 0.512 | 1 |  |
| F28 | 0.641 0.370 0.088 | 1 |  |
| F29 | 0.634 0.920 0.913 | 1 |  |
| F30 | 0.754 0.135 0.524 | 1 |  |
| F31 | 0.889 0.054 0.003 | 1 |  |
| F32 | 0.431 0.037 0.679 | 1 |  |
| F33 | 0.360 0.065 0.017 | 1 |  |
| F34 | 0.004 0.257 0.029 | 1 |  |
| F35 | 0.896 0.625 0.230 | 1 |  |
| F36 | 0.420 0.277 0.572 | 1 |  |
| void 1 | 0.428 0.698 0.042 | 1 | 2.86 |
| void 2 | 0.468 0.623 0.021 | 1 | 2.6 |
| void 3 | 0.942 0.981 0.685 | 1 | 2.59 |
| void 4 | 0.934 0.070 0.712 | 1 | 2.56 |
| void 5 | 0.411 0.712 0.134 | 1 | 2.54 |
| void 6 | 0.888 0.523 0.665 | 1 | 2.49 |
| void 7 | 0.253 0.682 0.028 | 1 | 2.49 |
| void 8 | 0.796 0.981 0.708 | 1 | 2.43 |

Every vacancy, interstitial and antisite was first relaxed, shaken and neutral, in the potential PET-MAD, with the far atoms held, and the lowest site of each kind went on to DFT. Cations and anions were put on one another's sites only where their electronegativities are close. Such a potential knows no charge states, so a charged defect may prefer another site. The table gives the energy that it returned for each, in eV, with a star where the relaxation hadn't ended. The perfect supercell's was −715.341.

| Defect | Sites | Chosen |
|---|---|---|
| Ca vacancy | Ca1 −705.874; Ca2 −705.633; Ca3 −705.818; Ca4 −706.400; Ca5 −706.414; Ca6 −706.583 | Ca6 |
| Ca interstitial | void 1 −721.115; void 2 −721.074; void 3 −721.523; void 4 −721.678; void 5 −721.102; void 6 −720.025; void 7 −720.972; void 8 −721.506 | void 4 |
| Ca-on-Sc antisite | Sc1 −711.412; Sc2 −710.893; Sc3 −710.915; Sc4 −710.934 | Sc1 |
| Ca-on-Cr antisite | Cr1 −712.954; Cr2 −712.789; Cr3 −712.286; Cr4 −712.724 | Cr1 |
| Sc vacancy | Sc1 −701.082; Sc2 −700.032; Sc3 −700.173*; Sc4 −699.914 | Sc1 |
| Sc interstitial | void 1 −722.890; void 2 −721.961; void 3 −722.863; void 4 −723.227; void 5 −722.885; void 6 −723.541*; void 7 −723.012; void 8 −722.999 | void 6 |
| Sc-on-Ca antisite | Ca1 −718.377; Ca2 −718.289; Ca3 −718.505; Ca4 −718.090; Ca5 −718.085; Ca6 −718.362 | Ca3 |
| Sc-on-Cr antisite | Cr1 −717.703; Cr2 −717.188; Cr3 −717.421; Cr4 −717.117 | Cr1 |
| Cr vacancy | Cr1 −700.736; Cr2 −702.240; Cr3 −700.630; Cr4 −702.851 | Cr4 |
| Cr interstitial | void 1 −722.532*; void 2 −722.474*; void 3 −723.025*; void 4 −722.561; void 5 −720.524; void 6 −722.867*; void 7 −724.420*; void 8 −722.099* | void 7 |
| Cr-on-Ca antisite | Ca1 −715.675; Ca2 −715.394; Ca3 −715.484; Ca4 −715.609; Ca5 −715.619; Ca6 −716.750 | Ca6 |
| Cr-on-Sc antisite | Sc1 −713.436; Sc2 −713.257; Sc3 −713.019; Sc4 −712.786 | Sc1 |
| S vacancy | S1 −710.851; S2 −710.704; S3 −710.841; S4 −710.695; S5 −710.696; S6 −710.855 | S6 |
| S interstitial | void 1 −718.788; void 2 −718.487; void 3 −718.525; void 4 −718.509; void 5 −718.752*; void 6 −718.889; void 7 −718.795; void 8 −718.080 | void 6 |
| S-on-F antisite | F1 −711.540; F2 −711.840; F3 −713.743; F4 −713.580; F5 −712.909; F6 −713.716; F7 −713.425; F8 −712.882; F9 −713.847; F10 −713.869; F11 −713.506; F12 −712.149; F13 −713.746; F14 −711.641; F15 −712.175; F16 −712.606; F17 −713.214; F18 −712.059; F19 −712.249; F20 −713.297; F21 −712.122; F22 −713.582; F23 −712.750; F24 −713.765; F25 −714.113; F26 −712.067; F27 −714.700; F28 −711.645; F29 −713.923; F30 −714.579; F31 −713.037; F32 −713.582; F33 −711.821; F34 −713.143; F35 −711.608; F36 −712.929 | F27 |
| F vacancy | F1 −708.601; F2 −708.608; F3 −708.364; F4 −707.671; F5 −708.144; F6 −708.312; F7 −708.449; F8 −708.123*; F9 −708.152; F10 −708.243; F11 −708.346*; F12 −708.326; F13 −708.558; F14 −707.674; F15 −708.044; F16 −707.982; F17 −707.798; F18 −708.391; F19 −708.564; F20 −707.996; F21 −708.284; F22 −708.078; F23 −708.736; F24 −708.120; F25 −708.086*; F26 −708.493; F27 −707.497; F28 −708.708; F29 −708.292; F30 −707.372; F31 −708.525; F32 −707.910*; F33 −708.212; F34 −708.340; F35 −708.307; F36 −708.072 | F23 |
| F interstitial | void 1 −719.855; void 2 −719.483; void 3 −718.885; void 4 −718.012*; void 5 −719.841; void 6 −720.212; void 7 −720.210; void 8 −718.886 | void 6 |
| F-on-S antisite | S1 −714.394; S2 −714.184*; S3 −714.152*; S4 −714.070; S5 −714.477*; S6 −714.383 | S5 |

Together these 166 relaxations took 8 min of wall time on 60 CPU cores.

### How a charged supercell is read

A charged supercell has a neutralising background, and its charge meets its own images. The correction is that of Kumagai and Oba: the energy of a point charge's lattice in the permittivity above is taken away, and so is q times the constant by which the potential at the far atoms differs from that point charge's. The scatter about that constant, to which strain, shifted layers and any carrier held far from the defect also add, goes into the error bar. One thing is added to their method. A host atom whose potential misses the far atoms' median by over 1.5 V, and five times their median miss, has usually changed its charge or its bonds. So it and its nearest neighbours aren't counted among the far atoms.

Each defect's orbitals are measured from the perfect supercell's highest filled level, 1.258 eV, after aligning the two cells' mean potentials. Those well inside its gap, which ends at 2.69 eV on this scale, are listed, with the last filled and first empty ones. That highest level isn't E_v, since the supercell's one k-point misses the true band edges. In the same functional those lie at 0.06 and 2.67 eV on this scale. Atoms are numbered as in each supercell.

An orbital spans 1/Σw² atoms, where w are its shares in the atoms' spheres. The perfect supercell's highest filled and lowest empty orbitals span 10.2 and 5.1. A carrier counts as gone to a band if its orbital spans over 40% as many atoms as that band's, and lies no more than 0.35 eV into the gap from it. If the orbital closely resembles the band's own, twice that depth is allowed. An orbital that spans at most 12 atoms, and is centred within 3.2 Å of the defect, always counts as the defect's own. So does one that is mostly on a single ion, or whose band's edge is itself a level of single ions.

### The defects, one by one

Each energy's error bar adds these in quadrature, in this order: its change with the second sampling of k, the charge times the scatter of the far atoms' potentials, and the energy that the optimiser still expected to gain, or that of the last three steps where a large force was left. The sum goes up to the next 0.01 eV, unless it's within 0.003 eV of the one below, and is never under 0.01 eV. In VASP's lines F is the free energy and E0 the energy without smearing, which is the one used, and the count of steps starts again whenever the program did. Each defect's first charges were guessed from its ions' nominal charges or valence electrons, and go up to three steps towards neutral or just past it. The cheaper defects at least got a further charge where the last was stable and wouldn't repel another carrier, or lost a carrier to a band, and some a second start where two charges had relaxed to different structures. A transition level's error bar is found in the same way, from the difference of its two states' changes with k and from their other parts, over the change of charge.

The nominal charges, +2 for Ca, +3 for Sc, +6 for Cr, −2 for S and −1 for F, balance the formula and choose the charges and dopants that are tried. They needn't be the ions' real ones.

#### The Ca vacancy, on site Ca6

##### Charge 0

VASP printed this energy after each step of the relaxation, in eV, and then these last iterations.

```
   1 F= -.94335256E+03 E0= -.94334872E+03  d E =-.767286E-02  mag=    22.0000
   1 F= -.94406136E+03 E0= -.94405947E+03  d E =-.944061E+03  mag=    22.0000
   2 F= -.94437796E+03 E0= -.94437796E+03  d E =-.944378E+03  mag=    22.0000
   3 F= -.94452581E+03 E0= -.94452581E+03  d E =-.944526E+03  mag=    22.0000
   4 F= -.94463831E+03 E0= -.94463831E+03  d E =-.944638E+03  mag=    22.0000
   5 F= -.94469072E+03 E0= -.94469072E+03  d E =-.944691E+03  mag=    22.0000
   6 F= -.94472225E+03 E0= -.94472225E+03  d E =-.944722E+03  mag=    22.0000
   7 F= -.94472536E+03 E0= -.94472536E+03  d E =-.944725E+03  mag=    22.0000
   8 F= -.94474740E+03 E0= -.94474740E+03  d E =-.944747E+03  mag=    22.0000
   9 F= -.94475501E+03 E0= -.94475501E+03  d E =-.944755E+03  mag=    22.0000
  10 F= -.94473995E+03 E0= -.94473995E+03  d E =-.944740E+03  mag=    22.0000
  11 F= -.94477043E+03 E0= -.94477043E+03  d E =-.944770E+03  mag=    22.0000
  12 F= -.94443631E+03 E0= -.94443631E+03  d E =-.944436E+03  mag=    22.0000
  13 F= -.94476830E+03 E0= -.94476830E+03  d E =-.944768E+03  mag=    22.0000
  14 F= -.94472566E+03 E0= -.94472566E+03  d E =-.944726E+03  mag=    22.0000
  15 F= -.94476459E+03 E0= -.94476459E+03  d E =-.944765E+03  mag=    22.0000
  16 F= -.94476514E+03 E0= -.94476514E+03  d E =-.944765E+03  mag=    22.0000
  17 F= -.94475825E+03 E0= -.94475825E+03  d E =-.944758E+03  mag=    22.0000
  18 F= -.94464065E+03 E0= -.94464065E+03  d E =-.944641E+03  mag=    22.0000
   1 F= -.94475971E+03 E0= -.94475971E+03  d E =-.278303E-15  mag=    22.0000

       N       E                     dE             d eps       ncg     rms          rms(c)
DAV:   1    -0.944759656221E+03   -0.94476E+03   -0.15479E-03  1168   0.124E-01    0.349E-02
DAV:   2    -0.944759695272E+03   -0.39051E-04   -0.34916E-04  1056   0.917E-02    0.313E-02
DAV:   3    -0.944759713569E+03   -0.18297E-04   -0.18318E-04  1048   0.548E-02
   1 F= -.94475971E+03 E0= -.94475971E+03  d E =-.278303E-15  mag=    22.0000

  free  energy   TOTEN  =      -944.75971357 eV
  energy  without entropy=     -944.75971357  energy(sigma->0) =     -944.75971357
```

It started from PET-MAD's structure, with the bonds round one or two ions bent to hold the extra charge, slightly shaken. In 20 steps F fell by 1.41 eV, E0 ended at −944.7597 eV, and the largest force ended at 0.344 eV/Å. The cell's moment is 22.00 μB, against 24.00 without the defect. The relaxation and the second sampling of k took 214 min of wall time on 16 CPU cores.

Its atoms are F 1 to 72, S 73 to 84, Ca 85 to 95, Sc 96 to 103 and Cr 104 to 111. These are the relaxed atoms nearest to the defect, and any others that moved far, with the moments that VASP found in their spheres.

| Atom | From the defect (Å) | Offset x, y, z (Å) | Moved (Å) | Moment (μB) |
|---|---|---|---|---|
| F17 | 2.21 | 0.52 0.18 2.15 | 0.06 | −0.01 |
| F8 | 2.29 | −0.33 −1.46 −1.73 | 0.07 | 0.01 |
| F47 | 2.45 | −1.80 −1.51 0.72 | 0.18 | 0.02 |
| F19 | 2.52 | 0.93 1.27 −1.98 | 0.28 | −0.01 |
| F48 | 2.53 | −1.83 1.43 −0.99 | 0.29 | −0.01 |
| S73 | 2.60 | −0.15 2.56 0.43 | 0.55 | −0.12 |
| F15 | 2.60 | 2.49 0.71 0.23 | 0.30 | 0.00 |
| F36 | 2.64 | 1.57 −2.06 0.51 | 0.24 | 0.02 |
| Cr111 | 3.15 | −1.69 −2.51 −0.87 | 0.15 | 2.71 |
| Ca88 | 3.36 | 2.67 −0.74 1.90 | 0.15 | 0.00 |
| Sc99 | 3.38 | 2.82 0.71 −1.72 | 0.13 | 0.00 |
| F43 | 3.55 | −2.95 −1.22 −1.55 | 0.11 | 0.01 |
| Ca89 | 3.73 | −0.72 2.42 −2.74 | 0.06 | 0.00 |
| F27 | 3.81 | −0.42 −3.78 −0.14 | 0.08 | 0.02 |
| S77 | 4.07 | 1.41 3.64 1.16 | 0.54 | −0.14 |
| S76 | 4.39 | 1.59 2.79 3.00 | 0.58 | −0.28 |
| S78 | 6.59 | 4.40 4.21 2.51 | 0.35 | −0.05 |

VASP's levels round the last filled one were these, in eV.

```
 spin component 1
 k-point     1 :       0.1880    0.2700    0.2080
  band No.  band energies     occupation
    449      -0.1097      1.00000
    450      -0.0515      1.00000
    451      -0.0188      1.00000
    452       0.0017      1.00000
    453       0.0739      1.00000
    454       0.1700      1.00000
    455       0.6107      0.00000
    456       1.0566      0.00000
    457       3.4179      0.00000
    458       3.7088      0.00000
    459       3.8966      0.00000
    460       4.0253      0.00000
 spin component 2
 k-point     1 :       0.1880    0.2700    0.2080
  band No.  band energies     occupation
    427      -0.6622      1.00000
    428      -0.5186      1.00000
    429      -0.2981      1.00000
    430      -0.1132      1.00000
    431       0.0362      1.00000
    432       0.3864      1.00000
    433       3.2800      0.00000
    434       3.5639      0.00000
    435       3.7742      0.00000
    436       3.9269      0.00000
    437       4.0866      0.00000
    438       4.2713      0.00000
```

The mean potential at the atoms differs from the perfect cell's so that +0.071 eV is added to each, and the perfect cell's highest filled level, 1.258 eV, is taken away. The shares are from VASP's projections on the atoms.

| Spin | Band | Level (eV) | Filling | Atoms spanned | Largest shares |
|---|---|---|---|---|---|
| up | 454 | −1.02 | 1.00 | 7.9 | Cr106 31%, F17 8%, S82 8% |
| up | 455 | −0.58 | 0.00 | 11.5 | S75 14%, S82 14%, S76 13% |
| up | 457 | 2.23 | 0.00 | 6 | S78 25%, S74 20%, S77 18% |
| up | 458 | 2.52 | 0.00 | 11.3 | S79 13%, S75 12%, S76 11% |
| down | 432 | −0.80 | 1.00 | 10.1 | S73 16%, S77 14%, S81 13% |
| down | 433 | 2.09 | 0.00 | 5.6 | S78 26%, S77 21%, S74 19% |
| down | 434 | 2.38 | 0.00 | 10.2 | S76 15%, S74 15%, S73 11% |
| down | 435 | 2.59 | 0.00 | 9.5 | S83 18%, S82 16%, S79 11% |

The orbital that holds the hole, or part of it, spans 11.5 atoms and lies near the valence band's edge, so the hole has gone to the band. From this start the defect doesn't localise that carrier, so this isn't counted as a charge state of its own. The carrier is taken as free, which leaves out any weaker binding.

##### Charge −1

VASP printed this energy after each step of the relaxation, in eV, and then these last iterations.

```
   1 F= -.94180274E+03 E0= -.94179934E+03  d E =-.679617E-02  mag=    24.6598
   1 F= -.94370895E+03 E0= -.94370895E+03  d E =-.943709E+03  mag=    22.9969
   2 F= -.94378467E+03 E0= -.94378467E+03  d E =-.943785E+03  mag=    22.9990
   3 F= -.94395701E+03 E0= -.94395701E+03  d E =-.943957E+03  mag=    22.9996
   4 F= -.94397822E+03 E0= -.94397822E+03  d E =-.943978E+03  mag=    22.9986
   5 F= -.94403152E+03 E0= -.94403152E+03  d E =-.944032E+03  mag=    22.9994
   6 F= -.94402016E+03 E0= -.94402016E+03  d E =-.944020E+03  mag=    22.9994
   7 F= -.94406746E+03 E0= -.94406746E+03  d E =-.944067E+03  mag=    22.9989
   8 F= -.94406824E+03 E0= -.94406824E+03  d E =-.944068E+03  mag=    22.9996
   9 F= -.94407688E+03 E0= -.94407688E+03  d E =-.944077E+03  mag=    23.0008
  10 F= -.94408030E+03 E0= -.94408030E+03  d E =-.944080E+03  mag=    23.0003
  11 F= -.94408771E+03 E0= -.94408771E+03  d E =-.944088E+03  mag=    22.9999
  12 F= -.94408642E+03 E0= -.94408642E+03  d E =-.944086E+03  mag=    23.0001
  13 F= -.94408953E+03 E0= -.94408953E+03  d E =-.944090E+03  mag=    23.0001
  14 F= -.94408394E+03 E0= -.94408394E+03  d E =-.944084E+03  mag=    23.0003
  15 F= -.94409427E+03 E0= -.94409427E+03  d E =-.944094E+03  mag=    23.0000
  16 F= -.94409369E+03 E0= -.94409369E+03  d E =-.944094E+03  mag=    23.0000
  17 F= -.94409860E+03 E0= -.94409860E+03  d E =-.944099E+03  mag=    23.0000
  18 F= -.94410203E+03 E0= -.94410203E+03  d E =-.944102E+03  mag=    23.0002
   1 F= -.94410462E+03 E0= -.94410462E+03  d E =-.119007E-38  mag=    23.0000
   1 F= -.94370605E+03 E0= -.94370605E+03  d E =-.324241E-38  mag=    23.0000
   1 F= -.94410595E+03 E0= -.94410595E+03  d E =-.306967E-28  mag=    23.0000

       N       E                     dE             d eps       ncg     rms          rms(c)
...
DAV:  14    -0.944103675744E+03   -0.18112E-02   -0.30821E-02  3384   0.544E-01    0.437E-01
DAV:  15    -0.944104231207E+03   -0.55546E-03   -0.64490E-03  2752   0.354E-01    0.258E-01
DAV:  16    -0.944104504810E+03   -0.27360E-03   -0.12218E-02  2544   0.464E-01    0.184E-01
DAV:  17    -0.944105698805E+03   -0.11940E-02   -0.12707E-02  2984   0.281E-01    0.158E-01
DAV:  18    -0.944105963075E+03   -0.26427E-03   -0.15517E-03  1792   0.100E-01    0.133E-01
DAV:  19    -0.944105950723E+03    0.12352E-04   -0.26315E-04  1104   0.732E-02
   1 F= -.94410595E+03 E0= -.94410595E+03  d E =-.306967E-28  mag=    23.0000

  free  energy   TOTEN  =      -944.10595072 eV
  energy  without entropy=     -944.10595072  energy(sigma->0) =     -944.10595072
```

It started from the perfect crystal's positions, with the bonds round one or two ions bent to hold the extra charge, slightly shaken. In 22 steps F fell by 2.30 eV, E0 ended at −944.1060 eV, and the largest force ended at 0.075 eV/Å. The cell's moment is 23.00 μB, against 24.00 without the defect. The relaxation and the second sampling of k took 94 min of wall time on 16 CPU cores.

Its atoms are F 1 to 72, S 73 to 84, Ca 85 to 95, Sc 96 to 103 and Cr 104 to 111. These are the relaxed atoms nearest to the defect, and any others that moved far, with the moments that VASP found in their spheres.

| Atom | From the defect (Å) | Offset x, y, z (Å) | Moved (Å) | Moment (μB) |
|---|---|---|---|---|
| F17 | 2.21 | 0.54 0.17 2.14 | 0.06 | 0.01 |
| F8 | 2.24 | −0.30 −1.41 −1.71 | 0.13 | 0.01 |
| F47 | 2.44 | −1.81 −1.47 0.72 | 0.16 | 0.02 |
| F48 | 2.54 | −1.85 1.41 −1.01 | 0.29 | 0.00 |
| F15 | 2.56 | 2.46 0.68 0.21 | 0.27 | 0.00 |
| F19 | 2.62 | 0.96 1.30 −2.06 | 0.36 | 0.00 |
| S73 | 2.63 | −0.01 2.60 0.45 | 0.47 | −0.07 |
| F36 | 2.68 | 1.61 −2.08 0.53 | 0.28 | 0.02 |
| Cr111 | 3.10 | −1.67 −2.46 −0.87 | 0.20 | 2.71 |
| Ca88 | 3.36 | 2.66 −0.71 1.92 | 0.14 | 0.00 |
| Sc99 | 3.37 | 2.82 0.67 −1.72 | 0.13 | 0.00 |
| F43 | 3.55 | −2.94 −1.21 −1.58 | 0.12 | 0.01 |
| Ca89 | 3.73 | −0.72 2.44 −2.72 | 0.04 | 0.00 |
| F27 | 3.76 | −0.41 −3.73 −0.14 | 0.12 | 0.02 |

VASP's levels round the last filled one were these, in eV.

```
 spin component 1
 k-point     1 :       0.1880    0.2700    0.2080
  band No.  band energies     occupation
    450      -0.0047      1.00000
    451       0.0871      1.00000
    452       0.2124      1.00000
    453       0.2794      1.00000
    454       0.4017      1.00000
    455       0.5456      1.00000
    456       1.0361      0.00000
    457       3.8560      0.00000
    458       3.9644      0.00000
    459       4.1248      0.00000
    460       4.1610      0.00000
    461       4.2010      0.00000
 spin component 2
 k-point     1 :       0.1880    0.2700    0.2080
  band No.  band energies     occupation
    427      -0.1576      1.00000
    428       0.0463      1.00000
    429       0.1256      1.00000
    430       0.2299      1.00000
    431       0.4049      1.00000
    432       0.6651      1.00000
    433       3.8175      0.00000
    434       4.0868      0.00000
    435       4.2537      0.00000
    436       4.2964      0.00000
    437       4.4430      0.00000
    438       4.7023      0.00000
```

The mean potential at the atoms differs from the perfect cell's so that +0.082 eV is added to each, and the perfect cell's highest filled level, 1.258 eV, is taken away. The shares are from VASP's projections on the atoms.

| Spin | Band | Level (eV) | Filling | Atoms spanned | Largest shares |
|---|---|---|---|---|---|
| up | 455 | −0.63 | 1.00 | 10.4 | S82 14%, S73 14%, S76 13% |
| up | 456 | −0.14 | 0.00 | 10.2 | S81 19%, S77 12%, S73 10% |
| down | 432 | −0.51 | 1.00 | 11.3 | S81 13%, S75 11%, S76 11% |
| down | 433 | 2.64 | 0.00 | 11.6 | S79 15%, S83 10%, S75 10% |

The orbital that holds the hole, or part of it, spans 10.2 atoms and lies near the valence band's edge, so the hole has gone to the band. From this start the defect doesn't localise that carrier, so this isn't counted as a charge state of its own. The carrier is taken as free, which leaves out any weaker binding.

##### Charge −2

VASP printed this energy after each step of the relaxation, in eV, and then these last iterations.

```
   1 F= -.94122599E+03 E0= -.94122599E+03  d E =-.340273E-86  mag=    24.0006
   1 F= -.94252342E+03 E0= -.94252342E+03  d E =-.942523E+03  mag=    24.0000
   2 F= -.94275363E+03 E0= -.94275363E+03  d E =-.942754E+03  mag=    24.0000
   3 F= -.94273206E+03 E0= -.94273206E+03  d E =-.942732E+03  mag=    24.0000
   4 F= -.94292498E+03 E0= -.94292498E+03  d E =-.942925E+03  mag=    24.0000
   5 F= -.94288924E+03 E0= -.94288924E+03  d E =-.942889E+03  mag=    24.0000
   6 F= -.94296907E+03 E0= -.94296907E+03  d E =-.942969E+03  mag=    24.0000
   7 F= -.94296998E+03 E0= -.94296998E+03  d E =-.942970E+03  mag=    24.0000
   8 F= -.94298328E+03 E0= -.94298328E+03  d E =-.942983E+03  mag=    24.0000
   9 F= -.94298887E+03 E0= -.94298887E+03  d E =-.942989E+03  mag=    24.0000
  10 F= -.94299488E+03 E0= -.94299488E+03  d E =-.942995E+03  mag=    24.0000
  11 F= -.94300292E+03 E0= -.94300292E+03  d E =-.943003E+03  mag=    24.0000
  12 F= -.94300877E+03 E0= -.94300877E+03  d E =-.943009E+03  mag=    24.0000
  13 F= -.94301846E+03 E0= -.94301846E+03  d E =-.943018E+03  mag=    24.0000
  14 F= -.94302717E+03 E0= -.94302717E+03  d E =-.943027E+03  mag=    24.0000
  15 F= -.94303509E+03 E0= -.94303509E+03  d E =-.943035E+03  mag=    24.0000
  16 F= -.94297750E+03 E0= -.94297750E+03  d E =-.942977E+03  mag=    24.0000
  17 F= -.94304361E+03 E0= -.94304361E+03  d E =-.943044E+03  mag=    24.0000
  18 F= -.94302356E+03 E0= -.94302356E+03  d E =-.943024E+03  mag=    24.0000
  19 F= -.94305207E+03 E0= -.94305207E+03  d E =-.943052E+03  mag=    24.0000
  20 F= -.94304598E+03 E0= -.94304598E+03  d E =-.943046E+03  mag=    24.0000
  21 F= -.94305658E+03 E0= -.94305658E+03  d E =-.943057E+03  mag=    24.0000
  22 F= -.94305735E+03 E0= -.94305735E+03  d E =-.943057E+03  mag=    24.0000
   1 F= -.94306020E+03 E0= -.94306020E+03  d E =-.474812E-90  mag=    24.0000
   1 F= -.94289912E+03 E0= -.94289912E+03  d E =-.424976E-14  mag=    24.0000
   1 F= -.94306380E+03 E0= -.94306380E+03  d E =-.110066E-82  mag=    24.0000

       N       E                     dE             d eps       ncg     rms          rms(c)
...
DAV:  14    -0.943058920897E+03    0.19282E-02   -0.37641E-02  2808   0.871E-01    0.409E-01
DAV:  15    -0.943062376703E+03   -0.34558E-02   -0.41049E-02  3024   0.484E-01    0.339E-01
DAV:  16    -0.943062935681E+03   -0.55898E-03   -0.73512E-03  3048   0.206E-01    0.269E-01
DAV:  17    -0.943063224833E+03   -0.28915E-03   -0.14401E-03  1888   0.114E-01    0.184E-01
DAV:  18    -0.943063769550E+03   -0.54472E-03   -0.22258E-03  2200   0.129E-01    0.109E-01
DAV:  19    -0.943063800098E+03   -0.30548E-04   -0.78118E-04  1424   0.132E-01
   1 F= -.94306380E+03 E0= -.94306380E+03  d E =-.110066E-82  mag=    24.0000

  free  energy   TOTEN  =      -943.06380010 eV
  energy  without entropy=     -943.06380010  energy(sigma->0) =     -943.06380010
```

At this charge every ion could keep its nominal one. It started from the perfect crystal's positions, slightly shaken. In 26 steps F fell by 1.84 eV, E0 ended at −943.0638 eV, and the largest force ended at 0.045 eV/Å. The cell's moment is 24.00 μB, against 24.00 without the defect. The relaxation and the second sampling of k took 108 min of wall time on 16 CPU cores.

Its atoms are F 1 to 72, S 73 to 84, Ca 85 to 95, Sc 96 to 103 and Cr 104 to 111. These are the relaxed atoms nearest to the defect, and any others that moved far, with the moments that VASP found in their spheres.

| Atom | From the defect (Å) | Offset x, y, z (Å) | Moved (Å) | Moment (μB) |
|---|---|---|---|---|
| F8 | 2.10 | −0.23 −1.34 −1.61 | 0.27 | 0.01 |
| F17 | 2.21 | 0.50 0.13 2.15 | 0.05 | 0.02 |
| F48 | 2.44 | −1.80 1.27 −1.05 | 0.16 | 0.00 |
| F47 | 2.48 | −1.85 −1.47 0.75 | 0.20 | 0.02 |
| F15 | 2.51 | 2.41 0.68 0.17 | 0.22 | 0.00 |
| F36 | 2.71 | 1.67 −2.07 0.53 | 0.33 | 0.02 |
| S73 | 2.74 | 0.04 2.71 0.38 | 0.33 | 0.00 |
| F19 | 2.92 | 1.08 1.49 −2.26 | 0.66 | 0.00 |
| Cr111 | 3.03 | −1.63 −2.41 −0.86 | 0.27 | 2.71 |
| Ca88 | 3.34 | 2.64 −0.65 1.93 | 0.19 | 0.00 |
| Sc99 | 3.37 | 2.81 0.64 −1.75 | 0.12 | 0.00 |
| F43 | 3.54 | −2.90 −1.22 −1.62 | 0.12 | 0.01 |
| F27 | 3.71 | −0.38 −3.69 −0.09 | 0.19 | 0.02 |
| Ca89 | 3.72 | −0.77 2.48 −2.67 | 0.08 | 0.00 |
| F13 | 4.43 | −1.43 −3.33 −2.55 | 0.47 | 0.01 |
| F18 | 4.55 | 3.15 2.76 −1.77 | 0.45 | 0.00 |

VASP's levels round the last filled one were these, in eV.

```
 spin component 1
 k-point     1 :       0.1880    0.2700    0.2080
  band No.  band energies     occupation
    451       0.3324      1.00000
    452       0.6059      1.00000
    453       0.6703      1.00000
    454       0.7593      1.00000
    455       0.9709      1.00000
    456       1.1450      1.00000
    457       3.8660      0.00000
    458       4.0361      0.00000
    459       4.0964      0.00000
    460       4.1651      0.00000
    461       4.2292      0.00000
    462       4.2561      0.00000
 spin component 2
 k-point     1 :       0.1880    0.2700    0.2080
  band No.  band energies     occupation
    427       0.3207      1.00000
    428       0.5930      1.00000
    429       0.6654      1.00000
    430       0.7473      1.00000
    431       0.9660      1.00000
    432       1.1382      1.00000
    433       4.1781      0.00000
    434       4.4653      0.00000
    435       4.5718      0.00000
    436       4.6848      0.00000
    437       4.9093      0.00000
    438       4.9171      0.00000
```

The mean potential at the atoms differs from the perfect cell's so that +0.101 eV is added to each, and the perfect cell's highest filled level, 1.258 eV, is taken away. The shares are from VASP's projections on the atoms.

| Spin | Band | Level (eV) | Filling | Atoms spanned | Largest shares |
|---|---|---|---|---|---|
| up | 456 | −0.01 | 1.00 | 8 | S81 26%, S73 14%, S77 12% |
| up | 457 | 2.71 | 0.00 | 3.4 | Cr109 44%, Cr107 30%, Cr111 9% |
| down | 432 | −0.02 | 1.00 | 7.7 | S81 26%, S73 15%, S77 13% |
| down | 433 | 3.02 | 0.00 | 10.1 | S79 18%, S83 15%, S74 10% |

VASP's potentials at the atoms were these, in eV.

```
       1 -81.8023       2 -81.9169       3 -81.3140       4 -82.5845       5 -82.3025
       6 -82.2759       7 -82.1430       8 -81.9201       9 -81.9716      10 -81.7921
      11 -81.9722      12 -81.6429      13 -81.8035      14 -82.1189      15 -81.3917
      16 -81.7770      17 -80.9298      18 -82.1604      19 -81.4554      20 -81.9435
      21 -82.0131      22 -81.7738      23 -81.9886      24 -81.9615      25 -82.1958
      26 -81.7272      27 -82.4034      28 -81.6643      29 -82.1514      30 -82.6426
      31 -81.9826      32 -82.4232      33 -81.8877      34 -82.0169      35 -81.7827
      36 -81.5742      37 -81.9654      38 -81.9542      39 -81.5975      40 -82.4791
      41 -82.5512      42 -82.1892      43 -82.2566      44 -83.0391      45 -81.9570
      46 -81.6555      47 -81.3210      48 -81.1814      49 -81.7058      50 -82.0914
      51 -82.0854      52 -81.9258      53 -82.2960      54 -82.2519      55 -81.9026
      56 -81.9566      57 -82.0331      58 -81.8841      59 -82.4050      60 -82.1328
      61 -82.2247      62 -81.7645      63 -82.6309      64 -82.1328      65 -82.1252
      66 -82.4919      67 -81.9918      68 -82.4971      69 -81.8788      70 -81.6303
      71 -81.8991      72 -82.2906      73 -93.2310      74 -93.4686      75 -93.4720
      76 -93.2976      77 -93.3151      78 -93.4745      79 -93.6069      80 -93.4505
      81 -93.2186      82 -93.4291      83 -93.5890      84 -93.3629      85 -50.1267
      86 -50.2197      87 -49.8414      88 -50.0115      89 -50.0838      90 -50.1801
      91 -50.1393      92 -49.9832      93 -50.2969      94 -50.5768      95 -50.1760
      96 -53.7565      97 -53.7067      98 -53.4985      99 -53.3342     100 -53.9019
     101 -53.5812     102 -53.7622     103 -53.5194     104-160.4664     105-160.5294
     106-159.8664     107-160.6366     108-160.4475     109-160.8686     110-160.2541
     111-160.3228
```

The point-charge model gives +1.090 eV for the images. Beyond 6.26 Å the 43 far atoms' potentials differ from the model's by +0.081 V, with a scatter of 0.064 V. So E_corr = 1.090 − (−2)(0.081) = +1.252 eV.

E_defect − E_perfect = −943.0638 − (−961.1503) = 18.087 eV.

With the second sampling of k the same atoms gave this.

```
   1 F= -.94303398E+03 E0= -.94303398E+03  d E =-.108932E-18  mag=    23.9999
```

There the difference is −943.0340 − (−961.1209) = 18.087 eV. The error bar is √(0.000² + 0.129² + 0.003²), which is rounded to 0.13 eV.

Against the pure elements, with E_F = 0, E_f = 18.087 + (1.252) + (−6.749) + (−2)(1.318) = 9.95 ± 0.13 eV. It becomes 9.95 + (−8.35) = 1.61 eV when F-rich and 9.95 + (−5.88) = 4.07 eV when F-poor.

##### Its transition levels

Only charge −2 counts as a state of its own, so no level is found.

#### The Ca interstitial, from void 4

##### Charge +2

VASP printed this energy after each step of the relaxation, in eV, and then these last iterations.

```
   1 F= -.97774867E+03 E0= -.97774867E+03  d E =-.439041E-27  mag=    23.9999
   1 F= -.97822180E+03 E0= -.97822180E+03  d E =-.978222E+03  mag=    24.0000
   2 F= -.97833533E+03 E0= -.97833533E+03  d E =-.978335E+03  mag=    24.0003
   3 F= -.97834387E+03 E0= -.97834387E+03  d E =-.978344E+03  mag=    24.0001
   4 F= -.97837393E+03 E0= -.97837393E+03  d E =-.978374E+03  mag=    24.0002
   5 F= -.97837888E+03 E0= -.97837888E+03  d E =-.978379E+03  mag=    24.0000
   6 F= -.97838650E+03 E0= -.97838650E+03  d E =-.978386E+03  mag=    24.0000
   7 F= -.97838888E+03 E0= -.97838888E+03  d E =-.978389E+03  mag=    24.0001
   8 F= -.97839077E+03 E0= -.97839077E+03  d E =-.978391E+03  mag=    24.0001
   9 F= -.97839376E+03 E0= -.97839376E+03  d E =-.978394E+03  mag=    23.9999
  10 F= -.97839569E+03 E0= -.97839569E+03  d E =-.978396E+03  mag=    24.0000
  11 F= -.97839656E+03 E0= -.97839656E+03  d E =-.978397E+03  mag=    24.0000
  12 F= -.97839717E+03 E0= -.97839717E+03  d E =-.978397E+03  mag=    24.0000
  13 F= -.97839888E+03 E0= -.97839888E+03  d E =-.978399E+03  mag=    24.0001
  14 F= -.97840174E+03 E0= -.97840174E+03  d E =-.978402E+03  mag=    24.0000
  15 F= -.97840340E+03 E0= -.97840340E+03  d E =-.978403E+03  mag=    23.9998
  16 F= -.97840563E+03 E0= -.97840563E+03  d E =-.978406E+03  mag=    24.0001
  17 F= -.97840949E+03 E0= -.97840949E+03  d E =-.978409E+03  mag=    24.0000
  18 F= -.97841087E+03 E0= -.97841087E+03  d E =-.978411E+03  mag=    24.0000
   1 F= -.97841372E+03 E0= -.97841372E+03  d E =-.277605E-17  mag=    24.0000
   1 F= -.97830212E+03 E0= -.97830212E+03  d E =-.682318E-42  mag=    24.0000
   1 F= -.97841593E+03 E0= -.97841593E+03  d E =-.546797E-25  mag=    24.0000
   1 F= -.97831209E+03 E0= -.97831209E+03  d E =-.765322E-30  mag=    24.0000
   1 F= -.97841839E+03 E0= -.97841839E+03  d E =-.756021E-24  mag=    24.0000

       N       E                     dE             d eps       ncg     rms          rms(c)
...
DAV:  11    -0.978415370773E+03   -0.33484E-03   -0.23240E-02  3408   0.421E-01    0.410E-01
DAV:  12    -0.978416080205E+03   -0.70943E-03   -0.67372E-03  2800   0.272E-01    0.251E-01
DAV:  13    -0.978417337525E+03   -0.12573E-02   -0.45817E-03  2712   0.182E-01    0.180E-01
DAV:  14    -0.978417884134E+03   -0.54661E-03   -0.25204E-03  2064   0.180E-01    0.136E-01
DAV:  15    -0.978418351737E+03   -0.46760E-03   -0.32380E-03  2280   0.169E-01    0.104E-01
DAV:  16    -0.978418385551E+03   -0.33814E-04   -0.73052E-04  1328   0.115E-01
   1 F= -.97841839E+03 E0= -.97841839E+03  d E =-.756021E-24  mag=    24.0000

  free  energy   TOTEN  =      -978.41838555 eV
  energy  without entropy=     -978.41838555  energy(sigma->0) =     -978.41838555
```

At this charge every ion could keep its nominal one. It started from PET-MAD's structure, slightly shaken. In 24 steps F fell by 0.67 eV, E0 ended at −978.4184 eV, and the largest force ended at 0.087 eV/Å. The cell's moment is 24.00 μB, against 24.00 without the defect. The relaxation and the second sampling of k took 143 min of wall time on 16 CPU cores.

Its atoms are F 1 to 72, S 73 to 84, Ca 85 to 97, Sc 98 to 105 and Cr 106 to 113. These are the relaxed atoms nearest to the defect, and any others that moved far, with the moments that VASP found in their spheres.

| Atom | From the defect (Å) | Offset x, y, z (Å) | Moved (Å) | Moment (μB) |
|---|---|---|---|---|
| Ca97 (the defect's) | 0.00 | 0.00 0.00 0.00 |  | 0.00 |
| F26 | 2.24 | −1.96 0.89 0.61 | 0.29 | 0.00 |
| F60 | 2.31 | 1.84 1.08 0.88 | 0.16 | 0.00 |
| F25 | 2.36 | 1.18 −1.49 1.39 | 0.22 | 0.00 |
| F11 | 2.45 | −0.05 1.89 −1.57 | 0.22 | 0.00 |
| F63 | 2.62 | 1.11 −0.35 −2.34 | 0.21 | 0.01 |
| F67 | 2.63 | −0.04 0.28 2.61 | 0.45 | 0.01 |
| F30 | 2.64 | −1.41 −0.20 −2.22 | 0.18 | 0.01 |
| F65 | 2.74 | −1.66 −1.42 1.65 | 0.36 | 0.01 |
| F20 | 2.92 | −0.25 2.72 1.03 | 0.18 | 0.01 |
| F68 | 3.18 | 2.99 −0.90 −0.61 | 0.11 | 0.01 |
| Cr106 | 3.33 | −0.15 −1.58 2.92 | 0.13 | 2.71 |
| Cr109 | 3.36 | −0.15 0.84 −3.25 | 0.04 | 2.70 |
| Sc102 | 3.51 | 3.17 −0.54 1.41 | 0.16 | 0.00 |

VASP's levels round the last filled one were these, in eV.

```
 spin component 1
 k-point     1 :       0.1880    0.2700    0.2080
  band No.  band energies     occupation
    459       0.8140      1.00000
    460       1.0404      1.00000
    461       1.1488      1.00000
    462       1.1828      1.00000
    463       1.3991      1.00000
    464       1.5125      1.00000
    465       3.9761      0.00000
    466       4.0886      0.00000
    467       4.2973      0.00000
    468       4.3841      0.00000
    469       4.4029      0.00000
    470       4.4487      0.00000
 spin component 2
 k-point     1 :       0.1880    0.2700    0.2080
  band No.  band energies     occupation
    435       0.8023      1.00000
    436       1.0305      1.00000
    437       1.1428      1.00000
    438       1.1782      1.00000
    439       1.3972      1.00000
    440       1.5063      1.00000
    441       4.5738      0.00000
    442       4.8892      0.00000
    443       4.9994      0.00000
    444       5.0292      0.00000
    445       5.0844      0.00000
    446       5.1010      0.00000
```

The mean potential at the atoms differs from the perfect cell's so that −0.123 eV is added to each, and the perfect cell's highest filled level, 1.258 eV, is taken away. The shares are from VASP's projections on the atoms.

| Spin | Band | Level (eV) | Filling | Atoms spanned | Largest shares |
|---|---|---|---|---|---|
| up | 464 | 0.13 | 1.00 | 9.6 | S82 20%, S75 13%, S76 12% |
| up | 465 | 2.59 | 0.00 | 3.5 | Cr109 47%, Cr111 20%, Cr107 9% |
| down | 440 | 0.12 | 1.00 | 9.4 | S82 20%, S75 13%, S76 12% |
| down | 441 | 3.19 | 0.00 | 12.1 | S73 14%, S77 11%, S74 10% |

VASP's potentials at the atoms were these, in eV.

```
       1 -81.4990       2 -81.4253       3 -81.0922       4 -82.1477       5 -82.0660
       6 -81.7851       7 -82.1992       8 -82.4976       9 -81.4941      10 -81.1473
      11 -82.5906      12 -81.5031      13 -81.2204      14 -81.6906      15 -81.7761
      16 -81.3678      17 -81.9158      18 -81.9530      19 -81.6345      20 -82.0379
      21 -81.6666      22 -81.7529      23 -82.0388      24 -81.9140      25 -82.5068
      26 -82.1317      27 -82.2438      28 -81.5382      29 -82.0689      30 -83.0507
      31 -81.4524      32 -82.2123      33 -81.7031      34 -81.5104      35 -81.5628
      36 -81.8190      37 -81.5215      38 -81.6539      39 -81.1724      40 -82.0549
      41 -82.1762      42 -81.6274      43 -81.9426      44 -82.7469      45 -81.7663
      46 -81.3819      47 -81.8229      48 -81.4201      49 -81.4710      50 -81.7277
      51 -81.6115      52 -81.4807      53 -81.9003      54 -81.8024      55 -81.6436
      56 -81.6703      57 -81.5420      58 -81.5659      59 -81.9039      60 -82.4532
      61 -81.9377      62 -81.6674      63 -83.0343      64 -81.7065      65 -82.1536
      66 -82.4607      67 -81.8796      68 -82.3848      69 -81.6379      70 -81.3997
      71 -81.4171      72 -81.9187      73 -93.0585      74 -92.9969      75 -92.8436
      76 -92.9373      77 -93.0573      78 -92.9222      79 -92.9691      80 -92.9049
      81 -92.9562      82 -92.7802      83 -92.9229      84 -92.8943      85 -49.6085
      86 -49.6311      87 -49.4699      88 -50.3354      89 -49.9888      90 -49.7720
      91 -49.5151      92 -49.6554      93 -49.5070      94 -50.0969      95 -50.1986
      96 -49.9834      97 -51.3574      98 -53.6304      99 -53.2452     100 -53.1873
     101 -53.3091     102 -53.7727     103 -53.1358     104 -53.3746     105 -53.2395
     106-160.2456     107-160.5445     108-159.8142     109-160.6922     110-159.9181
     111-160.6513     112-159.9541     113-160.2667
```

The point-charge model gives +1.090 eV for the images. Beyond 6.26 Å the 44 far atoms' potentials differ from the model's by −0.078 V, with a scatter of 0.058 V. So E_corr = 1.090 − (+2)(−0.078) = +1.247 eV.

E_defect − E_perfect = −978.4184 − (−961.1503) = −17.268 eV.

With the second sampling of k the same atoms gave this.

```
   1 F= -.97839034E+03 E0= -.97839034E+03  d E =-.180687E-12  mag=    23.9999
```

There the difference is −978.3903 − (−961.1209) = −17.269 eV. The error bar is √(0.001² + 0.117² + 0.005²), which is rounded to 0.12 eV.

Against the pure elements, with E_F = 0, E_f = −17.268 + (1.247) − (−6.749) + (+2)(1.318) = −6.64 ± 0.12 eV. It becomes −6.64 − (−8.35) = 1.71 eV when F-rich and −6.64 − (−5.88) = −0.75 eV when F-poor.

#### The Ca-on-Sc antisite, on site Sc1

##### Charge 0

VASP printed this energy after each step of the relaxation, in eV, and then these last iterations.

```
   1 F= -.95341122E+03 E0= -.95341122E+03  d E =-.160146E-10  mag=    23.0000
   1 F= -.95373213E+03 E0= -.95373213E+03  d E =-.953732E+03  mag=    23.0000
   2 F= -.95400493E+03 E0= -.95400493E+03  d E =-.954005E+03  mag=    23.0000
   3 F= -.95397488E+03 E0= -.95397488E+03  d E =-.953975E+03  mag=    23.0000
   4 F= -.95410211E+03 E0= -.95410211E+03  d E =-.954102E+03  mag=    23.0000
   5 F= -.95408374E+03 E0= -.95408374E+03  d E =-.954084E+03  mag=    23.0000
   6 F= -.95415196E+03 E0= -.95415196E+03  d E =-.954152E+03  mag=    23.0000
   7 F= -.95415490E+03 E0= -.95415490E+03  d E =-.954155E+03  mag=    23.0000
   8 F= -.95417056E+03 E0= -.95417056E+03  d E =-.954171E+03  mag=    23.0000
   9 F= -.95414347E+03 E0= -.95414347E+03  d E =-.954143E+03  mag=    23.0000
  10 F= -.95417772E+03 E0= -.95417772E+03  d E =-.954178E+03  mag=    23.0000
  11 F= -.95417499E+03 E0= -.95417499E+03  d E =-.954175E+03  mag=    23.0000
  12 F= -.95418265E+03 E0= -.95418265E+03  d E =-.954183E+03  mag=    23.0000
  13 F= -.95417066E+03 E0= -.95417066E+03  d E =-.954171E+03  mag=    23.0000
  14 F= -.95418247E+03 E0= -.95418247E+03  d E =-.954182E+03  mag=    23.0000
  15 F= -.95411764E+03 E0= -.95411764E+03  d E =-.954118E+03  mag=    23.0000
  16 F= -.95418605E+03 E0= -.95418605E+03  d E =-.954186E+03  mag=    23.0000
  17 F= -.95417796E+03 E0= -.95417796E+03  d E =-.954178E+03  mag=    23.0000
  18 F= -.95418940E+03 E0= -.95418940E+03  d E =-.954189E+03  mag=    23.0000
  19 F= -.95405968E+03 E0= -.95405968E+03  d E =-.954060E+03  mag=    23.0000
  20 F= -.95418879E+03 E0= -.95418879E+03  d E =-.954189E+03  mag=    23.0000
  21 F= -.95409625E+03 E0= -.95409625E+03  d E =-.954096E+03  mag=    23.0000
  22 F= -.95418185E+03 E0= -.95418185E+03  d E =-.954182E+03  mag=    23.0000
  23 F= -.95412634E+03 E0= -.95412634E+03  d E =-.954126E+03  mag=    23.0000
   1 F= -.95418326E+03 E0= -.95418326E+03  d E =-.129091E-34  mag=    23.0000

       N       E                     dE             d eps       ncg     rms          rms(c)
DAV:   1    -0.954183217245E+03   -0.95418E+03   -0.15380E-03  1192   0.114E-01    0.429E-02
DAV:   2    -0.954183249450E+03   -0.32206E-04   -0.27483E-04  1072   0.844E-02    0.318E-02
DAV:   3    -0.954183262400E+03   -0.12950E-04   -0.13111E-04  1016   0.484E-02
   1 F= -.95418326E+03 E0= -.95418326E+03  d E =-.129091E-34  mag=    23.0000

  free  energy   TOTEN  =      -954.18326240 eV
  energy  without entropy=     -954.18326240  energy(sigma->0) =     -954.18326240
```

It started from PET-MAD's structure, with the bonds round one or two ions bent to hold the extra charge, slightly shaken. In 25 steps F fell by 0.77 eV, E0 ended at −954.1833 eV, and the largest force ended at 0.120 eV/Å. The cell's moment is 23.00 μB, against 24.00 without the defect. The relaxation and the second sampling of k took 143 min of wall time on 16 CPU cores.

Its atoms are F 1 to 72, S 73 to 84, Ca 85 to 97, Sc 98 to 104 and Cr 105 to 112. These are the relaxed atoms nearest to the defect, and any others that moved far, with the moments that VASP found in their spheres.

| Atom | From the defect (Å) | Offset x, y, z (Å) | Moved (Å) | Moment (μB) |
|---|---|---|---|---|
| Ca91 (the defect's) | 0.00 | 0.00 0.00 0.00 | 0.23 | 0.00 |
| F69 | 2.21 | 0.36 1.04 1.92 | 0.19 | 0.00 |
| F32 | 2.26 | 0.18 −0.37 −2.22 | 0.18 | 0.02 |
| F24 | 2.27 | −1.03 1.96 −0.52 | 0.14 | 0.02 |
| F26 | 2.27 | 1.68 1.45 −0.47 | 0.10 | 0.00 |
| F65 | 2.28 | 1.94 −1.01 0.64 | 0.22 | 0.02 |
| F61 | 2.35 | −2.03 −1.18 −0.03 | 0.52 | 0.01 |
| F9 | 3.18 | −1.46 −1.22 2.55 | 0.27 | 0.01 |
| F31 | 3.27 | −2.76 0.77 1.56 | 0.11 | 0.01 |
| Ca94 | 3.60 | 2.11 2.48 1.55 | 0.11 | 0.00 |
| Cr109 | 3.62 | −3.09 −1.10 1.53 | 0.18 | 2.71 |
| S82 | 3.62 | −0.48 −3.54 −0.60 | 0.24 | −0.08 |
| F22 | 3.91 | 0.58 3.84 0.41 | 0.04 | 0.01 |
| S83 | 3.91 | −0.70 −2.91 −2.51 | 0.14 | −0.05 |
| F10 | 4.77 | −3.39 −2.97 1.54 | 0.30 | 0.01 |

VASP's levels round the last filled one were these, in eV.

```
 spin component 1
 k-point     1 :       0.1880    0.2700    0.2080
  band No.  band energies     occupation
    454       0.2335      1.00000
    455       0.2910      1.00000
    456       0.3509      1.00000
    457       0.4082      1.00000
    458       0.5513      1.00000
    459       0.6345      1.00000
    460       1.1877      0.00000
    461       3.9832      0.00000
    462       3.9950      0.00000
    463       4.1912      0.00000
    464       4.2776      0.00000
    465       4.3086      0.00000
 spin component 2
 k-point     1 :       0.1880    0.2700    0.2080
  band No.  band energies     occupation
    431       0.0196      1.00000
    432       0.1973      1.00000
    433       0.2323      1.00000
    434       0.3022      1.00000
    435       0.5133      1.00000
    436       0.8217      1.00000
    437       3.9584      0.00000
    438       4.2273      0.00000
    439       4.4193      0.00000
    440       4.4560      0.00000
    441       4.5337      0.00000
    442       4.8310      0.00000
```

The mean potential at the atoms differs from the perfect cell's so that −0.041 eV is added to each, and the perfect cell's highest filled level, 1.258 eV, is taken away. The shares are from VASP's projections on the atoms.

| Spin | Band | Level (eV) | Filling | Atoms spanned | Largest shares |
|---|---|---|---|---|---|
| up | 459 | −0.66 | 1.00 | 10 | S76 16%, S73 15%, S74 13% |
| up | 460 | −0.11 | 0.00 | 10.8 | S76 16%, S78 12%, S82 11% |
| down | 436 | −0.48 | 1.00 | 11.1 | S76 12%, S82 12%, S81 11% |
| down | 437 | 2.66 | 0.00 | 12.3 | S73 12%, S79 12%, S75 10% |

The orbital that holds the hole, or part of it, spans 10.8 atoms and lies near the valence band's edge, so the hole has gone to the band. From this start the defect doesn't localise that carrier, so this isn't counted as a charge state of its own. The carrier is taken as free, which leaves out any weaker binding.

##### Charge −1

VASP printed this energy after each step of the relaxation, in eV, and then these last iterations.

```
   1 F= -.95134733E+03 E0= -.95134733E+03  d E =-.309264E-40  mag=    24.0016
   1 F= -.95279191E+03 E0= -.95279191E+03  d E =-.952792E+03  mag=    23.9998
   2 F= -.95287111E+03 E0= -.95287111E+03  d E =-.952871E+03  mag=    23.9997
   3 F= -.95288560E+03 E0= -.95288560E+03  d E =-.952886E+03  mag=    23.9999
   4 F= -.95293953E+03 E0= -.95293953E+03  d E =-.952940E+03  mag=    24.0001
   5 F= -.95294416E+03 E0= -.95294416E+03  d E =-.952944E+03  mag=    23.9999
   6 F= -.95295751E+03 E0= -.95295751E+03  d E =-.952958E+03  mag=    23.9998
   7 F= -.95296272E+03 E0= -.95296272E+03  d E =-.952963E+03  mag=    24.0000
   8 F= -.95296524E+03 E0= -.95296524E+03  d E =-.952965E+03  mag=    24.0000
   9 F= -.95297077E+03 E0= -.95297077E+03  d E =-.952971E+03  mag=    24.0000
  10 F= -.95297241E+03 E0= -.95297241E+03  d E =-.952972E+03  mag=    24.0000
  11 F= -.95297231E+03 E0= -.95297231E+03  d E =-.952972E+03  mag=    24.0000
   1 F= -.95297389E+03 E0= -.95297389E+03  d E =-.164644-102  mag=    24.0000
   1 F= -.95294646E+03 E0= -.95294646E+03  d E =-.131406E-73  mag=    24.0000
   1 F= -.95297474E+03 E0= -.95297474E+03  d E =-.585616E-87  mag=    24.0000
   1 F= -.95297019E+03 E0= -.95297019E+03  d E =-.290031E-87  mag=    24.0000
   1 F= -.95297730E+03 E0= -.95297730E+03  d E =-.103640E-83  mag=    24.0000

       N       E                     dE             d eps       ncg     rms          rms(c)
...
DAV:   7    -0.952983386780E+03    0.14283E-01   -0.88159E-02  2952   0.953E-01    0.606E-01
DAV:   8    -0.952980585472E+03    0.28013E-02   -0.17221E-02  2888   0.433E-01    0.387E-01
DAV:   9    -0.952977938917E+03    0.26466E-02   -0.12067E-02  2560   0.411E-01    0.220E-01
DAV:  10    -0.952977650581E+03    0.28834E-03   -0.79060E-03  2896   0.288E-01    0.187E-01
DAV:  11    -0.952977399523E+03    0.25106E-03   -0.40089E-03  2440   0.186E-01    0.106E-01
DAV:  12    -0.952977304538E+03    0.94986E-04   -0.91778E-04  1520   0.106E-01
   1 F= -.95297730E+03 E0= -.95297730E+03  d E =-.103640E-83  mag=    24.0000

  free  energy   TOTEN  =      -952.97730454 eV
  energy  without entropy=     -952.97730454  energy(sigma->0) =     -952.97730454
```

At this charge every ion could keep its nominal one. It started from the perfect crystal's positions, slightly shaken. In 17 steps F fell by 1.63 eV, E0 ended at −952.9773 eV, and the largest force ended at 0.097 eV/Å. The cell's moment is 24.00 μB, against 24.00 without the defect. The relaxation and the second sampling of k took 65 min of wall time on 16 CPU cores.

Its atoms are F 1 to 72, S 73 to 84, Ca 85 to 97, Sc 98 to 104 and Cr 105 to 112. These are the relaxed atoms nearest to the defect, and any others that moved far, with the moments that VASP found in their spheres.

| Atom | From the defect (Å) | Offset x, y, z (Å) | Moved (Å) | Moment (μB) |
|---|---|---|---|---|
| Ca91 (the defect's) | 0.00 | 0.00 0.00 0.00 | 0.25 | 0.00 |
| F69 | 2.22 | 0.34 1.05 1.93 | 0.19 | 0.00 |
| F32 | 2.24 | 0.15 −0.28 −2.22 | 0.16 | 0.02 |
| F65 | 2.27 | 1.95 −0.97 0.67 | 0.25 | 0.02 |
| F24 | 2.27 | −1.05 1.96 −0.48 | 0.09 | 0.02 |
| F26 | 2.28 | 1.66 1.50 −0.46 | 0.10 | 0.00 |
| F61 | 2.32 | −2.04 −1.11 0.01 | 0.48 | 0.02 |
| F9 | 3.22 | −1.49 −1.16 2.60 | 0.23 | 0.01 |
| F31 | 3.32 | −2.80 0.83 1.58 | 0.10 | 0.01 |
| Ca94 | 3.61 | 2.08 2.50 1.56 | 0.12 | 0.00 |
| Cr109 | 3.63 | −3.12 −1.05 1.55 | 0.17 | 2.71 |
| S82 | 3.67 | −0.49 −3.60 −0.57 | 0.14 | 0.00 |
| S83 | 3.86 | −0.67 −2.90 −2.46 | 0.07 | 0.00 |
| F22 | 3.92 | 0.55 3.86 0.45 | 0.03 | 0.01 |

VASP's levels round the last filled one were these, in eV.

```
 spin component 1
 k-point     1 :       0.1880    0.2700    0.2080
  band No.  band energies     occupation
    455       0.5258      1.00000
    456       0.7714      1.00000
    457       0.8688      1.00000
    458       0.8937      1.00000
    459       1.1152      1.00000
    460       1.2679      1.00000
    461       3.8698      0.00000
    462       4.0830      0.00000
    463       4.1857      0.00000
    464       4.3282      0.00000
    465       4.3750      0.00000
    466       4.4813      0.00000
 spin component 2
 k-point     1 :       0.1880    0.2700    0.2080
  band No.  band energies     occupation
    431       0.4893      1.00000
    432       0.7594      1.00000
    433       0.8567      1.00000
    434       0.8815      1.00000
    435       1.1120      1.00000
    436       1.2583      1.00000
    437       4.3530      0.00000
    438       4.6347      0.00000
    439       4.7773      0.00000
    440       4.8804      0.00000
    441       4.9515      0.00000
    442       5.0232      0.00000
```

The mean potential at the atoms differs from the perfect cell's so that −0.021 eV is added to each, and the perfect cell's highest filled level, 1.258 eV, is taken away. The shares are from VASP's projections on the atoms.

| Spin | Band | Level (eV) | Filling | Atoms spanned | Largest shares |
|---|---|---|---|---|---|
| up | 460 | −0.01 | 1.00 | 9.3 | S76 22%, S78 12%, S82 12% |
| up | 461 | 2.59 | 0.00 | 4.3 | Cr110 32%, Cr112 30%, Cr108 20% |
| down | 436 | −0.02 | 1.00 | 9 | S76 22%, S78 12%, S82 12% |
| down | 437 | 3.07 | 0.00 | 12.2 | S79 13%, S73 12%, S83 9% |

VASP's potentials at the atoms were these, in eV.

```
       1 -81.7811       2 -81.8119       3 -81.1503       4 -82.4294       5 -82.3257
       6 -81.9548       7 -82.4055       8 -82.8975       9 -81.6116      10 -81.3561
      11 -82.1320      12 -81.8576      13 -81.6252      14 -82.0513      15 -81.9277
      16 -81.8097      17 -81.9715      18 -82.2141      19 -82.1330      20 -81.7013
      21 -81.9238      22 -81.5537      23 -82.3208      24 -80.9065      25 -81.9526
      26 -80.3789      27 -82.5155      28 -81.9677      29 -81.8850      30 -82.6302
      31 -81.5706      32 -81.4070      33 -81.6432      34 -81.6118      35 -81.8522
      36 -82.0907      37 -81.6859      38 -81.7390      39 -81.3287      40 -82.3830
      41 -82.4205      42 -81.9321      43 -82.4209      44 -82.9042      45 -81.5468
      46 -81.3289      47 -82.2257      48 -81.8510      49 -81.5500      50 -82.0235
      51 -82.0451      52 -81.7603      53 -82.1566      54 -82.2347      55 -82.1037
      56 -81.8393      57 -82.0489      58 -81.7151      59 -82.2681      60 -81.9517
      61 -80.9936      62 -81.6061      63 -82.6035      64 -81.8580      65 -80.9008
      66 -82.7305      67 -81.6132      68 -82.3062      69 -80.5547      70 -81.6548
      71 -81.9116      72 -82.2479      73 -93.3320      74 -93.1390      75 -93.1829
      76 -93.1020      77 -93.3088      78 -93.1519      79 -93.3951      80 -93.2469
      81 -93.2073      82 -93.2238      83 -93.3132      84 -93.2330      85 -49.8356
      86 -49.9185      87 -49.7835      88 -50.1625      89 -50.4489      90 -50.2022
      91 -49.1573      92 -49.8886      93 -49.8109      94 -49.4764      95 -50.4132
      96 -50.4098      97 -50.2233      98 -53.4887      99 -53.5733     100 -53.6690
     101 -53.4803     102 -53.4183     103 -53.4755     104 -53.6812     105-159.8192
     106-160.4099     107-159.7326     108-160.5895     109-159.8529     110-160.7662
     111-159.9809     112-160.6618
```

The point-charge model gives +0.273 eV for the images. Beyond 6.26 Å the 44 far atoms' potentials differ from the model's by −0.031 V, with a scatter of 0.049 V. So E_corr = 0.273 − (−1)(−0.031) = +0.241 eV.

E_defect − E_perfect = −952.9773 − (−961.1503) = 8.173 eV.

With the second sampling of k the same atoms gave this.

```
   1 F= -.95294858E+03 E0= -.95294858E+03  d E =-.230380E-27  mag=    23.9999
```

There the difference is −952.9486 − (−961.1209) = 8.172 eV. The error bar is √(0.001² + 0.049² + 0.003²), which is rounded to 0.05 eV.

Against the pure elements, with E_F = 0, E_f = 8.173 + (0.241) − (−6.749) + (−11.084) + (−1)(1.318) = 2.76 ± 0.05 eV. It becomes 2.76 − (−8.35) + (−10.33) = 0.77 eV when F-rich and 2.76 − (−5.88) + (−6.64) = 2.00 eV when F-poor.

##### Its transition levels

Only charge −1 counts as a state of its own, so no level is found.

#### The Ca-on-Cr antisite, on site Cr1

##### Charge 0

VASP printed this energy after each step of the relaxation, in eV, and then these last iterations.

```
   1 F= -.95424999E+03 E0= -.95424999E+03  d E =-.388573E-07  mag=    22.0000
   1 F= -.95535861E+03 E0= -.95535861E+03  d E =-.955359E+03  mag=    21.9992
   2 F= -.95523747E+03 E0= -.95523747E+03  d E =-.955237E+03  mag=    21.9993
   3 F= -.95553291E+03 E0= -.95553291E+03  d E =-.955533E+03  mag=    22.0000
   4 F= -.95557434E+03 E0= -.95557434E+03  d E =-.955574E+03  mag=    21.9998
   5 F= -.95560654E+03 E0= -.95560654E+03  d E =-.955607E+03  mag=    22.0007
   6 F= -.95559265E+03 E0= -.95559265E+03  d E =-.955593E+03  mag=    22.0003
   7 F= -.95562135E+03 E0= -.95562135E+03  d E =-.955621E+03  mag=    22.0003
   8 F= -.95561426E+03 E0= -.95561426E+03  d E =-.955614E+03  mag=    22.0004
   9 F= -.95562465E+03 E0= -.95562465E+03  d E =-.955625E+03  mag=    21.9998
  10 F= -.95562465E+03 E0= -.95562465E+03  d E =-.955625E+03  mag=    22.0001
  11 F= -.95563010E+03 E0= -.95563010E+03  d E =-.955630E+03  mag=    22.0002
  12 F= -.95562784E+03 E0= -.95562784E+03  d E =-.955628E+03  mag=    22.0000
  13 F= -.95563039E+03 E0= -.95563039E+03  d E =-.955630E+03  mag=    22.0000
   1 F= -.95563065E+03 E0= -.95563065E+03  d E =-.130865E-32  mag=    22.0000

       N       E                     dE             d eps       ncg     rms          rms(c)
...
DAV:   5    -0.955638402816E+03   -0.11317E-01   -0.14633E-01  2792   0.925E-01    0.626E-01
DAV:   6    -0.955635974068E+03    0.24287E-02   -0.13459E-02  2976   0.336E-01    0.528E-01
DAV:   7    -0.955633733919E+03    0.22401E-02   -0.52424E-03  2856   0.227E-01    0.392E-01
DAV:   8    -0.955631480842E+03    0.22531E-02   -0.64831E-03  2520   0.237E-01    0.177E-01
DAV:   9    -0.955630819292E+03    0.66155E-03   -0.21257E-03  2200   0.188E-01    0.101E-01
DAV:  10    -0.955630654944E+03    0.16435E-03   -0.14491E-03  1904   0.116E-01
   1 F= -.95563065E+03 E0= -.95563065E+03  d E =-.130865E-32  mag=    22.0000

  free  energy   TOTEN  =      -955.63065494 eV
  energy  without entropy=     -955.63065494  energy(sigma->0) =     -955.63065494
```

It started from PET-MAD's structure, with the bonds round one or two ions bent to hold the extra charge, slightly shaken. In 15 steps F fell by 1.38 eV, E0 ended at −955.6306 eV, and the largest force ended at 0.062 eV/Å. The cell's moment is 22.00 μB, against 24.00 without the defect. The relaxation and the second sampling of k took 52 min of wall time on 16 CPU cores.

Its atoms are F 1 to 72, S 73 to 84, Ca 85 to 97, Sc 98 to 105 and Cr 106 to 112. These are the relaxed atoms nearest to the defect, and any others that moved far, with the moments that VASP found in their spheres.

| Atom | From the defect (Å) | Offset x, y, z (Å) | Moved (Å) | Moment (μB) |
|---|---|---|---|---|
| Ca91 (the defect's) | 0.00 | 0.00 0.00 0.00 | 0.29 | 0.00 |
| F46 | 2.18 | −0.42 −2.13 0.06 | 0.63 | 0.00 |
| F67 | 2.20 | 0.39 2.16 0.06 | 0.12 | 0.00 |
| F6 | 2.25 | −1.07 0.32 1.95 | 0.28 | 0.00 |
| F45 | 2.27 | 1.77 0.29 1.39 | 0.18 | 0.00 |
| F25 | 2.29 | 1.77 0.15 −1.45 | 0.32 | 0.00 |
| F65 | 2.29 | −2.08 0.08 −0.95 | 0.60 | 0.00 |
| S84 | 3.37 | −0.75 −2.13 −2.50 | 0.21 | 0.07 |
| F35 | 3.42 | 0.43 −2.04 2.70 | 0.03 | 0.00 |
| F26 | 3.71 | −1.77 2.59 −1.97 | 0.12 | 0.00 |
| Ca86 | 3.78 | 1.83 2.72 1.88 | 0.15 | 0.00 |
| F69 | 3.86 | −3.10 2.28 0.28 | 0.10 | 0.00 |
| F38 | 3.87 | −0.51 3.05 2.32 | 0.05 | 0.00 |
| Sc102 | 3.88 | 3.28 1.40 −1.52 | 0.05 | 0.00 |

VASP's levels round the last filled one were these, in eV.

```
 spin component 1
 k-point     1 :       0.1880    0.2700    0.2080
  band No.  band energies     occupation
    452       0.0747      1.00000
    453       0.1963      1.00000
    454       0.2601      1.00000
    455       0.3400      1.00000
    456       0.5195      1.00000
    457       0.7949      1.00000
    458       3.8804      0.00000
    459       3.9274      0.00000
    460       4.0922      0.00000
    461       4.1627      0.00000
    462       4.3081      0.00000
    463       4.3635      0.00000
 spin component 2
 k-point     1 :       0.1880    0.2700    0.2080
  band No.  band energies     occupation
    430      -0.0021      1.00000
    431       0.1323      1.00000
    432       0.2833      1.00000
    433       0.3597      1.00000
    434       0.5384      1.00000
    435       0.6103      1.00000
    436       1.1507      0.00000
    437       3.9233      0.00000
    438       4.2481      0.00000
    439       4.4583      0.00000
    440       4.5154      0.00000
    441       4.6102      0.00000
```

The mean potential at the atoms differs from the perfect cell's so that −0.012 eV is added to each, and the perfect cell's highest filled level, 1.258 eV, is taken away. The shares are from VASP's projections on the atoms.

| Spin | Band | Level (eV) | Filling | Atoms spanned | Largest shares |
|---|---|---|---|---|---|
| up | 457 | −0.47 | 1.00 | 11.6 | S76 13%, S82 12%, S75 11% |
| up | 458 | 2.61 | 0.00 | 12.9 | S73 12%, S79 11%, S74 10% |
| down | 435 | −0.66 | 1.00 | 10.4 | S80 18%, S81 13%, S73 10% |
| down | 436 | −0.12 | 0.00 | 10.2 | S76 17%, S82 13%, S78 11% |

The orbital that holds the hole, or part of it, spans 10.2 atoms and lies near the valence band's edge, so the hole has gone to the band. From this start the defect doesn't localise that carrier, so this isn't counted as a charge state of its own. The carrier is taken as free, which leaves out any weaker binding.

##### Charge −1

VASP printed this energy after each step of the relaxation, in eV, and then these last iterations.

```
   1 F= -.94915717E+03 E0= -.94915717E+03  d E =-.948125E-17  mag=    20.9999
   1 F= -.95357463E+03 E0= -.95357463E+03  d E =-.953575E+03  mag=    20.9999
   2 F= -.95389160E+03 E0= -.95389160E+03  d E =-.953892E+03  mag=    21.0002
   3 F= -.95415830E+03 E0= -.95415830E+03  d E =-.954158E+03  mag=    21.0001
   4 F= -.95417874E+03 E0= -.95417874E+03  d E =-.954179E+03  mag=    20.9999
   5 F= -.95435184E+03 E0= -.95435184E+03  d E =-.954352E+03  mag=    21.0000
   6 F= -.95433788E+03 E0= -.95433788E+03  d E =-.954338E+03  mag=    21.0000
   7 F= -.95442936E+03 E0= -.95442936E+03  d E =-.954429E+03  mag=    20.9999
   8 F= -.95441434E+03 E0= -.95441434E+03  d E =-.954414E+03  mag=    20.9999
   9 F= -.95445430E+03 E0= -.95445430E+03  d E =-.954454E+03  mag=    21.0001
  10 F= -.95445214E+03 E0= -.95445214E+03  d E =-.954452E+03  mag=    20.9999
  11 F= -.95446554E+03 E0= -.95446554E+03  d E =-.954466E+03  mag=    21.0001
  12 F= -.95446931E+03 E0= -.95446931E+03  d E =-.954469E+03  mag=    21.0001
  13 F= -.95447379E+03 E0= -.95447379E+03  d E =-.954474E+03  mag=    21.0001
  14 F= -.95447367E+03 E0= -.95447367E+03  d E =-.954474E+03  mag=    21.0000
  15 F= -.95447535E+03 E0= -.95447535E+03  d E =-.954475E+03  mag=    21.0000
  16 F= -.95447181E+03 E0= -.95447181E+03  d E =-.954472E+03  mag=    21.0000
  17 F= -.95447860E+03 E0= -.95447860E+03  d E =-.954479E+03  mag=    21.0000
  18 F= -.95447213E+03 E0= -.95447213E+03  d E =-.954472E+03  mag=    20.9999
  19 F= -.95447852E+03 E0= -.95447852E+03  d E =-.954479E+03  mag=    21.0000
  20 F= -.95447778E+03 E0= -.95447778E+03  d E =-.954478E+03  mag=    21.0000
   1 F= -.95447789E+03 E0= -.95447789E+03  d E =-.933698E-24  mag=    21.0000

       N       E                     dE             d eps       ncg     rms          rms(c)
DAV:   1    -0.954477893559E+03   -0.95448E+03   -0.25159E-04  1128   0.835E-02    0.396E-02
DAV:   2    -0.954477890409E+03    0.31502E-05   -0.13871E-04  1088   0.513E-02    0.258E-02
DAV:   3    -0.954477891415E+03   -0.10058E-05   -0.50756E-05  1088   0.330E-02    0.180E-02
DAV:   4    -0.954477891226E+03    0.18938E-06   -0.25132E-05  1072   0.250E-02
   1 F= -.95447789E+03 E0= -.95447789E+03  d E =-.933698E-24  mag=    21.0000

  free  energy   TOTEN  =      -954.47789123 eV
  energy  without entropy=     -954.47789123  energy(sigma->0) =     -954.47789123
```

It has 3 holes more than the nominal charges would give. It started from the perfect crystal's positions, with the bonds round one or two ions bent to hold the extra charge, slightly shaken. In 22 steps F fell by 5.32 eV, E0 ended at −954.4779 eV, and the largest force ended at 0.113 eV/Å. The cell's moment is 21.00 μB, against 24.00 without the defect. The relaxation and the second sampling of k took 85 min of wall time on 16 CPU cores.

Its atoms are F 1 to 72, S 73 to 84, Ca 85 to 97, Sc 98 to 105 and Cr 106 to 112. These are the relaxed atoms nearest to the defect, and any others that moved far, with the moments that VASP found in their spheres.

| Atom | From the defect (Å) | Offset x, y, z (Å) | Moved (Å) | Moment (μB) |
|---|---|---|---|---|
| Ca91 (the defect's) | 0.00 | 0.00 0.00 0.00 | 0.32 | 0.00 |
| F46 | 2.16 | −0.48 −2.11 0.12 | 0.67 | 0.00 |
| F67 | 2.20 | 0.37 2.17 0.08 | 0.10 | 0.00 |
| F6 | 2.26 | −1.08 0.40 1.94 | 0.24 | 0.00 |
| F25 | 2.28 | 1.79 0.18 −1.39 | 0.35 | 0.00 |
| F45 | 2.28 | 1.75 0.31 1.43 | 0.17 | 0.00 |
| F65 | 2.29 | −2.08 0.11 −0.94 | 0.59 | 0.00 |
| S84 | 3.34 | −0.69 −2.07 −2.53 | 0.16 | 0.00 |
| F35 | 3.40 | 0.38 −2.00 2.72 | 0.06 | 0.00 |
| F26 | 3.74 | −1.80 2.64 −1.96 | 0.12 | 0.00 |
| Ca86 | 3.77 | 1.82 2.72 1.89 | 0.20 | 0.00 |
| F69 | 3.89 | −3.11 2.31 0.31 | 0.10 | 0.00 |
| Sc102 | 3.89 | 3.29 1.42 −1.51 | 0.07 | 0.00 |
| Ca94 | 3.91 | −1.18 3.73 0.18 | 0.09 | 0.00 |

VASP's levels round the last filled one were these, in eV.

```
 spin component 1
 k-point     1 :       0.1880    0.2700    0.2080
  band No.  band energies     occupation
    452       0.4695      1.00000
    453       0.7268      1.00000
    454       0.8402      1.00000
    455       0.9191      1.00000
    456       1.0892      1.00000
    457       1.1987      1.00000
    458       3.8429      0.00000
    459       4.0078      0.00000
    460       4.2436      0.00000
    461       4.2643      0.00000
    462       4.3151      0.00000
    463       4.3464      0.00000
 spin component 2
 k-point     1 :       0.1880    0.2700    0.2080
  band No.  band energies     occupation
    431       0.4557      1.00000
    432       0.7137      1.00000
    433       0.8355      1.00000
    434       0.9127      1.00000
    435       1.0879      1.00000
    436       1.1921      1.00000
    437       4.2764      0.00000
    438       4.5767      0.00000
    439       4.7619      0.00000
    440       4.7877      0.00000
    441       4.9172      0.00000
    442       4.9844      0.00000
```

The mean potential at the atoms differs from the perfect cell's so that +0.005 eV is added to each, and the perfect cell's highest filled level, 1.258 eV, is taken away. The shares are from VASP's projections on the atoms.

| Spin | Band | Level (eV) | Filling | Atoms spanned | Largest shares |
|---|---|---|---|---|---|
| up | 457 | −0.05 | 1.00 | 8.9 | S76 23%, S82 15%, S78 10% |
| up | 458 | 2.59 | 0.00 | 4.9 | Cr108 30%, Cr106 23%, Cr112 22% |
| down | 436 | −0.06 | 1.00 | 8.6 | S76 23%, S82 16%, S78 10% |
| down | 437 | 3.02 | 0.00 | 12.3 | S73 13%, S79 11%, S80 9% |

VASP's potentials at the atoms were these, in eV.

```
       1 -81.6194       2 -81.8329       3 -81.2482       4 -82.2908       5 -82.4458
       6 -81.1118       7 -82.3810       8 -82.9659       9 -81.7981      10 -81.5739
      11 -82.2593      12 -81.8235      13 -81.4940      14 -81.8909      15 -82.0345
      16 -81.8497      17 -82.1481      18 -82.0322      19 -82.1410      20 -81.9217
      21 -81.7284      22 -81.8161      23 -82.1114      24 -81.8848      25 -81.1719
      26 -81.4544      27 -82.6243      28 -81.9949      29 -81.9489      30 -82.7798
      31 -81.7890      32 -82.2464      33 -81.6276      34 -81.4733      35 -81.8327
      36 -82.2471      37 -81.8441      38 -81.6212      39 -81.3997      40 -82.4565
      41 -82.4941      42 -82.0506      43 -82.4447      44 -82.9463      45 -80.5600
      46 -80.1979      47 -82.2061      48 -81.8852      49 -81.6618      50 -81.9452
      51 -82.0619      52 -81.8194      53 -82.1225      54 -82.2588      55 -82.0790
      56 -81.9249      57 -81.9817      58 -81.7725      59 -82.4054      60 -81.8784
      61 -81.9817      62 -81.4497      63 -82.6256      64 -82.0096      65 -81.1523
      66 -82.7328      67 -80.4181      68 -82.2485      69 -81.5804      70 -81.8253
      71 -81.8872      72 -82.1963      73 -93.4106      74 -93.2823      75 -93.2527
      76 -93.1624      77 -93.3316      78 -93.2902      79 -93.4172      80 -93.2147
      81 -93.2350      82 -93.1815      83 -93.3383      84 -93.2651      85 -49.5264
      86 -49.7087      87 -49.7377      88 -50.4994      89 -50.4754      90 -50.2795
      91 -48.8232      92 -49.9658      93 -49.9535      94 -49.6068      95 -50.4226
      96 -50.1636      97 -50.2181      98 -53.1678      99 -53.1259     100 -53.5300
     101 -53.6546     102 -53.1704     103 -53.4714     104 -53.6182     105 -53.7336
     106-160.7352     107-160.0187     108-160.6849     109-160.1782     110-160.6737
     111-160.0185     112-160.6324
```

The point-charge model gives +0.273 eV for the images. Beyond 6.26 Å the 46 far atoms' potentials differ from the model's by +0.020 V, with a scatter of 0.042 V. So E_corr = 0.273 − (−1)(0.020) = +0.293 eV.

E_defect − E_perfect = −954.4779 − (−961.1503) = 6.672 eV.

With the second sampling of k the same atoms gave this.

```
   1 F= -.95445003E+03 E0= -.95445003E+03  d E =-.171190E-40  mag=    20.9999
```

There the difference is −954.4500 − (−961.1209) = 6.671 eV. The error bar is √(0.002² + 0.042² + 0.007²), which is rounded to 0.04 eV.

Against the pure elements, with E_F = 0, E_f = 6.672 + (0.293) − (−6.749) + (−11.787) + (−1)(1.318) = 0.61 ± 0.04 eV. It becomes 0.61 − (−8.35) + (−7.71) = 1.24 eV when F-rich and 0.61 − (−5.88) + (−4.02) = 2.47 eV when F-poor.

##### Charge −2

VASP printed this energy after each step of the relaxation, in eV, and then these last iterations.

```
   1 F= -.94549394E+03 E0= -.94548919E+03  d E =-.950273E-02  mag=    21.3841
   1 F= -.94970418E+03 E0= -.94970104E+03  d E =-.949704E+03  mag=    21.7015
   2 F= -.95024847E+03 E0= -.95024847E+03  d E =-.950248E+03  mag=    22.0330
   3 F= -.95041615E+03 E0= -.95041615E+03  d E =-.950416E+03  mag=    21.9944
   4 F= -.95058305E+03 E0= -.95058305E+03  d E =-.950583E+03  mag=    21.9989
   5 F= -.95062379E+03 E0= -.95062379E+03  d E =-.950624E+03  mag=    21.9882
   6 F= -.95071461E+03 E0= -.95071461E+03  d E =-.950715E+03  mag=    21.9975
   7 F= -.95073566E+03 E0= -.95073566E+03  d E =-.950736E+03  mag=    21.9986
   8 F= -.95076564E+03 E0= -.95076564E+03  d E =-.950766E+03  mag=    22.0002
   9 F= -.95079202E+03 E0= -.95079202E+03  d E =-.950792E+03  mag=    21.9983
  10 F= -.95085618E+03 E0= -.95085618E+03  d E =-.950856E+03  mag=    22.0018
  11 F= -.95071007E+03 E0= -.95071007E+03  d E =-.950710E+03  mag=    22.0003
  12 F= -.95091170E+03 E0= -.95091170E+03  d E =-.950912E+03  mag=    21.9994
  13 F= -.95093186E+03 E0= -.95093186E+03  d E =-.950932E+03  mag=    21.9998
  14 F= -.95094291E+03 E0= -.95094291E+03  d E =-.950943E+03  mag=    22.0010
  15 F= -.95094586E+03 E0= -.95094586E+03  d E =-.950946E+03  mag=    22.0011
  16 F= -.95095038E+03 E0= -.95095038E+03  d E =-.950950E+03  mag=    22.0002
  17 F= -.95095343E+03 E0= -.95095343E+03  d E =-.950953E+03  mag=    21.9999
  18 F= -.95095478E+03 E0= -.95095478E+03  d E =-.950955E+03  mag=    21.9999
   1 F= -.95095319E+03 E0= -.95095319E+03  d E =-.110281E-65  mag=    22.0000

       N       E                     dE             d eps       ncg     rms          rms(c)
...
DAV:   5    -0.950957406497E+03   -0.73629E-02   -0.93774E-02  2840   0.767E-01    0.539E-01
DAV:   6    -0.950956401541E+03    0.10050E-02   -0.82767E-03  2984   0.267E-01    0.420E-01
DAV:   7    -0.950954712370E+03    0.16892E-02   -0.39347E-03  2544   0.177E-01    0.266E-01
DAV:   8    -0.950953768536E+03    0.94383E-03   -0.32782E-03  2624   0.173E-01    0.159E-01
DAV:   9    -0.950953391173E+03    0.37736E-03   -0.70921E-04  1368   0.135E-01    0.112E-01
DAV:  10    -0.950953186353E+03    0.20482E-03   -0.18126E-03  1992   0.135E-01
   1 F= -.95095319E+03 E0= -.95095319E+03  d E =-.110281E-65  mag=    22.0000

  free  energy   TOTEN  =      -950.95318635 eV
  energy  without entropy=     -950.95318635  energy(sigma->0) =     -950.95318635
```

It has 2 holes more than the nominal charges would give. It started from the perfect crystal's positions, with the bonds round one or two ions bent to hold the extra charge, slightly shaken. In 20 steps F fell by 5.46 eV, E0 ended at −950.9532 eV, and the largest force ended at 0.050 eV/Å. The cell's moment is 22.00 μB, against 24.00 without the defect. The relaxation and the second sampling of k took 165 min of wall time on 16 CPU cores.

Its atoms are F 1 to 72, S 73 to 84, Ca 85 to 97, Sc 98 to 105 and Cr 106 to 112. These are the relaxed atoms nearest to the defect, and any others that moved far, with the moments that VASP found in their spheres.

| Atom | From the defect (Å) | Offset x, y, z (Å) | Moved (Å) | Moment (μB) |
|---|---|---|---|---|
| Ca91 (the defect's) | 0.00 | 0.00 0.00 0.00 | 0.32 | 0.00 |
| F46 | 2.16 | −0.41 −2.12 0.12 | 0.64 | 0.00 |
| F67 | 2.20 | 0.35 2.18 0.06 | 0.10 | 0.00 |
| F6 | 2.26 | −1.07 0.39 1.95 | 0.26 | 0.00 |
| F45 | 2.28 | 1.76 0.35 1.40 | 0.19 | 0.00 |
| F25 | 2.28 | 1.79 0.19 −1.40 | 0.33 | 0.00 |
| F65 | 2.29 | −2.08 0.11 −0.94 | 0.60 | 0.00 |
| F35 | 3.33 | 0.41 −1.94 2.68 | 0.08 | 0.00 |
| S84 | 3.33 | −0.67 −2.07 −2.52 | 0.20 | 0.00 |
| F26 | 3.75 | −1.82 2.62 −1.97 | 0.15 | 0.00 |
| Ca86 | 3.79 | 1.82 2.75 1.88 | 0.17 | 0.00 |
| F69 | 3.88 | −3.11 2.31 0.31 | 0.10 | 0.00 |
| Sc102 | 3.89 | 3.30 1.42 −1.52 | 0.06 | 0.00 |
| F38 | 3.90 | −0.51 3.09 2.31 | 0.05 | 0.00 |
| Ca85 | 4.04 | 0.06 −3.84 1.27 | 0.35 | 0.00 |
| F32 | 5.01 | −3.46 0.99 −3.49 | 0.32 | 0.01 |
| F30 | 5.38 | −1.38 1.58 −4.95 | 0.34 | 0.04 |
| F44 | 6.57 | 2.62 −4.29 4.24 | 0.34 | 0.02 |
| Cr108 | 6.67 | 0.05 2.68 −6.12 | 0.05 | 3.48 |

VASP's levels round the last filled one were these, in eV.

```
 spin component 1
 k-point     1 :       0.1880    0.2700    0.2080
  band No.  band energies     occupation
    453       0.9982      1.00000
    454       1.0930      1.00000
    455       1.4188      1.00000
    456       1.8557      1.00000
    457       2.0686      1.00000
    458       3.1796      1.00000
    459       4.1229      0.00000
    460       4.1767      0.00000
    461       4.3320      0.00000
    462       4.3725      0.00000
    463       4.4705      0.00000
    464       4.5025      0.00000
 spin component 2
 k-point     1 :       0.1880    0.2700    0.2080
  band No.  band energies     occupation
    431       0.3691      1.00000
    432       0.6116      1.00000
    433       0.7428      1.00000
    434       0.8099      1.00000
    435       0.9973      1.00000
    436       1.0859      1.00000
    437       4.1809      0.00000
    438       4.4922      0.00000
    439       4.6701      0.00000
    440       4.6959      0.00000
    441       4.9040      0.00000
    442       5.0432      0.00000
```

The mean potential at the atoms differs from the perfect cell's so that −0.061 eV is added to each, and the perfect cell's highest filled level, 1.258 eV, is taken away. The shares are from VASP's projections on the atoms.

| Spin | Band | Level (eV) | Filling | Atoms spanned | Largest shares |
|---|---|---|---|---|---|
| up | 456 | 0.54 | 1.00 | 1.2 | Cr108 89%, F49 5% |
| up | 457 | 0.75 | 1.00 | 1.2 | Cr108 92% |
| up | 458 | 1.86 | 1.00 | 1.4 | Cr108 84%, F30 5%, F44 3% |
| up | 459 | 2.80 | 0.00 | 2.5 | Cr112 62%, Cr110 10%, Cr106 8% |
| down | 436 | −0.23 | 1.00 | 9.2 | S76 21%, S82 15%, S75 10% |
| down | 437 | 2.86 | 0.00 | 12 | S73 14%, S79 11%, S77 10% |

But the nominal charges don't describe this state. The highest filled orbital is led by Cr108, where an electron's potential energy has changed by +4.0 eV, so that ion has been reduced.

VASP's potentials at the atoms were these, in eV.

```
       1 -81.6941       2 -81.9043       3 -81.2673       4 -82.2519       5 -82.3784
       6 -81.1449       7 -81.7623       8 -83.0655       9 -81.8663      10 -81.6787
      11 -81.6597      12 -81.7771      13 -81.4851      14 -81.9485      15 -82.0332
      16 -81.8594      17 -82.1466      18 -82.0106      19 -82.1292      20 -81.9674
      21 -81.8003      22 -81.8296      23 -82.0939      24 -81.9478      25 -81.3031
      26 -81.4992      27 -82.5429      28 -82.0968      29 -82.0559      30 -81.5624
      31 -81.8819      32 -82.2228      33 -81.7342      34 -81.5720      35 -81.8256
      36 -82.2301      37 -81.6234      38 -81.6378      39 -81.4859      40 -82.4896
      41 -82.2180      42 -82.1745      43 -82.5345      44 -81.8410      45 -80.6301
      46 -80.2565      47 -82.2754      48 -81.9158      49 -80.9203      50 -82.0288
      51 -82.0777      52 -81.6062      53 -82.1461      54 -82.3124      55 -82.0472
      56 -81.9897      57 -82.0392      58 -81.8907      59 -82.2279      60 -81.9883
      61 -82.0797      62 -81.5627      63 -81.7827      64 -81.8574      65 -81.2039
      66 -82.6416      67 -80.4241      68 -82.2126      69 -81.6082      70 -81.8716
      71 -81.9513      72 -82.0534      73 -93.5154      74 -93.3799      75 -93.3555
      76 -93.2696      77 -93.4349      78 -93.3896      79 -93.5076      80 -93.3304
      81 -93.3324      82 -93.2833      83 -93.4333      84 -93.3751      85 -49.6072
      86 -49.7807      87 -49.8830      88 -50.4307      89 -50.5644      90 -50.2941
      91 -48.9153      92 -49.9954      93 -49.8102      94 -49.6011      95 -50.5127
      96 -50.1117      97 -50.0886      98 -53.2012      99 -53.1188     100 -53.6038
     101 -53.5355     102 -53.2732     103 -53.5588     104 -53.3322     105 -53.7580
     106-160.3795     107-160.0487     108-156.4723     109-160.2659     110-160.3667
     111-160.1093     112-160.5955
```

Cr108, 6.7 Å away, lies 4.2 V from the far atoms' median, and its moment has gone from 2.71 to 3.48 μB, so it holds a carrier. So the alignment leaves out Cr108, F44 and F49.

The point-charge model gives +1.090 eV for the images. Beyond 6.26 Å the 43 remaining far atoms' potentials differ from the model's by −0.076 V, with a scatter of 0.140 V. So E_corr = 1.090 − (−2)(−0.076) = +0.939 eV.

E_defect − E_perfect = −950.9532 − (−961.1503) = 10.197 eV.

With the second sampling of k the same atoms gave this.

```
   1 F= -.95092434E+03 E0= -.95092434E+03  d E =-.287205E-13  mag=    22.0000
```

There the difference is −950.9243 − (−961.1209) = 10.197 eV. The error bar is √(0.001² + 0.280² + 0.003²), which is rounded to 0.28 eV.

Against the pure elements, with E_F = 0, E_f = 10.197 + (0.939) − (−6.749) + (−11.787) + (−2)(1.318) = 3.46 ± 0.28 eV. It becomes 3.46 − (−8.35) + (−7.71) = 4.10 eV when F-rich and 3.46 − (−5.88) + (−4.02) = 5.33 eV when F-poor.

##### Charge −3

VASP printed this energy after each step of the relaxation, in eV, and then these last iterations.

```
   1 F= -.94153695E+03 E0= -.94153612E+03  d E =-.165524E-02  mag=    22.9997
   1 F= -.94569731E+03 E0= -.94569720E+03  d E =-.945697E+03  mag=    23.0001
   2 F= -.94632657E+03 E0= -.94632605E+03  d E =-.946327E+03  mag=    23.0000
   3 F= -.94660930E+03 E0= -.94660930E+03  d E =-.946609E+03  mag=    22.9995
   4 F= -.94684159E+03 E0= -.94684159E+03  d E =-.946842E+03  mag=    22.9982
   5 F= -.94691658E+03 E0= -.94691658E+03  d E =-.946917E+03  mag=    23.0007
   6 F= -.94704730E+03 E0= -.94704730E+03  d E =-.947047E+03  mag=    22.9992
   7 F= -.94709010E+03 E0= -.94709010E+03  d E =-.947090E+03  mag=    22.9993
   8 F= -.94714435E+03 E0= -.94714435E+03  d E =-.947144E+03  mag=    23.0002
   9 F= -.94720774E+03 E0= -.94720774E+03  d E =-.947208E+03  mag=    23.0003
  10 F= -.94724224E+03 E0= -.94724224E+03  d E =-.947242E+03  mag=    22.9995
  11 F= -.94725714E+03 E0= -.94725714E+03  d E =-.947257E+03  mag=    22.9999
  12 F= -.94727616E+03 E0= -.94727616E+03  d E =-.947276E+03  mag=    22.9991
  13 F= -.94728256E+03 E0= -.94728256E+03  d E =-.947283E+03  mag=    23.0007
  14 F= -.94728748E+03 E0= -.94728748E+03  d E =-.947287E+03  mag=    23.0001
  15 F= -.94729039E+03 E0= -.94729039E+03  d E =-.947290E+03  mag=    23.0001
  16 F= -.94729255E+03 E0= -.94729255E+03  d E =-.947293E+03  mag=    23.0003
  17 F= -.94729414E+03 E0= -.94729414E+03  d E =-.947294E+03  mag=    23.0000
  18 F= -.94729447E+03 E0= -.94729447E+03  d E =-.947294E+03  mag=    23.0002
   1 F= -.94729349E+03 E0= -.94729349E+03  d E =-.247350E-88  mag=    23.0000

       N       E                     dE             d eps       ncg     rms          rms(c)
...
DAV:   4    -0.947290493096E+03    0.43633E-01   -0.17915E-01  2576   0.158E+00    0.395E-01
DAV:   5    -0.947295204277E+03   -0.47112E-02   -0.54569E-02  2880   0.577E-01    0.447E-01
DAV:   6    -0.947294742017E+03    0.46226E-03   -0.51270E-03  2704   0.203E-01    0.342E-01
DAV:   7    -0.947293809958E+03    0.93206E-03   -0.35005E-03  2624   0.215E-01    0.234E-01
DAV:   8    -0.947293607141E+03    0.20282E-03   -0.27420E-03  2288   0.132E-01    0.109E-01
DAV:   9    -0.947293493979E+03    0.11316E-03   -0.30689E-04  1144   0.885E-02
   1 F= -.94729349E+03 E0= -.94729349E+03  d E =-.247350E-88  mag=    23.0000

  free  energy   TOTEN  =      -947.29349398 eV
  energy  without entropy=     -947.29349398  energy(sigma->0) =     -947.29349398
```

It has 1 hole more than the nominal charges would give. It started from the perfect crystal's positions, with the bonds round one or two ions bent to hold the extra charge, slightly shaken. In 20 steps F fell by 5.76 eV, E0 ended at −947.2935 eV, and the largest force ended at 0.044 eV/Å. The cell's moment is 23.00 μB, against 24.00 without the defect. The relaxation and the second sampling of k took 109 min of wall time on 16 CPU cores.

Its atoms are F 1 to 72, S 73 to 84, Ca 85 to 97, Sc 98 to 105 and Cr 106 to 112. These are the relaxed atoms nearest to the defect, and any others that moved far, with the moments that VASP found in their spheres.

| Atom | From the defect (Å) | Offset x, y, z (Å) | Moved (Å) | Moment (μB) |
|---|---|---|---|---|
| Ca91 (the defect's) | 0.00 | 0.00 0.00 0.00 | 0.36 | 0.00 |
| F46 | 2.14 | −0.45 −2.08 0.18 | 0.63 | 0.00 |
| F67 | 2.20 | 0.32 2.17 0.12 | 0.11 | 0.00 |
| F25 | 2.27 | 1.87 0.19 −1.28 | 0.43 | 0.00 |
| F6 | 2.28 | −1.05 0.45 1.97 | 0.19 | 0.00 |
| F65 | 2.29 | −2.16 0.12 −0.74 | 0.65 | 0.00 |
| F45 | 2.30 | 1.71 0.34 1.50 | 0.18 | 0.00 |
| S84 | 3.12 | −0.58 −1.64 −2.60 | 0.33 | 0.28 |
| F35 | 3.41 | 0.36 −1.99 2.75 | 0.06 | 0.00 |
| F26 | 3.70 | −1.83 2.60 −1.90 | 0.17 | 0.00 |
| Ca86 | 3.77 | 1.80 2.71 1.92 | 0.24 | 0.00 |
| Sc102 | 3.92 | 3.32 1.44 −1.49 | 0.13 | 0.00 |
| F69 | 3.94 | −3.15 2.34 0.38 | 0.11 | 0.00 |
| Ca94 | 3.95 | −1.20 3.75 0.25 | 0.08 | 0.00 |
| S80 | 4.80 | −2.04 −3.84 −2.02 | 0.38 | 0.24 |
| S81 | 4.82 | −0.45 −1.53 −4.54 | 0.40 | 0.05 |
| F32 | 4.98 | −3.50 1.00 −3.40 | 0.33 | 0.01 |
| F30 | 5.33 | −1.42 1.60 −4.88 | 0.34 | 0.04 |
| Cr108 | 6.59 | 0.03 2.68 −6.02 | 0.07 | 3.48 |
| F44 | 6.59 | 2.57 −4.26 4.32 | 0.34 | 0.02 |

VASP's levels round the last filled one were these, in eV.

```
 spin component 1
 k-point     1 :       0.1880    0.2700    0.2080
  band No.  band energies     occupation
    454       1.3571      1.00000
    455       1.7587      1.00000
    456       1.8171      1.00000
    457       1.9384      1.00000
    458       2.9649      1.00000
    459       3.0875      1.00000
    460       4.0615      0.00000
    461       4.2480      0.00000
    462       4.3097      0.00000
    463       4.3978      0.00000
    464       4.4361      0.00000
    465       4.5064      0.00000
 spin component 2
 k-point     1 :       0.1880    0.2700    0.2080
  band No.  band energies     occupation
    431       0.7184      1.00000
    432       1.0499      1.00000
    433       1.1155      1.00000
    434       1.3443      1.00000
    435       1.5064      1.00000
    436       2.0744      1.00000
    437       3.8851      0.00000
    438       4.5125      0.00000
    439       4.7694      0.00000
    440       4.8472      0.00000
    441       4.9497      0.00000
    442       5.0572      0.00000
```

The mean potential at the atoms differs from the perfect cell's so that −0.041 eV is added to each, and the perfect cell's highest filled level, 1.258 eV, is taken away. The shares are from VASP's projections on the atoms.

| Spin | Band | Level (eV) | Filling | Atoms spanned | Largest shares |
|---|---|---|---|---|---|
| up | 455 | 0.46 | 1.00 | 1.2 | Cr108 89%, F49 5% |
| up | 456 | 0.52 | 1.00 | 5.8 | S82 31%, S84 17%, S80 17% |
| up | 457 | 0.64 | 1.00 | 1.2 | Cr108 91%, F7 3% |
| up | 458 | 1.67 | 1.00 | 3.9 | S84 35%, S80 34%, S81 12% |
| up | 459 | 1.79 | 1.00 | 1.4 | Cr108 84%, F30 5%, F44 4% |
| up | 460 | 2.76 | 0.00 | 2.4 | Cr112 63%, Cr110 12%, Cr106 7% |
| down | 435 | 0.21 | 1.00 | 3.2 | S80 53%, S81 12%, S83 10% |
| down | 436 | 0.77 | 1.00 | 5.4 | S82 31%, S80 20%, S84 16% |
| down | 437 | 2.59 | 0.00 | 4.1 | S84 36%, S80 33%, S81 7% |

But the nominal charges don't describe this state. The highest filled orbital is led by Cr108, where an electron's potential energy has changed by +3.9 eV, so that ion has been reduced.

VASP's potentials at the atoms were these, in eV.

```
       1 -81.7766       2 -82.0050       3 -81.2917       4 -82.3500       5 -82.4941
       6 -81.1859       7 -81.8730       8 -83.1272       9 -81.9782      10 -81.7956
      11 -81.7640      12 -81.8625      13 -81.6734      14 -82.0795      15 -82.1250
      16 -81.9855      17 -82.2817      18 -82.1580      19 -82.2506      20 -82.0776
      21 -81.9058      22 -81.9507      23 -82.1229      24 -82.0087      25 -81.3303
      26 -81.5682      27 -82.6679      28 -82.1575      29 -82.1767      30 -81.6794
      31 -82.0363      32 -82.2743      33 -81.8214      34 -81.6948      35 -81.8834
      36 -82.2510      37 -81.7692      38 -81.7760      39 -81.5212      40 -82.5593
      41 -82.3573      42 -82.2555      43 -82.6575      44 -81.9819      45 -80.7035
      46 -80.1163      47 -82.3451      48 -81.9739      49 -81.0385      50 -82.1207
      51 -82.1687      52 -81.7215      53 -82.2082      54 -82.4413      55 -82.1120
      56 -82.0258      57 -82.1609      58 -81.8670      59 -82.3867      60 -82.0249
      61 -82.1697      62 -81.6125      63 -81.9461      64 -81.9738      65 -81.2028
      66 -82.7748      67 -80.5498      68 -82.3358      69 -81.6762      70 -81.9785
      71 -82.0519      72 -82.0493      73 -93.1593      74 -93.2770      75 -93.2594
      76 -93.1388      77 -93.2651      78 -93.3068      79 -93.2729      80 -91.5127
      81 -92.8940      82 -92.7106      83 -92.9353      84 -91.7522      85 -49.5937
      86 -49.9081      87 -49.9306      88 -50.5163      89 -50.6321      90 -50.4307
      91 -48.8899      92 -50.1098      93 -49.8914      94 -49.7007      95 -50.3469
      96 -50.2177      97 -50.1574      98 -53.2356      99 -53.2553     100 -53.7196
     101 -53.6012     102 -53.2303     103 -53.6633     104 -53.4458     105 -53.8391
     106-160.4378     107-160.0978     108-156.5871     109-160.3541     110-160.4651
     111-160.1368     112-160.6915
```

Cr108, 6.6 Å away, lies 4.2 V from the far atoms' median, and its moment has gone from 2.71 to 3.48 μB, so it holds a carrier. So the alignment leaves out Cr108, F44 and F49.

The point-charge model gives +2.453 eV for the images. Beyond 6.26 Å the 43 remaining far atoms' potentials differ from the model's by −0.101 V, with a scatter of 0.162 V. So E_corr = 2.453 − (−3)(−0.101) = +2.151 eV.

E_defect − E_perfect = −947.2935 − (−961.1503) = 13.857 eV.

With the second sampling of k the same atoms gave this.

```
   1 F= -.94726072E+03 E0= -.94726072E+03  d E =-.148536E-25  mag=    23.0000
```

There the difference is −947.2607 − (−961.1209) = 13.860 eV. The error bar is √(0.003² + 0.485² + 0.003²), which is rounded to 0.49 eV.

Against the pure elements, with E_F = 0, E_f = 13.857 + (2.151) − (−6.749) + (−11.787) + (−3)(1.318) = 7.02 ± 0.49 eV. It becomes 7.02 − (−8.35) + (−7.71) = 7.65 eV when F-rich and 7.02 − (−5.88) + (−4.02) = 8.88 eV when F-poor.

##### Its transition levels

Of these states, that at −1 is lowest for every Fermi level in the gap. This leaves out charge −4, for which no run reached a usable energy, and which could add a level.

#### The Sc vacancy, on site Sc1

##### Charge 0

VASP printed this energy after each step of the relaxation, in eV, and then these last iterations.

```
   1 F= -.93292659E+03 E0= -.93292121E+03  d E =-.107664E-01  mag=    22.9949
   1 F= -.93390530E+03 E0= -.93389983E+03  d E =-.933905E+03  mag=    23.0000
   2 F= -.93410004E+03 E0= -.93409551E+03  d E =-.934100E+03  mag=    23.0000
   3 F= -.93415752E+03 E0= -.93415230E+03  d E =-.934158E+03  mag=    23.0000
   4 F= -.93233933E+03 E0= -.93233881E+03  d E =-.932339E+03  mag=    23.0000
   5 F= -.93440116E+03 E0= -.93439659E+03  d E =-.934401E+03  mag=    23.0000
   6 F= -.93444433E+03 E0= -.93443980E+03  d E =-.934444E+03  mag=    23.0000
   7 F= -.93438550E+03 E0= -.93438212E+03  d E =-.934385E+03  mag=    23.0000
   8 F= -.93340202E+03 E0= -.93340124E+03  d E =-.933402E+03  mag=    23.0000
   9 F= -.93448689E+03 E0= -.93448689E+03  d E =-.934487E+03  mag=    23.0000
  10 F= -.93455588E+03 E0= -.93455588E+03  d E =-.934556E+03  mag=    23.0000
  11 F= -.93481439E+03 E0= -.93481439E+03  d E =-.934814E+03  mag=    23.0000
  12 F= -.93489743E+03 E0= -.93489743E+03  d E =-.934897E+03  mag=    23.0000
  13 F= -.93499107E+03 E0= -.93499107E+03  d E =-.934991E+03  mag=    23.0000
  14 F= -.93501337E+03 E0= -.93501337E+03  d E =-.935013E+03  mag=    23.0000
  15 F= -.93505438E+03 E0= -.93505438E+03  d E =-.935054E+03  mag=    23.0000
  16 F= -.93507637E+03 E0= -.93507637E+03  d E =-.935076E+03  mag=    23.0000
  17 F= -.93510379E+03 E0= -.93510379E+03  d E =-.935104E+03  mag=    23.0000
  18 F= -.93502715E+03 E0= -.93502715E+03  d E =-.935027E+03  mag=    23.0000
  19 F= -.93514228E+03 E0= -.93514228E+03  d E =-.935142E+03  mag=    23.0000
  20 F= -.93519537E+03 E0= -.93519537E+03  d E =-.935195E+03  mag=    23.0000
  21 F= -.93525255E+03 E0= -.93525255E+03  d E =-.935253E+03  mag=    23.0000
  22 F= -.93506231E+03 E0= -.93506231E+03  d E =-.935062E+03  mag=    23.0000
  23 F= -.93529911E+03 E0= -.93529911E+03  d E =-.935299E+03  mag=    23.0000
  24 F= -.93530455E+03 E0= -.93530455E+03  d E =-.935305E+03  mag=    23.0000
  25 F= -.93537943E+03 E0= -.93537943E+03  d E =-.935379E+03  mag=    23.0000
  26 F= -.93540346E+03 E0= -.93540346E+03  d E =-.935403E+03  mag=    23.0000
  27 F= -.93542210E+03 E0= -.93542210E+03  d E =-.935422E+03  mag=    23.0000
  28 F= -.93543357E+03 E0= -.93543357E+03  d E =-.935434E+03  mag=    23.0000
  29 F= -.93543438E+03 E0= -.93543438E+03  d E =-.935434E+03  mag=    23.0000
  30 F= -.93545749E+03 E0= -.93545749E+03  d E =-.935457E+03  mag=    23.0000
  31 F= -.93545065E+03 E0= -.93545065E+03  d E =-.935451E+03  mag=    23.0000
  32 F= -.93547039E+03 E0= -.93547039E+03  d E =-.935470E+03  mag=    23.0000
  33 F= -.93523211E+03 E0= -.93523211E+03  d E =-.935232E+03  mag=    23.0000
  34 F= -.93547171E+03 E0= -.93547171E+03  d E =-.935472E+03  mag=    23.0000
  35 F= -.93543312E+03 E0= -.93543312E+03  d E =-.935433E+03  mag=    23.0000
  36 F= -.93548798E+03 E0= -.93548798E+03  d E =-.935488E+03  mag=    23.0000
  37 F= -.93549133E+03 E0= -.93549133E+03  d E =-.935491E+03  mag=    23.0000
  38 F= -.93550493E+03 E0= -.93550493E+03  d E =-.935505E+03  mag=    23.0000
  39 F= -.93549902E+03 E0= -.93549902E+03  d E =-.935499E+03  mag=    23.0000
  40 F= -.93550560E+03 E0= -.93550560E+03  d E =-.935506E+03  mag=    23.0000
   1 F= -.93550623E+03 E0= -.93550623E+03  d E =-.367985E-32  mag=    23.0000

       N       E                     dE             d eps       ncg     rms          rms(c)
DAV:   1    -0.935506220550E+03   -0.93551E+03   -0.12180E-04  1008   0.322E-02    0.285E-02
DAV:   2    -0.935506226843E+03   -0.62931E-05   -0.61099E-05  1008   0.362E-02    0.227E-02
DAV:   3    -0.935506230844E+03   -0.40005E-05   -0.34562E-05   992   0.181E-02
   1 F= -.93550623E+03 E0= -.93550623E+03  d E =-.367985E-32  mag=    23.0000

  free  energy   TOTEN  =      -935.50623084 eV
  energy  without entropy=     -935.50623084  energy(sigma->0) =     -935.50623084
```

It has 3 holes more than the nominal charges would give. It started from PET-MAD's structure, with the bonds round one or two ions bent to hold the extra charge, slightly shaken. In 42 steps F fell by 2.58 eV, E0 ended at −935.5062 eV, and the largest force ended at 0.352 eV/Å. The cell's moment is 23.00 μB, against 24.00 without the defect. The relaxation and the second sampling of k took 399 min of wall time on 16 CPU cores.

Its atoms are F 1 to 72, S 73 to 84, Ca 85 to 96, Sc 97 to 103 and Cr 104 to 111. These are the relaxed atoms nearest to the defect, and any others that moved far, with the moments that VASP found in their spheres.

| Atom | From the defect (Å) | Offset x, y, z (Å) | Moved (Å) | Moment (μB) |
|---|---|---|---|---|
| F26 | 2.14 | 1.79 1.17 −0.10 | 0.49 | −0.01 |
| F32 | 2.30 | 0.13 −0.56 −2.23 | 0.25 | 0.03 |
| F24 | 2.49 | −0.96 2.13 −0.87 | 0.68 | 0.02 |
| F65 | 2.63 | 2.25 −1.21 0.64 | 0.60 | −0.05 |
| F61 | 2.75 | −2.37 −1.38 −0.10 | 0.78 | 0.01 |
| F69 | 3.16 | 0.86 0.62 2.98 | 1.37 | 0.00 |
| Ca88 | 3.28 | 1.28 2.56 −1.61 | 0.63 | 0.00 |
| F31 | 3.38 | −2.91 0.58 1.61 | 0.15 | 0.01 |
| F9 | 3.40 | −1.60 −1.38 2.67 | 0.23 | 0.01 |
| Ca93 | 3.51 | 2.04 2.30 1.70 | 0.11 | 0.00 |
| S82 | 3.52 | −1.15 −3.28 −0.59 | 0.88 | 0.00 |
| F22 | 3.78 | 0.49 3.72 0.44 | 0.10 | 0.01 |
| Cr108 | 3.79 | −3.20 −1.29 1.58 | 0.20 | 2.71 |
| S83 | 3.81 | −1.10 −2.66 −2.50 | 0.62 | 0.00 |
| S84 | 3.99 | 1.66 −3.60 −0.44 | 1.09 | −0.01 |
| S81 | 4.19 | 2.19 −2.78 −2.24 | 1.09 | 0.00 |
| Cr104 | 4.21 | 3.63 −1.30 1.67 | 0.30 | 1.95 |
| F67 | 4.25 | 3.79 0.50 1.86 | 0.37 | −0.01 |
| F6 | 4.34 | 2.59 −1.31 3.23 | 0.43 | 0.02 |
| F17 | 4.94 | −0.97 4.57 −1.60 | 0.57 | 0.01 |
| S80 | 5.00 | 0.17 −4.95 −0.69 | 1.11 | 0.00 |
| F46 | 5.04 | 3.62 −3.12 1.60 | 0.42 | −0.01 |
| F14 | 5.21 | 0.21 −0.37 5.19 | 0.70 | 0.00 |
| F45 | 6.00 | 5.13 −1.43 2.76 | 0.33 | −0.01 |

VASP's levels round the last filled one were these, in eV.

```
 spin component 1
 k-point     1 :       0.1880    0.2700    0.2080
  band No.  band energies     occupation
    449       0.1021      1.00000
    450       0.1757      1.00000
    451       0.2410      1.00000
    452       0.3318      1.00000
    453       0.3838      1.00000
    454       0.4586      1.00000
    455       0.8992      0.00000
    456       1.1695      0.00000
    457       3.4119      0.00000
    458       3.5486      0.00000
    459       3.7888      0.00000
    460       3.8493      0.00000
 spin component 2
 k-point     1 :       0.1880    0.2700    0.2080
  band No.  band energies     occupation
    426      -0.5068      1.00000
    427      -0.2972      1.00000
    428      -0.1817      1.00000
    429      -0.0272      1.00000
    430       0.2297      1.00000
    431       0.3893      1.00000
    432       1.1646      0.00000
    433       2.7392      0.00000
    434       3.5510      0.00000
    435       3.7939      0.00000
    436       3.8532      0.00000
    437       3.9736      0.00000
```

The mean potential at the atoms differs from the perfect cell's so that +0.132 eV is added to each, and the perfect cell's highest filled level, 1.258 eV, is taken away. The shares are from VASP's projections on the atoms.

| Spin | Band | Level (eV) | Filling | Atoms spanned | Largest shares |
|---|---|---|---|---|---|
| up | 454 | −0.67 | 1.00 | 6.4 | Cr106 34%, S76 15%, F24 7% |
| up | 455 | −0.23 | 0.00 | 1.8 | Cr104 74%, F65 12%, F46 4% |
| up | 457 | 2.29 | 0.00 | 1.9 | Cr104 71%, F67 8%, F46 8% |
| up | 458 | 2.42 | 0.00 | 9.8 | S75 18%, S79 16%, S82 12% |
| down | 431 | −0.74 | 1.00 | 6.8 | S76 30%, S73 14%, S74 11% |
| down | 432 | 0.04 | 0.00 | 8.9 | S82 20%, S83 13%, S84 12% |
| down | 433 | 1.61 | 0.00 | 1.3 | Cr104 86%, F65 5%, F46 3% |
| down | 434 | 2.43 | 0.00 | 9.2 | S75 19%, S79 17%, S82 13% |

E_defect − E_perfect = −935.5062 − (−961.1503) = 25.644 eV.

With the second sampling of k the same atoms gave this.

```
   1 F= -.93543044E+03 E0= -.93543044E+03  d E =-.298854E-33  mag=    23.0000
```

There the difference is −935.4304 − (−961.1209) = 25.690 eV. The error bar is √(0.046² + 0.017²), which is rounded to 0.05 eV.

Against the pure elements, with E_F = 0, E_f = 25.644 + (−11.084) = 14.56 ± 0.05 eV. It becomes 14.56 + (−10.33) = 4.23 eV when F-rich and 14.56 + (−6.64) = 7.92 eV when F-poor.

##### Charge −1

VASP printed this energy after each step of the relaxation, in eV, and then these last iterations.

```
   1 F= -.93058407E+03 E0= -.93058307E+03  d E =-.198742E-02  mag=    21.9982
   1 F= -.93260664E+03 E0= -.93260500E+03  d E =-.932607E+03  mag=    22.8308
   2 F= -.93311367E+03 E0= -.93311222E+03  d E =-.933114E+03  mag=    22.3184
   3 F= -.93366027E+03 E0= -.93365845E+03  d E =-.933660E+03  mag=    22.0086
   4 F= -.93371849E+03 E0= -.93371724E+03  d E =-.933718E+03  mag=    22.0307
   5 F= -.93361779E+03 E0= -.93361757E+03  d E =-.933618E+03  mag=    21.9958
   6 F= -.93389665E+03 E0= -.93389594E+03  d E =-.933897E+03  mag=    22.0006
   7 F= -.93404370E+03 E0= -.93404369E+03  d E =-.934044E+03  mag=    22.0007
   8 F= -.93416609E+03 E0= -.93416609E+03  d E =-.934166E+03  mag=    21.9994
   9 F= -.93424117E+03 E0= -.93424117E+03  d E =-.934241E+03  mag=    22.0006
  10 F= -.93432393E+03 E0= -.93432393E+03  d E =-.934324E+03  mag=    22.0016
  11 F= -.93437272E+03 E0= -.93437272E+03  d E =-.934373E+03  mag=    21.9996
  12 F= -.93447867E+03 E0= -.93447867E+03  d E =-.934479E+03  mag=    21.9987
  13 F= -.93454140E+03 E0= -.93454140E+03  d E =-.934541E+03  mag=    21.9997
  14 F= -.93462367E+03 E0= -.93462367E+03  d E =-.934624E+03  mag=    21.9989
  15 F= -.93462098E+03 E0= -.93462098E+03  d E =-.934621E+03  mag=    22.0012
  16 F= -.93468153E+03 E0= -.93468153E+03  d E =-.934682E+03  mag=    21.9999
  17 F= -.93468243E+03 E0= -.93468243E+03  d E =-.934682E+03  mag=    21.9991
  18 F= -.93473244E+03 E0= -.93473244E+03  d E =-.934732E+03  mag=    22.0000
  19 F= -.93473315E+03 E0= -.93473315E+03  d E =-.934733E+03  mag=    22.0014
  20 F= -.93475082E+03 E0= -.93475082E+03  d E =-.934751E+03  mag=    21.9997
  21 F= -.93475780E+03 E0= -.93475780E+03  d E =-.934758E+03  mag=    21.9996
  22 F= -.93477202E+03 E0= -.93477202E+03  d E =-.934772E+03  mag=    22.0005
  23 F= -.93478789E+03 E0= -.93478789E+03  d E =-.934788E+03  mag=    22.0001
  24 F= -.93480083E+03 E0= -.93480083E+03  d E =-.934801E+03  mag=    21.9996
  25 F= -.93482131E+03 E0= -.93482131E+03  d E =-.934821E+03  mag=    22.0003
  26 F= -.93485942E+03 E0= -.93485942E+03  d E =-.934859E+03  mag=    21.9997
  27 F= -.93494197E+03 E0= -.93494197E+03  d E =-.934942E+03  mag=    21.9999
  28 F= -.93492213E+03 E0= -.93492213E+03  d E =-.934922E+03  mag=    21.9999
  29 F= -.93487531E+03 E0= -.93487531E+03  d E =-.934875E+03  mag=    22.0000
  30 F= -.93500799E+03 E0= -.93500799E+03  d E =-.935008E+03  mag=    22.0000
  31 F= -.93503309E+03 E0= -.93503309E+03  d E =-.935033E+03  mag=    22.0000
  32 F= -.93505745E+03 E0= -.93505745E+03  d E =-.935057E+03  mag=    21.9999
  33 F= -.93508548E+03 E0= -.93508548E+03  d E =-.935085E+03  mag=    22.0000
  34 F= -.93510496E+03 E0= -.93510496E+03  d E =-.935105E+03  mag=    22.0000
  35 F= -.93513108E+03 E0= -.93513108E+03  d E =-.935131E+03  mag=    22.0000
  36 F= -.93515265E+03 E0= -.93515265E+03  d E =-.935153E+03  mag=    22.0001
  37 F= -.93517067E+03 E0= -.93517067E+03  d E =-.935171E+03  mag=    21.9999
  38 F= -.93519216E+03 E0= -.93519216E+03  d E =-.935192E+03  mag=    22.0000
  39 F= -.93521450E+03 E0= -.93521450E+03  d E =-.935215E+03  mag=    22.0000
  40 F= -.93522344E+03 E0= -.93522344E+03  d E =-.935223E+03  mag=    22.0001
  41 F= -.93523059E+03 E0= -.93523059E+03  d E =-.935231E+03  mag=    22.0000
  42 F= -.93524275E+03 E0= -.93524275E+03  d E =-.935243E+03  mag=    22.0000
  43 F= -.93524942E+03 E0= -.93524942E+03  d E =-.935249E+03  mag=    22.0000
  44 F= -.93525388E+03 E0= -.93525388E+03  d E =-.935254E+03  mag=    22.0000
  45 F= -.93525745E+03 E0= -.93525745E+03  d E =-.935257E+03  mag=    22.0000
  46 F= -.93526032E+03 E0= -.93526032E+03  d E =-.935260E+03  mag=    22.0000
  47 F= -.93526351E+03 E0= -.93526351E+03  d E =-.935264E+03  mag=    22.0000
  48 F= -.93526546E+03 E0= -.93526546E+03  d E =-.935265E+03  mag=    22.0000
  49 F= -.93526898E+03 E0= -.93526898E+03  d E =-.935269E+03  mag=    22.0000
  50 F= -.93526982E+03 E0= -.93526982E+03  d E =-.935270E+03  mag=    22.0000
  51 F= -.93527636E+03 E0= -.93527636E+03  d E =-.935276E+03  mag=    22.0000
  52 F= -.93528377E+03 E0= -.93528377E+03  d E =-.935284E+03  mag=    22.0000
  53 F= -.93529289E+03 E0= -.93529289E+03  d E =-.935293E+03  mag=    22.0000
  54 F= -.93529179E+03 E0= -.93529179E+03  d E =-.935292E+03  mag=    22.0000
  55 F= -.93530221E+03 E0= -.93530221E+03  d E =-.935302E+03  mag=    22.0000
  56 F= -.93531046E+03 E0= -.93531046E+03  d E =-.935310E+03  mag=    22.0000
  57 F= -.93531780E+03 E0= -.93531780E+03  d E =-.935318E+03  mag=    22.0000
  58 F= -.93531599E+03 E0= -.93531599E+03  d E =-.935316E+03  mag=    22.0000
   1 F= -.93531610E+03 E0= -.93531610E+03  d E =-.358642E-25  mag=    22.0000
   1 F= -.93529135E+03 E0= -.93529135E+03  d E =-.270878E-21  mag=    24.0001
   1 F= -.93528225E+03 E0= -.93528225E+03  d E =-.935282E+03  mag=    24.0000
   2 F= -.93530700E+03 E0= -.93530700E+03  d E =-.935307E+03  mag=    24.0000
   3 F= -.93530772E+03 E0= -.93530772E+03  d E =-.935308E+03  mag=    24.0000
   4 F= -.93531672E+03 E0= -.93531672E+03  d E =-.935317E+03  mag=    24.0000
   5 F= -.93531281E+03 E0= -.93531281E+03  d E =-.935313E+03  mag=    24.0000
   6 F= -.93531733E+03 E0= -.93531733E+03  d E =-.935317E+03  mag=    24.0000
   7 F= -.93531800E+03 E0= -.93531800E+03  d E =-.935318E+03  mag=    24.0000
   8 F= -.93532041E+03 E0= -.93532041E+03  d E =-.935320E+03  mag=    24.0000
   9 F= -.93532022E+03 E0= -.93532022E+03  d E =-.935320E+03  mag=    24.0000
  10 F= -.93532210E+03 E0= -.93532210E+03  d E =-.935322E+03  mag=    24.0000
  11 F= -.93532495E+03 E0= -.93532495E+03  d E =-.935325E+03  mag=    24.0000
  12 F= -.93532794E+03 E0= -.93532794E+03  d E =-.935328E+03  mag=    24.0000
  13 F= -.93532115E+03 E0= -.93532115E+03  d E =-.935321E+03  mag=    24.0000
  14 F= -.93533797E+03 E0= -.93533797E+03  d E =-.935338E+03  mag=    24.0000
  15 F= -.93534403E+03 E0= -.93534403E+03  d E =-.935344E+03  mag=    24.0000
  16 F= -.93535629E+03 E0= -.93535629E+03  d E =-.935356E+03  mag=    24.0000
  17 F= -.93537872E+03 E0= -.93537872E+03  d E =-.935379E+03  mag=    24.0000
  18 F= -.93541279E+03 E0= -.93541279E+03  d E =-.935413E+03  mag=    24.0000
  19 F= -.93541307E+03 E0= -.93541307E+03  d E =-.935413E+03  mag=    24.0000
  20 F= -.93546851E+03 E0= -.93546851E+03  d E =-.935469E+03  mag=    24.0000
  21 F= -.93546462E+03 E0= -.93546462E+03  d E =-.935465E+03  mag=    24.0000
  22 F= -.93550362E+03 E0= -.93550362E+03  d E =-.935504E+03  mag=    24.0000
  23 F= -.93550780E+03 E0= -.93550780E+03  d E =-.935508E+03  mag=    24.0000
  24 F= -.93552946E+03 E0= -.93552946E+03  d E =-.935529E+03  mag=    24.0000
  25 F= -.93553828E+03 E0= -.93553828E+03  d E =-.935538E+03  mag=    24.0000
  26 F= -.93554960E+03 E0= -.93554960E+03  d E =-.935550E+03  mag=    24.0000
  27 F= -.93555864E+03 E0= -.93555864E+03  d E =-.935559E+03  mag=    24.0000
  28 F= -.93555898E+03 E0= -.93555898E+03  d E =-.935559E+03  mag=    24.0000
  29 F= -.93556196E+03 E0= -.93556196E+03  d E =-.935562E+03  mag=    24.0000
  30 F= -.93556200E+03 E0= -.93556200E+03  d E =-.935562E+03  mag=    24.0000
   1 F= -.93556392E+03 E0= -.93556392E+03  d E =-.153816E-58  mag=    24.0000

       N       E                     dE             d eps       ncg     rms          rms(c)
...
DAV:   4    -0.935562807614E+03    0.32178E-01   -0.18578E-01  2664   0.158E+00    0.533E-01
DAV:   5    -0.935566260112E+03   -0.34525E-02   -0.46752E-02  2880   0.557E-01    0.571E-01
DAV:   6    -0.935565837436E+03    0.42268E-03   -0.52849E-03  2680   0.237E-01    0.423E-01
DAV:   7    -0.935564313544E+03    0.15239E-02   -0.67906E-03  2696   0.314E-01    0.255E-01
DAV:   8    -0.935564108485E+03    0.20506E-03   -0.24155E-03  2264   0.152E-01    0.103E-01
DAV:   9    -0.935563919189E+03    0.18930E-03   -0.64601E-04  1280   0.127E-01
   1 F= -.93556392E+03 E0= -.93556392E+03  d E =-.153816E-58  mag=    24.0000

  free  energy   TOTEN  =      -935.56391919 eV
  energy  without entropy=     -935.56391919  energy(sigma->0) =     -935.56391919
```

It started from the perfect crystal's positions, with the bonds round one or two ions bent to hold the extra charge, slightly shaken. In 92 steps F fell by 4.98 eV, E0 ended at −935.5639 eV, and the largest force ended at 0.055 eV/Å. The cell's moment is 24.00 μB, against 24.00 without the defect. The last 32 of those steps, a run of their own, and the second sampling of k took 86 min of wall time on 16 CPU cores.

Its atoms are F 1 to 72, S 73 to 84, Ca 85 to 96, Sc 97 to 103 and Cr 104 to 111. These are the relaxed atoms nearest to the defect, and any others that moved far, with the moments that VASP found in their spheres.

| Atom | From the defect (Å) | Offset x, y, z (Å) | Moved (Å) | Moment (μB) |
|---|---|---|---|---|
| F26 | 1.65 | 0.80 1.38 0.41 | 1.11 | 0.00 |
| F32 | 2.25 | 0.48 −0.06 −2.20 | 0.62 | 0.03 |
| F65 | 2.67 | 2.30 −1.24 0.54 | 0.68 | 0.02 |
| F61 | 2.89 | −2.32 −1.72 0.07 | 0.84 | 0.02 |
| Ca88 | 2.93 | 1.14 2.22 −1.54 | 0.96 | 0.00 |
| F24 | 3.13 | −1.16 2.51 −1.46 | 1.39 | 0.01 |
| F31 | 3.32 | −2.89 0.49 1.55 | 0.22 | 0.01 |
| F69 | 3.54 | 0.62 0.43 3.46 | 1.75 | 0.00 |
| F9 | 3.55 | −1.65 −1.53 2.74 | 0.33 | 0.01 |
| Ca92 | 3.60 | −1.33 1.37 3.06 | 0.43 | 0.00 |
| Ca93 | 3.61 | 2.18 2.27 1.77 | 0.21 | 0.00 |
| S83 | 3.72 | −1.11 −2.63 −2.38 | 0.64 | 0.00 |
| F70 | 3.72 | −1.89 2.86 1.46 | 0.53 | 0.01 |
| S82 | 3.80 | −0.52 −3.68 −0.77 | 0.41 | 0.00 |
| S81 | 3.98 | 2.92 −2.04 −1.77 | 1.89 | 0.00 |
| F22 | 4.06 | 0.29 4.05 −0.10 | 0.77 | 0.01 |
| F36 | 4.17 | 0.16 1.95 −3.68 | 0.50 | 0.01 |
| F37 | 4.19 | 0.36 2.96 2.94 | 0.43 | 0.00 |
| Cr106 | 4.19 | −1.60 3.87 −0.17 | 0.56 | 2.71 |
| Cr104 | 4.29 | 3.71 −1.26 1.75 | 0.39 | 2.69 |
| F6 | 4.41 | 2.62 −1.20 3.34 | 0.40 | 0.01 |
| S84 | 4.58 | 2.58 −3.73 −0.65 | 0.60 | −0.01 |
| F30 | 4.69 | 2.09 0.04 −4.20 | 0.49 | 0.01 |
| F56 | 5.01 | −3.50 3.57 −0.32 | 0.34 | 0.01 |

VASP's levels round the last filled one were these, in eV.

```
 spin component 1
 k-point     1 :       0.1880    0.2700    0.2080
  band No.  band energies     occupation
    450       0.2644      1.00000
    451       0.3058      1.00000
    452       0.4216      1.00000
    453       0.4616      1.00000
    454       0.5236      1.00000
    455       0.6456      1.00000
    456       1.3753      0.00000
    457       3.4137      0.00000
    458       3.8052      0.00000
    459       3.8368      0.00000
    460       4.0114      0.00000
    461       4.1059      0.00000
 spin component 2
 k-point     1 :       0.1880    0.2700    0.2080
  band No.  band energies     occupation
    426      -0.3558      1.00000
    427      -0.1364      1.00000
    428      -0.0120      1.00000
    429       0.0974      1.00000
    430       0.3237      1.00000
    431       0.5868      1.00000
    432       1.3797      0.00000
    433       3.4202      0.00000
    434       3.8179      0.00000
    435       4.1039      0.00000
    436       4.2892      0.00000
    437       4.4398      0.00000
```

The mean potential at the atoms differs from the perfect cell's so that +0.086 eV is added to each, and the perfect cell's highest filled level, 1.258 eV, is taken away. The shares are from VASP's projections on the atoms.

| Spin | Band | Level (eV) | Filling | Atoms spanned | Largest shares |
|---|---|---|---|---|---|
| up | 455 | −0.53 | 1.00 | 15.3 | S83 12%, Cr104 10%, Cr108 10% |
| up | 456 | 0.20 | 0.00 | 9.3 | S76 18%, S77 17%, S73 12% |
| up | 457 | 2.24 | 0.00 | 5.6 | S73 27%, S74 24%, S77 19% |
| down | 431 | −0.59 | 1.00 | 9.8 | S83 23%, S75 9%, S73 8% |
| down | 432 | 0.21 | 0.00 | 8.3 | S76 20%, S77 19%, S73 13% |
| down | 433 | 2.25 | 0.00 | 5.5 | S73 27%, S74 24%, S77 19% |

The orbital that holds the hole, or part of it, spans 9.3 atoms and lies near the valence band's edge, so the hole has gone to the band. From this start the defect doesn't localise that carrier, so this isn't counted as a charge state of its own. The carrier is taken as free, which leaves out any weaker binding.

##### Charge −2

VASP printed this energy after each step of the relaxation, in eV, and then these last iterations.

```
   1 F= -.92968371E+03 E0= -.92967884E+03  d E =-.974642E-02  mag=    22.9999
   1 F= -.93210925E+03 E0= -.93210588E+03  d E =-.932109E+03  mag=    23.0000
   1 F= -.93210930E+03 E0= -.93210608E+03  d E =-.644057E-02  mag=    23.0131
   1 F= -.93254971E+03 E0= -.93254881E+03  d E =-.932550E+03  mag=    22.9997
   2 F= -.93293318E+03 E0= -.93293318E+03  d E =-.932933E+03  mag=    23.0007
   3 F= -.93314311E+03 E0= -.93314311E+03  d E =-.933143E+03  mag=    22.9996
   4 F= -.93323511E+03 E0= -.93323511E+03  d E =-.933235E+03  mag=    22.9989
   5 F= -.93331890E+03 E0= -.93331890E+03  d E =-.933319E+03  mag=    23.0021
   6 F= -.93336750E+03 E0= -.93336750E+03  d E =-.933368E+03  mag=    23.0001
   7 F= -.93340935E+03 E0= -.93340935E+03  d E =-.933409E+03  mag=    22.9998
   8 F= -.93344482E+03 E0= -.93344482E+03  d E =-.933445E+03  mag=    22.9998
   9 F= -.93347647E+03 E0= -.93347647E+03  d E =-.933476E+03  mag=    22.9992
  10 F= -.93348549E+03 E0= -.93348549E+03  d E =-.933485E+03  mag=    23.0002
  11 F= -.93350893E+03 E0= -.93350893E+03  d E =-.933509E+03  mag=    22.9998
  12 F= -.93356625E+03 E0= -.93356625E+03  d E =-.933566E+03  mag=    22.9996
  13 F= -.93364567E+03 E0= -.93364567E+03  d E =-.933646E+03  mag=    23.0000
  14 F= -.93352655E+03 E0= -.93352655E+03  d E =-.933527E+03  mag=    22.9998
  15 F= -.93369565E+03 E0= -.93369565E+03  d E =-.933696E+03  mag=    22.9999
  16 F= -.93373706E+03 E0= -.93373706E+03  d E =-.933737E+03  mag=    22.9999
  17 F= -.93374949E+03 E0= -.93374949E+03  d E =-.933749E+03  mag=    22.9998
  18 F= -.93375594E+03 E0= -.93375594E+03  d E =-.933756E+03  mag=    23.0000
  19 F= -.93375982E+03 E0= -.93375982E+03  d E =-.933760E+03  mag=    23.0001
  20 F= -.93376232E+03 E0= -.93376232E+03  d E =-.933762E+03  mag=    23.0000
   1 F= -.93376320E+03 E0= -.93376320E+03  d E =-.657205E-16  mag=    23.0000

       N       E                     dE             d eps       ncg     rms          rms(c)
...
DAV:   5    -0.933767956556E+03   -0.52553E-02   -0.75269E-02  2745   0.638E-01    0.596E-01
DAV:   6    -0.933765981083E+03    0.19755E-02   -0.10245E-02  3180   0.263E-01    0.416E-01
DAV:   7    -0.933764131635E+03    0.18494E-02   -0.77105E-03  2895   0.268E-01    0.204E-01
DAV:   8    -0.933763626089E+03    0.50555E-03   -0.13441E-03  1800   0.143E-01    0.126E-01
DAV:   9    -0.933763327723E+03    0.29837E-03   -0.84893E-04  1620   0.112E-01    0.825E-02
DAV:  10    -0.933763202436E+03    0.12529E-03   -0.51687E-04  1395   0.105E-01
   1 F= -.93376320E+03 E0= -.93376320E+03  d E =-.657205E-16  mag=    23.0000

  free  energy   TOTEN  =      -933.76320244 eV
  energy  without entropy=     -933.76320244  energy(sigma->0) =     -933.76320244
```

It started from the perfect crystal's positions, with the bonds round one or two ions bent to hold the extra charge, slightly shaken. In 24 steps F fell by 4.08 eV, E0 ended at −933.7632 eV, and the largest force ended at 0.094 eV/Å. The cell's moment is 23.00 μB, against 24.00 without the defect. The last 22 of those steps, a run of their own, and the second sampling of k took 58 min of wall time on 60 CPU cores.

Its atoms are F 1 to 72, S 73 to 84, Ca 85 to 96, Sc 97 to 103 and Cr 104 to 111. These are the relaxed atoms nearest to the defect, and any others that moved far, with the moments that VASP found in their spheres.

| Atom | From the defect (Å) | Offset x, y, z (Å) | Moved (Å) | Moment (μB) |
|---|---|---|---|---|
| F32 | 2.26 | 0.11 −0.47 −2.21 | 0.21 | 0.03 |
| F24 | 2.27 | −0.91 1.96 −0.71 | 0.49 | 0.02 |
| F26 | 2.39 | 2.01 1.27 −0.24 | 0.59 | 0.00 |
| F65 | 2.51 | 1.98 −1.28 0.86 | 0.48 | 0.04 |
| F61 | 2.93 | −2.49 −1.54 −0.01 | 0.90 | 0.02 |
| F69 | 3.10 | 0.87 0.62 2.91 | 1.34 | 0.00 |
| Ca88 | 3.36 | 1.26 2.66 −1.61 | 0.54 | 0.00 |
| F31 | 3.43 | −2.98 0.53 1.61 | 0.23 | 0.01 |
| Ca93 | 3.47 | 2.05 2.22 1.69 | 0.20 | 0.00 |
| S82 | 3.47 | −0.70 −3.37 −0.43 | 0.56 | −0.12 |
| F9 | 3.51 | −1.72 −1.43 2.70 | 0.32 | 0.01 |
| F22 | 3.69 | 0.51 3.62 0.52 | 0.07 | 0.01 |
| S83 | 3.79 | −0.97 −2.81 −2.35 | 0.37 | −0.06 |
| Cr106 | 3.82 | −1.38 3.56 0.11 | 0.09 | 2.70 |
| S84 | 3.88 | 2.23 −2.98 −1.10 | 0.39 | −0.07 |
| Cr108 | 3.94 | −3.34 −1.34 1.61 | 0.32 | 2.70 |
| Cr104 | 4.18 | 3.58 −1.29 1.72 | 0.31 | 2.69 |
| F67 | 4.22 | 3.71 0.61 1.92 | 0.35 | 0.01 |
| F6 | 4.50 | 2.63 −1.31 3.41 | 0.53 | 0.00 |
| S80 | 4.69 | 1.03 −4.55 −0.48 | 0.40 | −0.02 |
| F17 | 4.70 | −0.89 4.34 −1.57 | 0.31 | 0.01 |
| F20 | 4.86 | 3.21 3.61 −0.51 | 0.35 | 0.02 |
| F14 | 5.04 | 0.12 −0.28 5.03 | 0.53 | 0.00 |
| F46 | 5.07 | 3.63 −3.17 1.56 | 0.49 | 0.01 |

VASP's levels round the last filled one were these, in eV.

```
 spin component 1
 k-point     1 :       0.1880    0.2700    0.2080
  band No.  band energies     occupation
    450       0.3582      1.00000
    451       0.4393      1.00000
    452       0.5771      1.00000
    453       0.7001      1.00000
    454       0.7429      1.00000
    455       0.8108      1.00000
    456       1.2095      0.00000
    457       3.7053      0.00000
    458       4.0099      0.00000
    459       4.0155      0.00000
    460       4.0560      0.00000
    461       4.2013      0.00000
 spin component 2
 k-point     1 :       0.1880    0.2700    0.2080
  band No.  band energies     occupation
    427       0.0388      1.00000
    428       0.1771      1.00000
    429       0.2961      1.00000
    430       0.3389      1.00000
    431       0.5778      1.00000
    432       0.8424      1.00000
    433       3.9869      0.00000
    434       4.2520      0.00000
    435       4.3749      0.00000
    436       4.4545      0.00000
    437       4.5131      0.00000
    438       4.7927      0.00000
```

The mean potential at the atoms differs from the perfect cell's so that +0.091 eV is added to each, and the perfect cell's highest filled level, 1.258 eV, is taken away. The shares are from VASP's projections on the atoms.

| Spin | Band | Level (eV) | Filling | Atoms spanned | Largest shares |
|---|---|---|---|---|---|
| up | 455 | −0.36 | 1.00 | 3.7 | Cr104 43%, F65 28%, S84 5% |
| up | 456 | 0.04 | 0.00 | 10.7 | S82 16%, S76 13%, S78 11% |
| up | 457 | 2.54 | 0.00 | 3.8 | Cr109 35%, Cr111 35%, Cr107 15% |
| down | 432 | −0.32 | 1.00 | 11 | S82 14%, S76 12%, S83 10% |
| down | 433 | 2.82 | 0.00 | 11.4 | S79 14%, S75 14%, S73 12% |

The orbital that holds the hole, or part of it, spans 10.7 atoms and lies near the valence band's edge, so the hole has gone to the band. From this start the defect doesn't localise that carrier, so this isn't counted as a charge state of its own. The carrier is taken as free, which leaves out any weaker binding.

##### Charge −3

VASP printed this energy after each step of the relaxation, in eV, and then these last iterations.

```
   1 F= -.92795824E+03 E0= -.92795824E+03  d E =-.150476E-11  mag=    23.9998
   1 F= -.93135886E+03 E0= -.93135886E+03  d E =-.931359E+03  mag=    24.0010
   2 F= -.93162055E+03 E0= -.93162055E+03  d E =-.931621E+03  mag=    23.9989
   3 F= -.93182634E+03 E0= -.93182634E+03  d E =-.931826E+03  mag=    24.0003
   4 F= -.93199259E+03 E0= -.93199259E+03  d E =-.931993E+03  mag=    24.0000
   5 F= -.93207723E+03 E0= -.93207723E+03  d E =-.932077E+03  mag=    23.9999
   6 F= -.93216142E+03 E0= -.93216142E+03  d E =-.932161E+03  mag=    24.0000
   7 F= -.93219286E+03 E0= -.93219286E+03  d E =-.932193E+03  mag=    24.0000
   8 F= -.93223300E+03 E0= -.93223300E+03  d E =-.932233E+03  mag=    24.0000
   9 F= -.93224579E+03 E0= -.93224579E+03  d E =-.932246E+03  mag=    24.0001
  10 F= -.93226256E+03 E0= -.93226256E+03  d E =-.932263E+03  mag=    24.0000
  11 F= -.93226797E+03 E0= -.93226797E+03  d E =-.932268E+03  mag=    23.9999
  12 F= -.93227607E+03 E0= -.93227607E+03  d E =-.932276E+03  mag=    24.0000
  13 F= -.93228623E+03 E0= -.93228623E+03  d E =-.932286E+03  mag=    24.0001
  14 F= -.93230197E+03 E0= -.93230197E+03  d E =-.932302E+03  mag=    24.0001
  15 F= -.93231306E+03 E0= -.93231306E+03  d E =-.932313E+03  mag=    24.0000
  16 F= -.93234527E+03 E0= -.93234527E+03  d E =-.932345E+03  mag=    24.0000
  17 F= -.93241968E+03 E0= -.93241968E+03  d E =-.932420E+03  mag=    24.0000
  18 F= -.93219649E+03 E0= -.93219649E+03  d E =-.932196E+03  mag=    24.0000
  19 F= -.93246991E+03 E0= -.93246991E+03  d E =-.932470E+03  mag=    24.0000
  20 F= -.93251162E+03 E0= -.93251162E+03  d E =-.932512E+03  mag=    24.0000
  21 F= -.93252723E+03 E0= -.93252723E+03  d E =-.932527E+03  mag=    24.0000
  22 F= -.93254221E+03 E0= -.93254221E+03  d E =-.932542E+03  mag=    24.0000
  23 F= -.93254795E+03 E0= -.93254795E+03  d E =-.932548E+03  mag=    24.0000
  24 F= -.93255319E+03 E0= -.93255319E+03  d E =-.932553E+03  mag=    24.0000
  25 F= -.93255342E+03 E0= -.93255342E+03  d E =-.932553E+03  mag=    24.0000
  26 F= -.93255686E+03 E0= -.93255686E+03  d E =-.932557E+03  mag=    24.0000
  27 F= -.93255714E+03 E0= -.93255714E+03  d E =-.932557E+03  mag=    24.0000
  28 F= -.93255988E+03 E0= -.93255988E+03  d E =-.932560E+03  mag=    24.0000
   1 F= -.93255987E+03 E0= -.93255987E+03  d E =-.108160E-30  mag=    24.0000

       N       E                     dE             d eps       ncg     rms          rms(c)
...
DAV:   4    -0.932558105999E+03    0.38990E-01   -0.16617E-01  2624   0.152E+00    0.342E-01
DAV:   5    -0.932561788900E+03   -0.36829E-02   -0.45223E-02  2800   0.571E-01    0.368E-01
DAV:   6    -0.932561057800E+03    0.73110E-03   -0.47680E-03  2672   0.207E-01    0.294E-01
DAV:   7    -0.932560181868E+03    0.87593E-03   -0.34271E-03  2472   0.205E-01    0.169E-01
DAV:   8    -0.932559924158E+03    0.25771E-03   -0.14833E-03  1920   0.123E-01    0.106E-01
DAV:   9    -0.932559869596E+03    0.54563E-04   -0.25828E-04  1072   0.822E-02
   1 F= -.93255987E+03 E0= -.93255987E+03  d E =-.108160E-30  mag=    24.0000

  free  energy   TOTEN  =      -932.55986960 eV
  energy  without entropy=     -932.55986960  energy(sigma->0) =     -932.55986960
```

At this charge every ion could keep its nominal one. It started from the perfect crystal's positions, slightly shaken. In 30 steps F fell by 4.60 eV, E0 ended at −932.5599 eV, and the largest force ended at 0.069 eV/Å. The cell's moment is 24.00 μB, against 24.00 without the defect. The relaxation and the second sampling of k took 103 min of wall time on 16 CPU cores.

Its atoms are F 1 to 72, S 73 to 84, Ca 85 to 96, Sc 97 to 103 and Cr 104 to 111. These are the relaxed atoms nearest to the defect, and any others that moved far, with the moments that VASP found in their spheres.

| Atom | From the defect (Å) | Offset x, y, z (Å) | Moved (Å) | Moment (μB) |
|---|---|---|---|---|
| F24 | 2.21 | −0.91 1.92 −0.63 | 0.42 | 0.02 |
| F32 | 2.22 | 0.12 −0.38 −2.18 | 0.18 | 0.04 |
| F26 | 2.31 | 1.93 1.25 −0.23 | 0.54 | 0.00 |
| F65 | 2.53 | 2.01 −1.30 0.83 | 0.51 | 0.04 |
| F61 | 2.80 | −2.36 −1.52 0.09 | 0.75 | 0.03 |
| F69 | 3.07 | 0.89 0.62 2.87 | 1.34 | 0.00 |
| Ca88 | 3.34 | 1.21 2.67 −1.59 | 0.55 | 0.00 |
| F31 | 3.42 | −2.96 0.57 1.61 | 0.17 | 0.01 |
| Ca93 | 3.48 | 2.06 2.25 1.67 | 0.18 | 0.00 |
| F9 | 3.54 | −1.72 −1.31 2.80 | 0.21 | 0.01 |
| S82 | 3.69 | −0.64 −3.62 −0.36 | 0.35 | 0.00 |
| F22 | 3.71 | 0.50 3.64 0.54 | 0.09 | 0.01 |
| S83 | 3.76 | −0.83 −2.92 −2.22 | 0.25 | 0.00 |
| Cr106 | 3.80 | −1.38 3.54 0.13 | 0.07 | 2.70 |
| Cr104 | 4.18 | 3.60 −1.27 1.70 | 0.32 | 2.69 |
| F67 | 4.20 | 3.70 0.62 1.89 | 0.33 | 0.01 |
| F6 | 4.47 | 2.62 −1.29 3.38 | 0.52 | 0.00 |
| S80 | 4.79 | 1.21 −4.62 −0.38 | 0.31 | 0.00 |
| F14 | 4.99 | 0.08 −0.23 4.99 | 0.47 | 0.00 |
| Sc97 | 5.05 | 2.00 0.22 4.63 | 0.31 | 0.00 |
| F46 | 5.10 | 3.69 −3.15 1.57 | 0.55 | 0.01 |
| F10 | 5.16 | −3.70 −3.16 1.72 | 0.49 | 0.01 |
| F45 | 6.06 | 5.20 −1.26 2.84 | 0.37 | 0.01 |

VASP's levels round the last filled one were these, in eV.

```
 spin component 1
 k-point     1 :       0.1880    0.2700    0.2080
  band No.  band energies     occupation
    451       0.7324      1.00000
    452       0.7655      1.00000
    453       0.8840      1.00000
    454       0.9045      1.00000
    455       1.0232      1.00000
    456       1.2232      1.00000
    457       3.6197      0.00000
    458       3.9354      0.00000
    459       3.9590      0.00000
    460       4.1101      0.00000
    461       4.2489      0.00000
    462       4.2801      0.00000
 spin component 2
 k-point     1 :       0.1880    0.2700    0.2080
  band No.  band energies     occupation
    427       0.4703      1.00000
    428       0.6426      1.00000
    429       0.7912      1.00000
    430       0.8611      1.00000
    431       1.0107      1.00000
    432       1.2088      1.00000
    433       4.2659      0.00000
    434       4.5358      0.00000
    435       4.6855      0.00000
    436       4.7256      0.00000
    437       4.7380      0.00000
    438       4.7971      0.00000
```

The mean potential at the atoms differs from the perfect cell's so that +0.107 eV is added to each, and the perfect cell's highest filled level, 1.258 eV, is taken away. The shares are from VASP's projections on the atoms.

| Spin | Band | Level (eV) | Filling | Atoms spanned | Largest shares |
|---|---|---|---|---|---|
| up | 456 | 0.07 | 1.00 | 9.3 | S82 21%, S76 16%, S78 11% |
| up | 457 | 2.47 | 0.00 | 3.8 | Cr109 35%, Cr111 34%, Cr107 15% |
| down | 432 | 0.06 | 1.00 | 8.5 | S82 22%, S76 17%, S78 11% |
| down | 433 | 3.12 | 0.00 | 11.9 | S79 15%, S73 12%, S83 11% |

VASP's potentials at the atoms were these, in eV.

```
       1 -82.0694       2 -82.0190       3 -81.2596       4 -82.1332       5 -82.4997
       6 -82.0338       7 -82.5191       8 -83.1632       9 -81.6899      10 -81.5351
      11 -82.2300      12 -82.1107      13 -82.0623      14 -81.8595      15 -81.9183
      16 -82.1628      17 -81.9878      18 -81.9388      19 -82.4013      20 -81.5390
      21 -81.7816      22 -81.5995      23 -82.5399      24 -80.5478      25 -82.2069
      26 -79.5832      27 -82.6741      28 -82.2859      29 -82.1047      30 -82.7581
      31 -81.6037      32 -80.4778      33 -81.8469      34 -81.9813      35 -82.0398
      36 -82.2466      37 -81.9304      38 -81.4414      39 -81.6126      40 -82.5470
      41 -82.7221      42 -82.0974      43 -82.7346      44 -83.1461      45 -81.4127
      46 -81.3890      47 -82.5801      48 -82.1420      49 -81.7201      50 -82.2703
      51 -82.4832      52 -82.0297      53 -82.5337      54 -82.5902      55 -82.3449
      56 -82.0319      57 -82.2490      58 -81.9859      59 -82.6412      60 -82.2280
      61 -80.2512      62 -81.9521      63 -82.8319      64 -82.1829      65 -79.9167
      66 -82.9965      67 -81.7304      68 -82.5280      69 -81.0758      70 -81.8439
      71 -82.3093      72 -82.4039      73 -93.4875      74 -93.2161      75 -93.3165
      76 -93.2210      77 -93.5031      78 -93.2271      79 -93.4354      80 -93.3204
      81 -93.3583      82 -93.2391      83 -93.3669      84 -93.3504      85 -49.9634
      86 -50.0414      87 -50.0796      88 -49.9855      89 -50.5757      90 -50.4254
      91 -50.2307      92 -50.6262      93 -49.4405      94 -50.7845      95 -50.5966
      96 -50.6187      97 -53.5264      98 -53.8910      99 -53.8510     100 -53.6870
     101 -53.6346     102 -53.7225     103 -54.0307     104-159.4424     105-160.1437
     106-159.7277     107-160.7588     108-159.7002     109-160.9818     110-160.2468
     111-160.9615
```

The point-charge model gives +2.453 eV for the images. Beyond 6.26 Å the 43 far atoms' potentials differ from the model's by +0.002 V, with a scatter of 0.166 V. So E_corr = 2.453 − (−3)(0.002) = +2.458 eV.

E_defect − E_perfect = −932.5599 − (−961.1503) = 28.590 eV.

With the second sampling of k the same atoms gave this.

```
   1 F= -.93252908E+03 E0= -.93252908E+03  d E =-.135911E-13  mag=    24.0000
```

There the difference is −932.5291 − (−961.1209) = 28.592 eV. The error bar is √(0.001² + 0.498² + 0.002²), which is rounded to 0.50 eV.

Against the pure elements, with E_F = 0, E_f = 28.590 + (2.458) + (−11.084) + (−3)(1.318) = 16.01 ± 0.50 eV. It becomes 16.01 + (−10.33) = 5.68 eV when F-rich and 16.01 + (−6.64) = 9.37 eV when F-poor.

##### Its transition levels

Its lowest states cross where E_F = (16.01 − (14.56))/3 = 0.48 eV, from 0 to −3.

#### The Sc interstitial, from void 6

##### Charge +3

VASP printed this energy after each step of the relaxation, in eV, and then these last iterations.

```
   1 F= -.98039681E+03 E0= -.98039681E+03  d E =-.143655E-06  mag=    24.0007
   1 F= -.98186938E+03 E0= -.98186938E+03  d E =-.981869E+03  mag=    24.0000
   2 F= -.98199667E+03 E0= -.98199667E+03  d E =-.981997E+03  mag=    24.0000
   3 F= -.98228178E+03 E0= -.98228178E+03  d E =-.982282E+03  mag=    24.0000
   4 F= -.98229888E+03 E0= -.98229888E+03  d E =-.982299E+03  mag=    24.0000
   5 F= -.98249519E+03 E0= -.98249519E+03  d E =-.982495E+03  mag=    24.0000
   6 F= -.98257462E+03 E0= -.98257462E+03  d E =-.982575E+03  mag=    24.0000
   7 F= -.98261598E+03 E0= -.98261598E+03  d E =-.982616E+03  mag=    24.0000
   8 F= -.98266026E+03 E0= -.98266026E+03  d E =-.982660E+03  mag=    24.0000
   9 F= -.98273306E+03 E0= -.98273306E+03  d E =-.982733E+03  mag=    24.0000
  10 F= -.98264028E+03 E0= -.98264028E+03  d E =-.982640E+03  mag=    24.0000
  11 F= -.98281225E+03 E0= -.98281225E+03  d E =-.982812E+03  mag=    24.0000
  12 F= -.98289376E+03 E0= -.98289376E+03  d E =-.982894E+03  mag=    24.0000
  13 F= -.98280953E+03 E0= -.98280953E+03  d E =-.982810E+03  mag=    24.0000
  14 F= -.98296033E+03 E0= -.98296033E+03  d E =-.982960E+03  mag=    24.0000
  15 F= -.98300732E+03 E0= -.98300732E+03  d E =-.983007E+03  mag=    24.0000
  16 F= -.98302818E+03 E0= -.98302818E+03  d E =-.983028E+03  mag=    24.0000
  17 F= -.98304147E+03 E0= -.98304147E+03  d E =-.983041E+03  mag=    24.0000
  18 F= -.98305933E+03 E0= -.98305933E+03  d E =-.983059E+03  mag=    24.0000
  19 F= -.98306298E+03 E0= -.98306298E+03  d E =-.983063E+03  mag=    24.0000
  20 F= -.98307983E+03 E0= -.98307983E+03  d E =-.983080E+03  mag=    24.0000
  21 F= -.98308235E+03 E0= -.98308235E+03  d E =-.983082E+03  mag=    24.0000
  22 F= -.98308443E+03 E0= -.98308443E+03  d E =-.983084E+03  mag=    24.0000
   1 F= -.98308649E+03 E0= -.98308649E+03  d E =-.995936-103  mag=    24.0000
   1 F= -.98305271E+03 E0= -.98305271E+03  d E =-.614493E-19  mag=    24.0000
   1 F= -.98309000E+03 E0= -.98309000E+03  d E =-.279931E-16  mag=    24.0000
   1 F= -.98308702E+03 E0= -.98308702E+03  d E =-.336857E-12  mag=    24.0000
   1 F= -.98309415E+03 E0= -.98309415E+03  d E =-.110802E-12  mag=    24.0000
   1 F= -.98309258E+03 E0= -.98309258E+03  d E =-.173617E-13  mag=    24.0000

       N       E                     dE             d eps       ncg     rms          rms(c)
...
DAV:   9    -0.983098297795E+03    0.25552E-02   -0.21691E-02  3232   0.494E-01    0.356E-01
DAV:  10    -0.983096089003E+03    0.22088E-02   -0.68043E-03  2736   0.259E-01    0.265E-01
DAV:  11    -0.983093898428E+03    0.21906E-02   -0.20930E-03  2088   0.241E-01    0.176E-01
DAV:  12    -0.983092330269E+03    0.15682E-02   -0.56879E-03  2440   0.329E-01    0.176E-01
DAV:  13    -0.983092610194E+03   -0.27992E-03   -0.84698E-03  2864   0.241E-01    0.102E-01
DAV:  14    -0.983092575487E+03    0.34706E-04   -0.11638E-03  1624   0.970E-02
   1 F= -.98309258E+03 E0= -.98309258E+03  d E =-.173617E-13  mag=    24.0000

  free  energy   TOTEN  =      -983.09257549 eV
  energy  without entropy=     -983.09257549  energy(sigma->0) =     -983.09257549
```

At this charge every ion could keep its nominal one. It started from PET-MAD's structure, slightly shaken. In 29 steps F fell by 2.70 eV, E0 ended at −983.0926 eV, and the largest force ended at 0.099 eV/Å. The cell's moment is 24.00 μB, against 24.00 without the defect. The relaxation and the second sampling of k took 127 min of wall time on 16 CPU cores.

Its atoms are F 1 to 72, S 73 to 84, Ca 85 to 96, Sc 97 to 105 and Cr 106 to 113. These are the relaxed atoms nearest to the defect, and any others that moved far, with the moments that VASP found in their spheres.

| Atom | From the defect (Å) | Offset x, y, z (Å) | Moved (Å) | Moment (μB) |
|---|---|---|---|---|
| Sc105 (the defect's) | 0.00 | 0.00 0.00 0.00 |  | 0.00 |
| F12 | 1.96 | −0.76 −0.91 −1.55 | 1.82 | 0.00 |
| F39 | 2.08 | 0.61 −0.38 1.96 | 0.07 | 0.00 |
| F53 | 2.10 | 1.48 −1.48 −0.21 | 0.26 | 0.00 |
| F20 | 2.30 | −0.81 −1.99 0.84 | 0.45 | 0.01 |
| S74 | 2.61 | −2.14 1.02 1.08 | 0.59 | 0.00 |
| S78 | 2.65 | −0.88 2.49 0.25 | 0.40 | 0.00 |
| S79 | 2.68 | 1.00 1.31 −2.11 | 0.18 | 0.00 |
| Cr112 | 2.93 | 1.01 −2.29 1.54 | 0.09 | 2.70 |
| S82 | 2.95 | 2.39 1.56 0.77 | 0.19 | 0.00 |
| S75 | 2.99 | −0.88 2.22 −1.80 | 0.19 | 0.00 |
| Ca96 | 3.36 | 1.03 −2.16 −2.36 | 0.31 | 0.00 |
| S83 | 3.54 | 2.31 2.47 −1.04 | 0.21 | 0.00 |
| F10 | 3.75 | −0.03 2.40 2.88 | 0.06 | 0.02 |
| F11 | 3.99 | −0.66 −3.55 −1.70 | 0.32 | 0.01 |
| S76 | 4.51 | −4.06 1.83 0.77 | 0.39 | 0.00 |
| F35 | 5.33 | −1.00 −0.83 −5.17 | 0.69 | 0.00 |
| Ca95 | 5.46 | 0.66 0.66 −5.38 | 0.45 | 0.00 |

These pairs are much closer than any of their kind in the perfect crystal: Cr–Sc at 2.93 Å.

VASP's levels round the last filled one were these, in eV.

```
 spin component 1
 k-point     1 :       0.1880    0.2700    0.2080
  band No.  band energies     occupation
    459       0.2765      1.00000
    460       0.3695      1.00000
    461       0.5192      1.00000
    462       0.7590      1.00000
    463       0.8614      1.00000
    464       0.9904      1.00000
    465       3.4169      0.00000
    466       3.5317      0.00000
    467       3.8513      0.00000
    468       4.1019      0.00000
    469       4.1859      0.00000
    470       4.2552      0.00000
 spin component 2
 k-point     1 :       0.1880    0.2700    0.2080
  band No.  band energies     occupation
    435       0.1310      1.00000
    436       0.3439      1.00000
    437       0.5004      1.00000
    438       0.7492      1.00000
    439       0.8491      1.00000
    440       0.9829      1.00000
    441       3.4166      0.00000
    442       3.5313      0.00000
    443       3.8592      0.00000
    444       4.2780      0.00000
    445       4.3800      0.00000
    446       4.5585      0.00000
```

The mean potential at the atoms differs from the perfect cell's so that −0.123 eV is added to each, and the perfect cell's highest filled level, 1.258 eV, is taken away. The shares are from VASP's projections on the atoms.

| Spin | Band | Level (eV) | Filling | Atoms spanned | Largest shares |
|---|---|---|---|---|---|
| up | 464 | −0.39 | 1.00 | 4.4 | S81 41%, S73 15%, S80 14% |
| up | 465 | 2.04 | 0.00 | 5.4 | Sc105 32%, S75 17%, S74 16% |
| up | 466 | 2.15 | 0.00 | 3.7 | Sc105 47%, S76 20%, S74 10% |
| up | 467 | 2.47 | 0.00 | 6.7 | Sc105 27%, S83 20%, S79 13% |
| down | 440 | −0.40 | 1.00 | 4.3 | S81 42%, S73 15%, S80 14% |
| down | 441 | 2.04 | 0.00 | 5.2 | Sc105 33%, S75 17%, S74 16% |
| down | 442 | 2.15 | 0.00 | 3.6 | Sc105 47%, S76 20%, S74 10% |
| down | 443 | 2.48 | 0.00 | 6 | Sc105 28%, S83 22%, S79 14% |

VASP's potentials at the atoms were these, in eV.

```
       1 -81.3623       2 -81.4239       3 -80.9777       4 -82.0025       5 -81.9007
       6 -81.5782       7 -81.9023       8 -82.3785       9 -81.3792      10 -81.3656
      11 -81.6747      12 -82.4668      13 -81.1262      14 -81.5201      15 -81.7751
      16 -81.4468      17 -81.5830      18 -81.8485      19 -81.9301      20 -82.6851
      21 -81.4907      22 -81.2551      23 -82.2347      24 -81.4900      25 -81.5351
      26 -81.1513      27 -82.0732      28 -81.5496      29 -81.6114      30 -82.1971
      31 -81.3903      32 -81.8496      33 -81.3279      34 -82.0737      35 -81.7200
      36 -81.7729      37 -81.4543      38 -81.3394      39 -83.0396      40 -82.0646
      41 -81.8801      42 -81.6120      43 -81.9388      44 -82.6178      45 -81.4678
      46 -81.0552      47 -81.9891      48 -81.5489      49 -81.0438      50 -81.7963
      51 -81.8092      52 -81.3663      53 -83.5306      54 -81.9931      55 -81.7844
      56 -81.5530      57 -81.6285      58 -82.0123      59 -82.0255      60 -82.0793
      61 -81.5265      62 -81.3298      63 -82.0232      64 -81.6498      65 -81.5193
      66 -82.2347      67 -81.2310      68 -81.9211      69 -81.2906      70 -81.1783
      71 -81.6251      72 -82.0742      73 -93.2899      74 -93.9621      75 -94.0022
      76 -93.5707      77 -93.4944      78 -94.2805      79 -94.2248      80 -93.2902
      81 -93.1131      82 -93.6936      83 -93.8225      84 -93.2154      85 -49.6794
      86 -49.4830      87 -49.3563      88 -50.1155      89 -49.9183      90 -49.7517
      91 -49.9147      92 -49.4669      93 -49.4599      94 -50.1309      95 -50.2186
      96 -50.0821      97 -53.2054      98 -53.0135      99 -53.2629     100 -53.3771
     101 -53.4628     102 -53.0709     103 -53.2323     104 -53.4365     105 -54.4548
     106-159.7978     107-160.2577     108-159.5825     109-160.1424     110-159.9298
     111-160.3745     112-160.7052     113-160.1914
```

The point-charge model gives +2.453 eV for the images. Beyond 6.26 Å the 46 far atoms' potentials differ from the model's by −0.021 V, with a scatter of 0.098 V. So E_corr = 2.453 − (+3)(−0.021) = +2.515 eV.

E_defect − E_perfect = −983.0926 − (−961.1503) = −21.942 eV.

With the second sampling of k the same atoms gave this.

```
   1 F= -.98306524E+03 E0= -.98306524E+03  d E =-.324173E-32  mag=    23.9999
```

There the difference is −983.0652 − (−961.1209) = −21.944 eV. The error bar is √(0.002² + 0.293² + 0.003²), which is rounded to 0.29 eV.

Against the pure elements, with E_F = 0, E_f = −21.942 + (2.515) − (−11.084) + (+3)(1.318) = −4.39 ± 0.29 eV. It becomes −4.39 − (−10.33) = 5.94 eV when F-rich and −4.39 − (−6.64) = 2.25 eV when F-poor.

##### Charge +2

VASP printed this energy after each step of the relaxation, in eV, and then these last iterations.

```
   1 F= -.97946796E+03 E0= -.97946796E+03  d E =-.200061E-29  mag=    25.0007
   1 F= -.98029379E+03 E0= -.98029379E+03  d E =-.980294E+03  mag=    25.0000
   2 F= -.98046386E+03 E0= -.98046386E+03  d E =-.980464E+03  mag=    25.0000
   3 F= -.98051770E+03 E0= -.98051770E+03  d E =-.980518E+03  mag=    25.0000
   4 F= -.98064398E+03 E0= -.98064398E+03  d E =-.980644E+03  mag=    25.0000
   5 F= -.98066255E+03 E0= -.98066255E+03  d E =-.980663E+03  mag=    25.0000
   6 F= -.98070222E+03 E0= -.98070222E+03  d E =-.980702E+03  mag=    25.0000
   7 F= -.98071459E+03 E0= -.98071459E+03  d E =-.980715E+03  mag=    25.0000
   8 F= -.98072703E+03 E0= -.98072703E+03  d E =-.980727E+03  mag=    25.0000
   9 F= -.98073060E+03 E0= -.98073060E+03  d E =-.980731E+03  mag=    25.0000
  10 F= -.98073689E+03 E0= -.98073689E+03  d E =-.980737E+03  mag=    25.0000
  11 F= -.98073795E+03 E0= -.98073795E+03  d E =-.980738E+03  mag=    25.0000
  12 F= -.98074104E+03 E0= -.98074104E+03  d E =-.980741E+03  mag=    25.0000
  13 F= -.98074420E+03 E0= -.98074420E+03  d E =-.980744E+03  mag=    25.0000
  14 F= -.98074431E+03 E0= -.98074431E+03  d E =-.980744E+03  mag=    25.0000
   1 F= -.98074472E+03 E0= -.98074472E+03  d E =-.187505E-43  mag=    25.0000
   1 F= -.98022339E+03 E0= -.98022339E+03  d E =-.333348E-78  mag=    25.0021
   1 F= -.98074407E+03 E0= -.98074407E+03  d E =-.191116E-49  mag=    22.9990

       N       E                     dE             d eps       ncg     rms          rms(c)
...
DAV:  15    -0.980734362907E+03   -0.13912E-02   -0.88494E-03  3128   0.237E-01    0.725E-01
DAV:  16    -0.980739683808E+03   -0.53209E-02   -0.14596E-02  2336   0.523E-01    0.513E-01
DAV:  17    -0.980742767695E+03   -0.30839E-02   -0.22507E-02  2680   0.474E-01    0.480E-01
DAV:  18    -0.980743594840E+03   -0.82715E-03   -0.92455E-03  2528   0.225E-01    0.374E-01
DAV:  19    -0.980743886623E+03   -0.29178E-03   -0.24915E-03  2192   0.134E-01    0.234E-01
DAV:  20    -0.980744074069E+03   -0.18745E-03   -0.20223E-03  2160   0.121E-01
   1 F= -.98074407E+03 E0= -.98074407E+03  d E =-.191116E-49  mag=    22.9990

  free  energy   TOTEN  =      -980.74407407 eV
  energy  without entropy=     -980.74407407  energy(sigma->0) =     -980.74407407
```

It has 1 electron more than the nominal charges would give. It started from PET-MAD's structure, with the bonds round one or two ions bent to hold the extra charge, slightly shaken. In 18 steps F fell by 1.28 eV, E0 ended at −980.7441 eV, and the largest force ended at 0.087 eV/Å. The cell's moment is 23.00 μB, against 24.00 without the defect. The relaxation and the second sampling of k took 124 min of wall time on 16 CPU cores.

Its atoms are F 1 to 72, S 73 to 84, Ca 85 to 96, Sc 97 to 105 and Cr 106 to 113. These are the relaxed atoms nearest to the defect, and any others that moved far, with the moments that VASP found in their spheres.

| Atom | From the defect (Å) | Offset x, y, z (Å) | Moved (Å) | Moment (μB) |
|---|---|---|---|---|
| Sc105 (the defect's) | 0.00 | 0.00 0.00 0.00 |  | −0.01 |
| F12 | 2.01 | −0.77 −1.24 −1.37 | 1.97 | 0.00 |
| F39 | 2.12 | 0.54 −0.69 1.92 | 0.14 | 0.00 |
| F53 | 2.26 | 1.43 −1.74 −0.16 | 0.35 | 0.01 |
| S78 | 2.55 | −0.49 2.50 0.01 | 0.84 | −0.15 |
| S74 | 2.60 | −2.23 0.14 1.32 | 0.55 | −0.26 |
| S75 | 2.68 | −0.72 1.82 −1.82 | 0.09 | −0.07 |
| S79 | 2.73 | 1.25 0.94 −2.24 | 0.22 | −0.01 |
| S82 | 2.87 | 2.48 1.26 0.73 | 0.20 | 0.00 |
| F20 | 2.97 | −0.83 −2.64 1.08 | 0.10 | 0.01 |
| Cr112 | 3.18 | 1.02 −2.59 1.55 | 0.05 | 2.70 |
| S83 | 3.44 | 2.50 2.08 −1.14 | 0.21 | 0.00 |
| Ca96 | 3.47 | 1.02 −2.41 −2.28 | 0.25 | 0.00 |
| F10 | 3.57 | 0.07 2.07 2.91 | 0.14 | 0.02 |
| Ca95 | 5.42 | 0.68 0.30 −5.37 | 0.45 | 0.00 |
| F35 | 5.46 | −1.01 −1.20 −5.23 | 0.58 | 0.00 |

VASP's levels round the last filled one were these, in eV.

```
 spin component 1
 k-point     1 :       0.1880    0.2700    0.2080
  band No.  band energies     occupation
    459       0.4380      1.00000
    460       0.6340      1.00000
    461       0.6927      1.00000
    462       0.9288      1.00000
    463       1.0435      1.00000
    464       1.6055      1.00000
    465       2.4399      0.00000
    466       4.0441      0.00000
    467       4.1547      0.00000
    468       4.2001      0.00000
    469       4.3460      0.00000
    470       4.3551      0.00000
 spin component 2
 k-point     1 :       0.1880    0.2700    0.2080
  band No.  band energies     occupation
    436       0.5782      1.00000
    437       0.6290      1.00000
    438       0.8857      1.00000
    439       1.0047      1.00000
    440       1.1781      1.00000
    441       1.7354      1.00000
    442       4.0100      0.00000
    443       4.2156      0.00000
    444       4.4728      0.00000
    445       4.6178      0.00000
    446       4.7003      0.00000
    447       4.8021      0.00000
```

The mean potential at the atoms differs from the perfect cell's so that −0.121 eV is added to each, and the perfect cell's highest filled level, 1.258 eV, is taken away. The shares are from VASP's projections on the atoms.

| Spin | Band | Level (eV) | Filling | Atoms spanned | Largest shares |
|---|---|---|---|---|---|
| up | 464 | 0.23 | 1.00 | 6.3 | S78 24%, S76 21%, S75 18% |
| up | 465 | 1.06 | 0.00 | 5.2 | S74 34%, S78 19%, S76 15% |
| down | 441 | 0.36 | 1.00 | 6 | S78 26%, S74 23%, S75 17% |
| down | 442 | 2.63 | 0.00 | 4.7 | Sc105 37%, S75 21%, S79 15% |

VASP's potentials at the atoms were these, in eV.

```
       1 -81.5247       2 -81.5219       3 -81.0057       4 -82.0432       5 -82.0345
       6 -81.6783       7 -82.0533       8 -82.5158       9 -81.4543      10 -81.2577
      11 -81.7480      12 -82.1084      13 -81.2756      14 -81.6226      15 -81.8880
      16 -81.5471      17 -81.6659      18 -82.0333      19 -82.0730      20 -82.0594
      21 -81.6146      22 -81.2671      23 -82.4226      24 -81.4818      25 -81.5812
      26 -81.1416      27 -82.2191      28 -81.6653      29 -81.5768      30 -82.3064
      31 -81.4187      32 -81.9030      33 -81.3775      34 -81.8396      35 -81.8837
      36 -81.7782      37 -81.4599      38 -81.4654      39 -82.8451      40 -82.2125
      41 -81.9996      42 -81.7271      43 -82.1187      44 -82.6448      45 -81.6214
      46 -81.1836      47 -82.0764      48 -81.6172      49 -81.1653      50 -81.9317
      51 -81.8920      52 -81.4720      53 -82.9965      54 -82.1152      55 -81.9230
      56 -81.6152      57 -81.7514      58 -81.8701      59 -82.0766      60 -81.9424
      61 -81.5700      62 -81.3629      63 -82.1307      64 -81.6859      65 -81.5461
      66 -82.3341      67 -81.3796      68 -81.9016      69 -81.2969      70 -81.2875
      71 -81.6979      72 -82.0747      73 -93.3077      74 -92.5209      75 -93.5389
      76 -93.4075      77 -93.1720      78 -92.4383      79 -93.7036      80 -93.2728
      81 -93.1081      82 -93.6073      83 -93.7433      84 -93.1496      85 -49.8115
      86 -49.5778      87 -49.4512      88 -50.0564      89 -50.0668      90 -49.9095
      91 -49.8884      92 -49.5960      93 -49.4463      94 -50.2125      95 -50.3732
      96 -50.1469      97 -53.1476      98 -53.1692      99 -53.3953     100 -53.5256
     101 -53.4874     102 -53.2052     103 -53.2881     104 -53.5536     105 -53.7954
     106-159.9338     107-160.3576     108-159.6126     109-160.2441     110-159.9330
     111-160.4346     112-160.4445     113-160.3293
```

The point-charge model gives +1.090 eV for the images. Beyond 6.26 Å the 46 far atoms' potentials differ from the model's by −0.013 V, with a scatter of 0.100 V. So E_corr = 1.090 − (+2)(−0.013) = +1.116 eV.

E_defect − E_perfect = −980.7441 − (−961.1503) = −19.594 eV.

With the second sampling of k the same atoms gave this.

```
   1 F= -.98071501E+03 E0= -.98071501E+03  d E =-.962903E-23  mag=    23.0000
```

There the difference is −980.7150 − (−961.1209) = −19.594 eV. The error bar is √(0.000² + 0.201² + 0.002²), which is rounded to 0.20 eV.

Against the pure elements, with E_F = 0, E_f = −19.594 + (1.116) − (−11.084) + (+2)(1.318) = −4.76 ± 0.20 eV. It becomes −4.76 − (−10.33) = 5.58 eV when F-rich and −4.76 − (−6.64) = 1.88 eV when F-poor.

##### Charge +1

VASP printed this energy after each step of the relaxation, in eV, and then these last iterations.

```
   1 F= -.97658984E+03 E0= -.97658984E+03  d E =-.696219E-11  mag=    23.9995
   1 F= -.97808276E+03 E0= -.97808276E+03  d E =-.978083E+03  mag=    24.0003
   2 F= -.97827020E+03 E0= -.97827020E+03  d E =-.978270E+03  mag=    24.0001
   3 F= -.97841038E+03 E0= -.97841038E+03  d E =-.978410E+03  mag=    24.0000
   4 F= -.97846044E+03 E0= -.97846044E+03  d E =-.978460E+03  mag=    24.0003
   5 F= -.97850772E+03 E0= -.97850772E+03  d E =-.978508E+03  mag=    23.9999
   6 F= -.97852205E+03 E0= -.97852205E+03  d E =-.978522E+03  mag=    23.9999
   7 F= -.97853871E+03 E0= -.97853871E+03  d E =-.978539E+03  mag=    23.9997
   8 F= -.97854972E+03 E0= -.97854972E+03  d E =-.978550E+03  mag=    24.0001
   9 F= -.97855742E+03 E0= -.97855742E+03  d E =-.978557E+03  mag=    24.0001
  10 F= -.97856525E+03 E0= -.97856525E+03  d E =-.978565E+03  mag=    23.9998
  11 F= -.97857003E+03 E0= -.97857003E+03  d E =-.978570E+03  mag=    24.0000
  12 F= -.97857642E+03 E0= -.97857642E+03  d E =-.978576E+03  mag=    24.0000
  13 F= -.97858414E+03 E0= -.97858414E+03  d E =-.978584E+03  mag=    23.9999
  14 F= -.97859650E+03 E0= -.97859650E+03  d E =-.978596E+03  mag=    23.9999
  15 F= -.97860361E+03 E0= -.97860361E+03  d E =-.978604E+03  mag=    24.0000
  16 F= -.97861894E+03 E0= -.97861894E+03  d E =-.978619E+03  mag=    23.9999
  17 F= -.97862887E+03 E0= -.97862887E+03  d E =-.978629E+03  mag=    23.9999
  18 F= -.97863422E+03 E0= -.97863422E+03  d E =-.978634E+03  mag=    24.0000
  19 F= -.97864188E+03 E0= -.97864188E+03  d E =-.978642E+03  mag=    24.0000
  20 F= -.97864854E+03 E0= -.97864854E+03  d E =-.978649E+03  mag=    24.0001
  21 F= -.97865127E+03 E0= -.97865127E+03  d E =-.978651E+03  mag=    24.0000
  22 F= -.97865300E+03 E0= -.97865300E+03  d E =-.978653E+03  mag=    24.0000
  23 F= -.97865403E+03 E0= -.97865403E+03  d E =-.978654E+03  mag=    24.0000
  24 F= -.97866331E+03 E0= -.97866331E+03  d E =-.978663E+03  mag=    24.0000
  25 F= -.97866323E+03 E0= -.97866323E+03  d E =-.978663E+03  mag=    24.0000
  26 F= -.97866855E+03 E0= -.97866855E+03  d E =-.978669E+03  mag=    24.0000
  27 F= -.97865692E+03 E0= -.97865692E+03  d E =-.978657E+03  mag=    23.9999
  28 F= -.97867847E+03 E0= -.97867847E+03  d E =-.978678E+03  mag=    24.0000
  29 F= -.97868544E+03 E0= -.97868544E+03  d E =-.978685E+03  mag=    24.0000
  30 F= -.97869961E+03 E0= -.97869961E+03  d E =-.978700E+03  mag=    24.0000
  31 F= -.97870653E+03 E0= -.97870653E+03  d E =-.978707E+03  mag=    24.0000
  32 F= -.97871562E+03 E0= -.97871562E+03  d E =-.978716E+03  mag=    24.0000
  33 F= -.97872061E+03 E0= -.97872061E+03  d E =-.978721E+03  mag=    24.0000
  34 F= -.97872684E+03 E0= -.97872684E+03  d E =-.978727E+03  mag=    24.0000
  35 F= -.97872768E+03 E0= -.97872768E+03  d E =-.978728E+03  mag=    24.0000
  36 F= -.97873042E+03 E0= -.97873042E+03  d E =-.978730E+03  mag=    24.0000
  37 F= -.97873033E+03 E0= -.97873033E+03  d E =-.978730E+03  mag=    24.0000
   1 F= -.97873307E+03 E0= -.97873307E+03  d E =-.133641E-19  mag=    24.0000
   1 F= -.97862358E+03 E0= -.97862358E+03  d E =-.463233-107  mag=    24.0000
   1 F= -.97873307E+03 E0= -.97873307E+03  d E =-.116279E-13  mag=    24.0000
   1 F= -.97872345E+03 E0= -.97872345E+03  d E =-.117560E-19  mag=    24.0000
   1 F= -.97873279E+03 E0= -.97873279E+03  d E =-.157013E-15  mag=    24.0000

       N       E                     dE             d eps       ncg     rms          rms(c)
...
DAV:   5    -0.978744210335E+03   -0.31030E-01   -0.43728E-01  2872   0.178E+00    0.109E+00
DAV:   6    -0.978734417409E+03    0.97929E-02   -0.66951E-02  3024   0.778E-01    0.686E-01
DAV:   7    -0.978733601017E+03    0.81639E-03   -0.39085E-02  3328   0.614E-01    0.446E-01
DAV:   8    -0.978733173217E+03    0.42780E-03   -0.47099E-03  2760   0.209E-01    0.286E-01
DAV:   9    -0.978732830815E+03    0.34240E-03   -0.25423E-03  2344   0.168E-01    0.155E-01
DAV:  10    -0.978732793814E+03    0.37001E-04   -0.72978E-04  1336   0.125E-01
   1 F= -.97873279E+03 E0= -.97873279E+03  d E =-.157013E-15  mag=    24.0000

  free  energy   TOTEN  =      -978.73279381 eV
  energy  without entropy=     -978.73279381  energy(sigma->0) =     -978.73279381
```

It has 2 electrons more than the nominal charges would give. It started from PET-MAD's structure, with the bonds round one or two ions bent to hold the extra charge, slightly shaken. In 43 steps F fell by 2.14 eV, E0 ended at −978.7328 eV, and the largest force ended at 0.066 eV/Å. The cell's moment is 24.00 μB, against 24.00 without the defect. The relaxation and the second sampling of k took 159 min of wall time on 16 CPU cores.

Its atoms are F 1 to 72, S 73 to 84, Ca 85 to 96, Sc 97 to 105 and Cr 106 to 113. These are the relaxed atoms nearest to the defect, and any others that moved far, with the moments that VASP found in their spheres.

| Atom | From the defect (Å) | Offset x, y, z (Å) | Moved (Å) | Moment (μB) |
|---|---|---|---|---|
| Sc105 (the defect's) | 0.00 | 0.00 0.00 0.00 |  | 0.00 |
| F12 | 2.07 | −0.24 −1.67 −1.21 | 2.59 | 0.00 |
| F39 | 2.13 | 0.95 −1.31 1.39 | 0.15 | 0.00 |
| S74 | 2.47 | −2.17 −0.56 1.03 | 0.90 | 0.00 |
| F10 | 2.52 | 0.38 1.26 2.15 | 0.35 | 0.01 |
| S78 | 2.52 | −0.05 2.38 −0.83 | 1.42 | 0.00 |
| S75 | 2.57 | −0.51 1.11 −2.26 | 0.22 | 0.00 |
| S82 | 2.90 | 2.79 0.76 0.15 | 0.37 | 0.00 |
| S79 | 3.24 | 1.56 0.30 −2.83 | 0.26 | 0.00 |
| F53 | 3.48 | 2.08 −2.72 −0.65 | 0.15 | 0.01 |
| F20 | 3.52 | −0.45 −3.41 0.77 | 0.20 | 0.01 |
| S76 | 3.57 | −3.38 1.02 0.53 | 0.52 | 0.00 |
| Ca91 | 3.60 | 0.34 −0.59 3.53 | 0.14 | 0.00 |
| S83 | 3.60 | 2.77 1.45 −1.78 | 0.33 | 0.00 |
| S80 | 4.55 | 4.52 −0.42 0.26 | 0.31 | 0.00 |
| F35 | 4.78 | −0.32 −1.55 −4.51 | 1.83 | 0.00 |
| Ca95 | 5.82 | 1.11 −0.23 −5.71 | 0.43 | 0.00 |
| Ca85 | 6.85 | −6.05 −0.72 3.14 | 0.32 | 0.00 |
| F23 | 7.26 | 5.35 −0.21 4.91 | 0.36 | 0.00 |

VASP's levels round the last filled one were these, in eV.

```
 spin component 1
 k-point     1 :       0.1880    0.2700    0.2080
  band No.  band energies     occupation
    460       0.7602      1.00000
    461       0.9231      1.00000
    462       1.1081      1.00000
    463       1.1956      1.00000
    464       1.7284      1.00000
    465       1.8601      1.00000
    466       4.1930      0.00000
    467       4.3655      0.00000
    468       4.3882      0.00000
    469       4.4702      0.00000
    470       4.4876      0.00000
    471       4.5318      0.00000
 spin component 2
 k-point     1 :       0.1880    0.2700    0.2080
  band No.  band energies     occupation
    436       0.7545      1.00000
    437       0.9198      1.00000
    438       1.1021      1.00000
    439       1.1912      1.00000
    440       1.7258      1.00000
    441       1.8586      1.00000
    442       4.3955      0.00000
    443       4.5074      0.00000
    444       4.6195      0.00000
    445       4.7252      0.00000
    446       4.9290      0.00000
    447       5.0683      0.00000
```

The mean potential at the atoms differs from the perfect cell's so that −0.130 eV is added to each, and the perfect cell's highest filled level, 1.258 eV, is taken away. The shares are from VASP's projections on the atoms.

| Spin | Band | Level (eV) | Filling | Atoms spanned | Largest shares |
|---|---|---|---|---|---|
| up | 464 | 0.34 | 1.00 | 5.7 | S78 27%, S75 25%, Sc105 17% |
| up | 465 | 0.47 | 1.00 | 5.7 | S76 30%, S74 25%, Sc105 11% |
| up | 466 | 2.81 | 0.00 | 4.7 | Cr113 36%, Cr107 19%, Cr109 16% |
| down | 440 | 0.34 | 1.00 | 5.6 | S78 27%, S75 25%, Sc105 17% |
| down | 441 | 0.47 | 1.00 | 5.6 | S76 30%, S74 25%, Sc105 11% |
| down | 442 | 3.01 | 0.00 | 8 | S75 23%, S79 17%, S78 12% |

VASP's potentials at the atoms were these, in eV.

```
       1 -81.5741       2 -81.6875       3 -81.2238       4 -82.0515       5 -82.1082
       6 -81.7420       7 -82.2282       8 -82.6029       9 -81.4292      10 -81.7773
      11 -81.8035      12 -81.2538      13 -81.3381      14 -81.6967      15 -82.1542
      16 -81.6879      17 -81.8235      18 -82.2037      19 -82.2212      20 -81.7555
      21 -81.7309      22 -81.3435      23 -82.3878      24 -81.6055      25 -81.6699
      26 -81.1020      27 -82.2173      28 -81.9531      29 -81.7026      30 -82.3029
      31 -81.5548      32 -81.9223      33 -81.4075      34 -81.6309      35 -82.2677
      36 -81.6792      37 -81.5805      38 -81.5664      39 -82.6088      40 -82.1838
      41 -82.0538      42 -81.7572      43 -82.1595      44 -82.4344      45 -81.6771
      46 -81.3829      47 -82.0236      48 -81.6353      49 -81.2453      50 -82.1163
      51 -81.5857      52 -81.6923      53 -81.9823      54 -82.0806      55 -81.8361
      56 -81.6396      57 -81.9296      58 -81.5439      59 -82.0531      60 -81.7909
      61 -81.6871      62 -81.3870      63 -82.2094      64 -81.6301      65 -81.6439
      66 -82.3760      67 -81.5728      68 -81.8901      69 -81.3700      70 -81.6413
      71 -81.6486      72 -81.7303      73 -93.1091      74 -91.4340      75 -92.9763
      76 -92.7974      77 -92.8937      78 -91.8641      79 -93.0656      80 -93.2651
      81 -93.0524      82 -93.4133      83 -93.5627      84 -93.0860      85 -49.8949
      86 -49.6680      87 -49.6577      88 -49.9591      89 -50.2941      90 -49.9723
      91 -50.1564      92 -49.7503      93 -49.4540      94 -49.9958      95 -50.4330
      96 -50.0584      97 -53.2750      98 -53.2603      99 -53.6239     100 -53.7412
     101 -53.5198     102 -53.3519     103 -53.4862     104 -53.4207     105 -53.0212
     106-160.0276     107-160.3947     108-159.7196     109-160.2410     110-160.2036
     111-160.3671     112-160.1572     113-160.3342
```

The point-charge model gives +0.273 eV for the images. Beyond 6.26 Å the 46 far atoms' potentials differ from the model's by −0.022 V, with a scatter of 0.133 V. So E_corr = 0.273 − (+1)(−0.022) = +0.295 eV.

E_defect − E_perfect = −978.7328 − (−961.1503) = −17.582 eV.

With the second sampling of k the same atoms gave this.

```
   1 F= -.97870452E+03 E0= -.97870452E+03  d E =-.150761E-55  mag=    24.0000
```

There the difference is −978.7045 − (−961.1209) = −17.584 eV. The error bar is √(0.001² + 0.133² + 0.006²), which is rounded to 0.14 eV.

Against the pure elements, with E_F = 0, E_f = −17.582 + (0.295) − (−11.084) + (+1)(1.318) = −4.89 ± 0.14 eV. It becomes −4.89 − (−10.33) = 5.45 eV when F-rich and −4.89 − (−6.64) = 1.76 eV when F-poor.

##### Its transition levels

Of these states, that at +1 is lowest for every Fermi level in the gap.

#### The Sc-on-Ca antisite, on site Ca3

##### Charge +1

VASP printed this energy after each step of the relaxation, in eV, and then these last iterations.

```
   1 F= -.96705680E+03 E0= -.96705680E+03  d E =-.340621E-24  mag=    24.0016
   1 F= -.96821041E+03 E0= -.96821041E+03  d E =-.968210E+03  mag=    24.0000
   2 F= -.96846405E+03 E0= -.96846405E+03  d E =-.968464E+03  mag=    24.0000
   3 F= -.96848369E+03 E0= -.96848369E+03  d E =-.968484E+03  mag=    24.0000
   4 F= -.96851948E+03 E0= -.96851948E+03  d E =-.968519E+03  mag=    24.0000
   5 F= -.96854344E+03 E0= -.96854344E+03  d E =-.968543E+03  mag=    24.0000
   6 F= -.96854927E+03 E0= -.96854927E+03  d E =-.968549E+03  mag=    24.0000
   7 F= -.96855519E+03 E0= -.96855519E+03  d E =-.968555E+03  mag=    24.0000
   8 F= -.96856027E+03 E0= -.96856027E+03  d E =-.968560E+03  mag=    24.0000
   9 F= -.96856258E+03 E0= -.96856258E+03  d E =-.968563E+03  mag=    24.0000
  10 F= -.96856590E+03 E0= -.96856590E+03  d E =-.968566E+03  mag=    24.0000
  11 F= -.96856591E+03 E0= -.96856591E+03  d E =-.968566E+03  mag=    24.0000
  12 F= -.96856650E+03 E0= -.96856650E+03  d E =-.968566E+03  mag=    24.0000
   1 F= -.96856686E+03 E0= -.96856686E+03  d E =-.101590E-18  mag=    24.0000

       N       E                     dE             d eps       ncg     rms          rms(c)
...
DAV:   6    -0.968569638955E+03    0.14101E-02   -0.68773E-03  2872   0.252E-01    0.349E-01
DAV:   7    -0.968567798145E+03    0.18408E-02   -0.68758E-03  2712   0.252E-01    0.170E-01
DAV:   8    -0.968567400276E+03    0.39787E-03   -0.23878E-03  2536   0.140E-01    0.112E-01
DAV:   9    -0.968567071402E+03    0.32887E-03   -0.40494E-04  1136   0.109E-01    0.894E-02
DAV:  10    -0.968566993767E+03    0.77635E-04   -0.24193E-03  2120   0.142E-01    0.923E-02
DAV:  11    -0.968566862719E+03    0.13105E-03   -0.26037E-04  1136   0.689E-02
   1 F= -.96856686E+03 E0= -.96856686E+03  d E =-.101590E-18  mag=    24.0000

  free  energy   TOTEN  =      -968.56686272 eV
  energy  without entropy=     -968.56686272  energy(sigma->0) =     -968.56686272
```

At this charge every ion could keep its nominal one. It started from the perfect crystal's positions, slightly shaken. In 14 steps F fell by 1.51 eV, E0 ended at −968.5669 eV, and the largest force ended at 0.077 eV/Å. The cell's moment is 24.00 μB, against 24.00 without the defect. The relaxation and the second sampling of k took 88 min of wall time on 16 CPU cores.

Its atoms are F 1 to 72, S 73 to 84, Ca 85 to 95, Sc 96 to 104 and Cr 105 to 112. These are the relaxed atoms nearest to the defect, and any others that moved far, with the moments that VASP found in their spheres.

| Atom | From the defect (Å) | Offset x, y, z (Å) | Moved (Å) | Moment (μB) |
|---|---|---|---|---|
| Sc96 (the defect's) | 0.00 | 0.00 0.00 0.00 | 0.09 | 0.00 |
| F31 | 2.05 | 1.28 −1.58 −0.23 | 0.39 | 0.01 |
| F58 | 2.10 | −1.44 1.13 −1.04 | 0.20 | 0.01 |
| F28 | 2.14 | 0.35 1.93 0.86 | 0.19 | 0.00 |
| F33 | 2.16 | −1.59 −1.46 0.12 | 0.19 | 0.00 |
| F2 | 2.19 | 0.69 −0.67 1.96 | 0.19 | 0.00 |
| F1 | 2.20 | −1.48 0.49 1.56 | 0.15 | 0.00 |
| F56 | 2.22 | 1.08 0.87 −1.73 | 0.27 | 0.00 |
| F62 | 2.37 | −0.49 −1.03 −2.08 | 0.08 | 0.00 |
| F70 | 2.58 | 2.49 0.60 0.31 | 0.10 | 0.01 |
| Sc99 | 3.46 | −1.02 2.25 2.42 | 0.08 | 0.00 |
| Cr107 | 3.52 | 3.02 1.07 −1.47 | 0.08 | 2.71 |
| Sc101 | 3.53 | −1.95 −2.40 −1.71 | 0.04 | 0.01 |
| Ca93 | 3.56 | −0.48 0.76 −3.45 | 0.06 | 0.00 |

VASP's levels round the last filled one were these, in eV.

```
 spin component 1
 k-point     1 :       0.1880    0.2700    0.2080
  band No.  band energies     occupation
    455       0.5976      1.00000
    456       0.9067      1.00000
    457       0.9809      1.00000
    458       1.0159      1.00000
    459       1.2292      1.00000
    460       1.3401      1.00000
    461       3.9829      0.00000
    462       4.1273      0.00000
    463       4.3034      0.00000
    464       4.3123      0.00000
    465       4.4116      0.00000
    466       4.4534      0.00000
 spin component 2
 k-point     1 :       0.1880    0.2700    0.2080
  band No.  band energies     occupation
    431       0.5851      1.00000
    432       0.8991      1.00000
    433       0.9762      1.00000
    434       1.0104      1.00000
    435       1.2273      1.00000
    436       1.3342      1.00000
    437       4.4362      0.00000
    438       4.7071      0.00000
    439       4.8761      0.00000
    440       4.9086      0.00000
    441       4.9539      0.00000
    442       5.0412      0.00000
```

The mean potential at the atoms differs from the perfect cell's so that +0.025 eV is added to each, and the perfect cell's highest filled level, 1.258 eV, is taken away. The shares are from VASP's projections on the atoms.

| Spin | Band | Level (eV) | Filling | Atoms spanned | Largest shares |
|---|---|---|---|---|---|
| up | 460 | 0.11 | 1.00 | 10.2 | S82 16%, S76 16%, S81 11% |
| up | 461 | 2.75 | 0.00 | 4.9 | Cr112 32%, Cr110 22%, Cr108 19% |
| down | 436 | 0.10 | 1.00 | 10 | S82 16%, S76 15%, S81 11% |
| down | 437 | 3.20 | 0.00 | 12.6 | S73 12%, S79 11%, S80 9% |

VASP's potentials at the atoms were these, in eV.

```
       1 -82.1984       2 -82.1998       3 -81.3042       4 -82.2685       5 -82.3439
       6 -81.8535       7 -82.2037       8 -82.8342       9 -81.8169      10 -81.4727
      11 -81.9958      12 -81.6513      13 -81.6332      14 -82.0006      15 -81.8931
      16 -81.7365      17 -81.9519      18 -82.0345      19 -81.9033      20 -81.8223
      21 -81.8409      22 -81.6894      23 -82.2656      24 -81.7937      25 -81.9392
      26 -81.4759      27 -82.3984      28 -82.2559      29 -81.9753      30 -82.4869
      31 -82.2216      32 -82.1228      33 -82.1337      34 -81.6665      35 -81.7998
      36 -81.9526      37 -81.6698      38 -81.6517      39 -81.2770      40 -82.2604
      41 -82.2382      42 -81.9275      43 -82.2368      44 -82.6682      45 -81.7145
      46 -81.3650      47 -82.1691      48 -81.7148      49 -81.4220      50 -81.9802
      51 -81.8817      52 -81.6335      53 -82.1093      54 -82.1932      55 -81.8928
      56 -82.3563      57 -81.9252      58 -82.3009      59 -82.1759      60 -81.9402
      61 -81.8357      62 -81.7669      63 -82.3742      64 -81.7656      65 -81.7721
      66 -82.5567      67 -81.6619      68 -82.2995      69 -81.5189      70 -81.7410
      71 -81.7461      72 -82.0749      73 -93.2014      74 -93.1058      75 -93.0535
      76 -93.0264      77 -93.1862      78 -93.0803      79 -93.2150      80 -93.1280
      81 -93.0558      82 -93.0529      83 -93.1743      84 -93.0878      85 -49.9212
      86 -50.0090      87 -50.3259      88 -50.4443      89 -50.0483      90 -49.8652
      91 -49.8550      92 -49.6776      93 -50.4837      94 -50.3847      95 -50.1220
      96 -54.3517      97 -53.4875      98 -53.3641      99 -53.7177     100 -53.5707
     101 -53.7175     102 -53.5721     103 -53.4666     104 -53.5592     105-160.1222
     106-160.5913     107-160.0606     108-160.4512     109-160.2787     110-160.6101
     111-160.0965     112-160.5794
```

The point-charge model gives +0.273 eV for the images. Beyond 6.26 Å the 40 far atoms' potentials differ from the model's by +0.025 V, with a scatter of 0.036 V. So E_corr = 0.273 − (+1)(0.025) = +0.247 eV.

E_defect − E_perfect = −968.5669 − (−961.1503) = −7.417 eV.

With the second sampling of k the same atoms gave this.

```
   1 F= -.96853723E+03 E0= -.96853723E+03  d E =-.630386E-84  mag=    23.9999
```

There the difference is −968.5372 − (−961.1209) = −7.416 eV. The error bar is √(0.000² + 0.036² + 0.002²), which is rounded to 0.04 eV.

Against the pure elements, with E_F = 0, E_f = −7.417 + (0.247) + (−6.749) − (−11.084) + (+1)(1.318) = −1.52 ± 0.04 eV. It becomes −1.52 + (−8.35) − (−10.33) = 0.47 eV when F-rich and −1.52 + (−5.88) − (−6.64) = −0.76 eV when F-poor.

#### The Sc-on-Cr antisite, on site Cr1

##### Charge +1

VASP printed this energy after each step of the relaxation, in eV, and then these last iterations.

```
   1 F= -.96233596E+03 E0= -.96233596E+03  d E =-.335637E-08  mag=    22.0010
   1 F= -.96397768E+03 E0= -.96397768E+03  d E =-.963978E+03  mag=    22.0016
   2 F= -.96404092E+03 E0= -.96404092E+03  d E =-.964041E+03  mag=    21.9969
   3 F= -.96410177E+03 E0= -.96410177E+03  d E =-.964102E+03  mag=    22.0038
   4 F= -.96424079E+03 E0= -.96424079E+03  d E =-.964241E+03  mag=    22.0036
   5 F= -.96426352E+03 E0= -.96426352E+03  d E =-.964264E+03  mag=    22.0010
   6 F= -.96426662E+03 E0= -.96426662E+03  d E =-.964267E+03  mag=    22.0005
   7 F= -.96427267E+03 E0= -.96427267E+03  d E =-.964273E+03  mag=    22.0000
   8 F= -.96427707E+03 E0= -.96427707E+03  d E =-.964277E+03  mag=    22.0006
   9 F= -.96427871E+03 E0= -.96427871E+03  d E =-.964279E+03  mag=    21.9999
  10 F= -.96428139E+03 E0= -.96428139E+03  d E =-.964281E+03  mag=    21.9996
  11 F= -.96428386E+03 E0= -.96428386E+03  d E =-.964284E+03  mag=    21.9999
  12 F= -.96428416E+03 E0= -.96428416E+03  d E =-.964284E+03  mag=    22.0006
  13 F= -.96428372E+03 E0= -.96428372E+03  d E =-.964284E+03  mag=    22.0000
   1 F= -.96428454E+03 E0= -.96428454E+03  d E =-.387295E-31  mag=    22.0000

       N       E                     dE             d eps       ncg     rms          rms(c)
...
DAV:   4    -0.964284486841E+03    0.13777E-01   -0.77558E-02  2640   0.998E-01    0.244E-01
DAV:   5    -0.964285670351E+03   -0.11835E-02   -0.19238E-02  2776   0.397E-01    0.325E-01
DAV:   6    -0.964285313743E+03    0.35661E-03   -0.17701E-03  2032   0.136E-01    0.283E-01
DAV:   7    -0.964284959007E+03    0.35474E-03   -0.56743E-04  1232   0.116E-01    0.226E-01
DAV:   8    -0.964284524743E+03    0.43426E-03   -0.24496E-03  2432   0.137E-01    0.923E-02
DAV:   9    -0.964284536022E+03   -0.11279E-04   -0.28289E-04  1096   0.660E-02
   1 F= -.96428454E+03 E0= -.96428454E+03  d E =-.387295E-31  mag=    22.0000

  free  energy   TOTEN  =      -964.28453602 eV
  energy  without entropy=     -964.28453602  energy(sigma->0) =     -964.28453602
```

It started from the perfect crystal's positions, with the bonds round one or two ions bent to hold the extra charge, slightly shaken. In 15 steps F fell by 1.95 eV, E0 ended at −964.2845 eV, and the largest force ended at 0.052 eV/Å. The cell's moment is 22.00 μB, against 24.00 without the defect. The relaxation and the second sampling of k took 95 min of wall time on 16 CPU cores.

Its atoms are F 1 to 72, S 73 to 84, Ca 85 to 96, Sc 97 to 105 and Cr 106 to 112. These are the relaxed atoms nearest to the defect, and any others that moved far, with the moments that VASP found in their spheres.

| Atom | From the defect (Å) | Offset x, y, z (Å) | Moved (Å) | Moment (μB) |
|---|---|---|---|---|
| Sc101 (the defect's) | 0.00 | 0.00 0.00 0.00 | 0.13 | 0.00 |
| F46 | 1.98 | −0.20 −1.97 −0.02 | 0.22 | 0.00 |
| F67 | 1.99 | 0.25 1.97 0.00 | 0.08 | 0.00 |
| F45 | 2.03 | 1.60 0.06 1.25 | 0.03 | 0.00 |
| F6 | 2.04 | −1.03 0.26 1.74 | 0.08 | 0.00 |
| F65 | 2.08 | −1.84 0.11 −0.95 | 0.24 | 0.00 |
| F25 | 2.08 | 1.52 0.11 −1.42 | 0.13 | 0.00 |
| F35 | 3.43 | 0.35 −2.16 2.64 | 0.01 | 0.00 |
| S84 | 3.51 | −0.87 −2.16 −2.63 | 0.10 | 0.06 |
| F26 | 3.72 | −1.82 2.53 −2.04 | 0.06 | 0.00 |
| F38 | 3.74 | −0.57 2.95 2.23 | 0.03 | 0.00 |
| Ca86 | 3.75 | 1.78 2.71 1.89 | 0.03 | 0.00 |
| Sc102 | 3.79 | 3.19 1.29 −1.58 | 0.04 | 0.00 |
| F69 | 3.81 | −3.14 2.16 0.22 | 0.06 | 0.00 |

VASP's levels round the last filled one were these, in eV.

```
 spin component 1
 k-point     1 :       0.1880    0.2700    0.2080
  band No.  band energies     occupation
    452       0.0527      1.00000
    453       0.2196      1.00000
    454       0.2591      1.00000
    455       0.3348      1.00000
    456       0.5134      1.00000
    457       0.8125      1.00000
    458       3.9273      0.00000
    459       4.0154      0.00000
    460       4.1663      0.00000
    461       4.1949      0.00000
    462       4.3395      0.00000
    463       4.3653      0.00000
 spin component 2
 k-point     1 :       0.1880    0.2700    0.2080
  band No.  band energies     occupation
    430       0.0178      1.00000
    431       0.1127      1.00000
    432       0.2751      1.00000
    433       0.3604      1.00000
    434       0.5415      1.00000
    435       0.6133      1.00000
    436       1.1642      0.00000
    437       3.9703      0.00000
    438       4.2790      0.00000
    439       4.4670      0.00000
    440       4.5187      0.00000
    441       4.6153      0.00000
```

The mean potential at the atoms differs from the perfect cell's so that +0.003 eV is added to each, and the perfect cell's highest filled level, 1.258 eV, is taken away. The shares are from VASP's projections on the atoms.

| Spin | Band | Level (eV) | Filling | Atoms spanned | Largest shares |
|---|---|---|---|---|---|
| up | 457 | −0.44 | 1.00 | 11.6 | S82 12%, S76 12%, S75 11% |
| up | 458 | 2.67 | 0.00 | 12.9 | S73 12%, S79 11%, S80 10% |
| down | 435 | −0.64 | 1.00 | 11.5 | S80 12%, S73 11%, S74 11% |
| down | 436 | −0.09 | 0.00 | 10.5 | S76 15%, S82 13%, S78 11% |

The orbital that holds the hole, or part of it, spans 10.5 atoms and lies near the valence band's edge, so the hole has gone to the band. From this start the defect doesn't localise that carrier, so this isn't counted as a charge state of its own. The carrier is taken as free, which leaves out any weaker binding.

##### Charge 0

VASP printed this energy after each step of the relaxation, in eV, and then these last iterations.

```
   1 F= -.96228634E+03 E0= -.96228634E+03  d E =-.416412E-11  mag=    21.0000
   1 F= -.96252680E+03 E0= -.96252680E+03  d E =-.962527E+03  mag=    21.0000
   2 F= -.96297193E+03 E0= -.96297193E+03  d E =-.962972E+03  mag=    21.0000
   3 F= -.96287975E+03 E0= -.96287975E+03  d E =-.962880E+03  mag=    21.0000
   4 F= -.96307161E+03 E0= -.96307161E+03  d E =-.963072E+03  mag=    21.0000
   5 F= -.96306133E+03 E0= -.96306133E+03  d E =-.963061E+03  mag=    21.0000
   6 F= -.96308684E+03 E0= -.96308684E+03  d E =-.963087E+03  mag=    21.0000
   7 F= -.96307783E+03 E0= -.96307783E+03  d E =-.963078E+03  mag=    21.0000
   8 F= -.96309148E+03 E0= -.96309148E+03  d E =-.963091E+03  mag=    21.0000
   9 F= -.96309088E+03 E0= -.96309088E+03  d E =-.963091E+03  mag=    21.0000
  10 F= -.96309487E+03 E0= -.96309487E+03  d E =-.963095E+03  mag=    21.0000
  11 F= -.96309362E+03 E0= -.96309362E+03  d E =-.963094E+03  mag=    21.0000
  12 F= -.96309528E+03 E0= -.96309528E+03  d E =-.963095E+03  mag=    21.0000
   1 F= -.96309595E+03 E0= -.96309595E+03  d E =-.794921E-85  mag=    21.0000

       N       E                     dE             d eps       ncg     rms          rms(c)
...
DAV:   4    -0.963093714682E+03    0.42691E-01   -0.18108E-01  2608   0.165E+00    0.349E-01
DAV:   5    -0.963097955586E+03   -0.42409E-02   -0.50624E-02  2824   0.604E-01    0.386E-01
DAV:   6    -0.963097208676E+03    0.74691E-03   -0.45566E-03  2664   0.208E-01    0.308E-01
DAV:   7    -0.963096261380E+03    0.94730E-03   -0.40528E-03  2616   0.216E-01    0.168E-01
DAV:   8    -0.963095992890E+03    0.26849E-03   -0.10807E-03  1632   0.111E-01    0.970E-02
DAV:   9    -0.963095953246E+03    0.39644E-04   -0.27411E-04  1104   0.971E-02
   1 F= -.96309595E+03 E0= -.96309595E+03  d E =-.794921E-85  mag=    21.0000

  free  energy   TOTEN  =      -963.09595325 eV
  energy  without entropy=     -963.09595325  energy(sigma->0) =     -963.09595325
```

It has 3 holes more than the nominal charges would give. It started from PET-MAD's structure, with the bonds round one or two ions bent to hold the extra charge, slightly shaken. In 14 steps F fell by 0.81 eV, E0 ended at −963.0960 eV, and the largest force ended at 0.046 eV/Å. The cell's moment is 21.00 μB, against 24.00 without the defect. The relaxation and the second sampling of k took 49 min of wall time on 16 CPU cores.

Its atoms are F 1 to 72, S 73 to 84, Ca 85 to 96, Sc 97 to 105 and Cr 106 to 112. These are the relaxed atoms nearest to the defect, and any others that moved far, with the moments that VASP found in their spheres.

| Atom | From the defect (Å) | Offset x, y, z (Å) | Moved (Å) | Moment (μB) |
|---|---|---|---|---|
| Sc101 (the defect's) | 0.00 | 0.00 0.00 0.00 | 0.14 | 0.00 |
| F46 | 1.97 | −0.20 −1.96 0.01 | 0.21 | 0.00 |
| F67 | 1.99 | 0.23 1.98 0.02 | 0.08 | 0.00 |
| F45 | 2.04 | 1.59 0.07 1.27 | 0.04 | 0.00 |
| F6 | 2.04 | −1.04 0.28 1.74 | 0.06 | 0.00 |
| F25 | 2.07 | 1.52 0.12 −1.40 | 0.13 | 0.00 |
| F65 | 2.07 | −1.84 0.13 −0.94 | 0.22 | 0.00 |
| F35 | 3.42 | 0.33 −2.16 2.63 | 0.02 | 0.00 |
| S84 | 3.51 | −0.82 −2.12 −2.67 | 0.05 | 0.00 |
| Ca86 | 3.74 | 1.77 2.69 1.90 | 0.04 | 0.00 |
| F26 | 3.75 | −1.85 2.55 −2.04 | 0.05 | 0.00 |
| F38 | 3.77 | −0.59 2.96 2.25 | 0.03 | 0.00 |
| Sc102 | 3.79 | 3.20 1.27 −1.58 | 0.06 | 0.00 |
| F69 | 3.83 | −3.15 2.16 0.23 | 0.06 | 0.00 |

VASP's levels round the last filled one were these, in eV.

```
 spin component 1
 k-point     1 :       0.1880    0.2700    0.2080
  band No.  band energies     occupation
    452       0.4900      1.00000
    453       0.7889      1.00000
    454       0.8659      1.00000
    455       0.9403      1.00000
    456       1.1322      1.00000
    457       1.2413      1.00000
    458       3.9224      0.00000
    459       4.0743      0.00000
    460       4.2788      0.00000
    461       4.2969      0.00000
    462       4.3346      0.00000
    463       4.4116      0.00000
 spin component 2
 k-point     1 :       0.1880    0.2700    0.2080
  band No.  band energies     occupation
    431       0.4762      1.00000
    432       0.7776      1.00000
    433       0.8606      1.00000
    434       0.9338      1.00000
    435       1.1308      1.00000
    436       1.2346      1.00000
    437       4.3406      0.00000
    438       4.6207      0.00000
    439       4.7705      0.00000
    440       4.8291      0.00000
    441       4.9919      0.00000
    442       5.0351      0.00000
```

The mean potential at the atoms differs from the perfect cell's so that +0.022 eV is added to each, and the perfect cell's highest filled level, 1.258 eV, is taken away. The shares are from VASP's projections on the atoms.

| Spin | Band | Level (eV) | Filling | Atoms spanned | Largest shares |
|---|---|---|---|---|---|
| up | 457 | 0.01 | 1.00 | 9.5 | S76 19%, S82 16%, S75 10% |
| up | 458 | 2.69 | 0.00 | 5.1 | Cr108 27%, Cr112 24%, Cr106 19% |
| down | 436 | 0.00 | 1.00 | 9.3 | S76 19%, S82 16%, S75 10% |
| down | 437 | 3.11 | 0.00 | 12.5 | S73 13%, S79 11%, S80 9% |

E_defect − E_perfect = −963.0960 − (−961.1503) = −1.946 eV.

With the second sampling of k the same atoms gave this.

```
   1 F= -.96306735E+03 E0= -.96306735E+03  d E =-.201332E-16  mag=    20.9998
```

There the difference is −963.0674 − (−961.1209) = −1.946 eV. The error bar is √(0.001² + 0.002²), which is rounded to 0.01 eV.

Against the pure elements, with E_F = 0, E_f = −1.946 − (−11.084) + (−11.787) = −2.65 ± 0.01 eV. It becomes −2.65 − (−10.33) + (−7.71) = −0.03 eV when F-rich and −2.65 − (−6.64) + (−4.02) = −0.03 eV when F-poor.

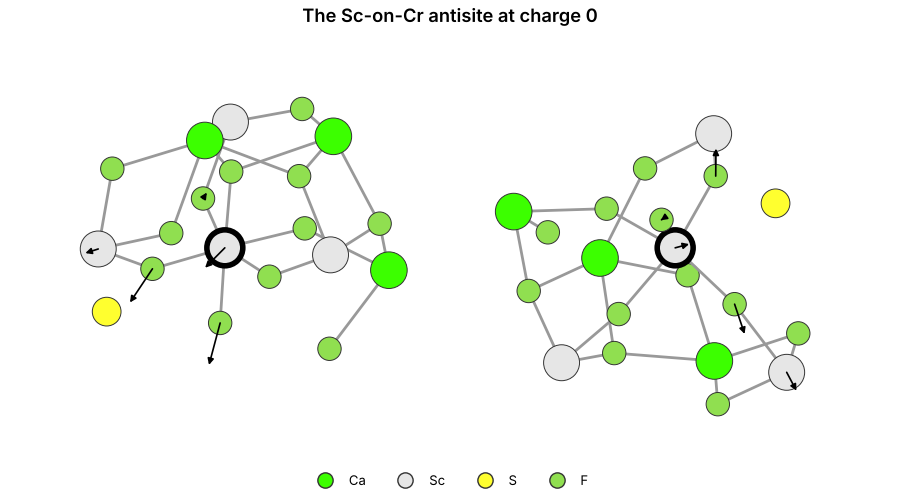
The relaxed atoms within 4.0 Å of the Sc-on-Cr antisite at charge 0, in two views. The defect's own atom has a thick black ring. An arrow starts at an atom's new place and shows the move that brought it there, 5 times enlarged, where that is over 0.1 Å.

##### Charge −1

VASP printed this energy after each step of the relaxation, in eV, and then these last iterations.

```
   1 F= -.95779965E+03 E0= -.95779410E+03  d E =-.111007E-01  mag=    21.1640
   1 F= -.95850949E+03 E0= -.95850547E+03  d E =-.958509E+03  mag=    21.5775
   2 F= -.95883822E+03 E0= -.95883822E+03  d E =-.958838E+03  mag=    21.7982
   3 F= -.95907589E+03 E0= -.95907589E+03  d E =-.959076E+03  mag=    21.9643
   4 F= -.95911141E+03 E0= -.95911141E+03  d E =-.959111E+03  mag=    21.9980
   5 F= -.95922059E+03 E0= -.95922059E+03  d E =-.959221E+03  mag=    21.9462
   6 F= -.95920399E+03 E0= -.95920399E+03  d E =-.959204E+03  mag=    21.9995
   7 F= -.95926866E+03 E0= -.95926866E+03  d E =-.959269E+03  mag=    22.0013
   8 F= -.95926768E+03 E0= -.95926768E+03  d E =-.959268E+03  mag=    21.9954
   9 F= -.95929097E+03 E0= -.95929097E+03  d E =-.959291E+03  mag=    22.0009
  10 F= -.95929104E+03 E0= -.95929104E+03  d E =-.959291E+03  mag=    22.0014
  11 F= -.95931900E+03 E0= -.95931900E+03  d E =-.959319E+03  mag=    21.9989
  12 F= -.95937969E+03 E0= -.95937969E+03  d E =-.959380E+03  mag=    22.0009
  13 F= -.95914749E+03 E0= -.95914749E+03  d E =-.959147E+03  mag=    22.0001
  14 F= -.95941866E+03 E0= -.95941866E+03  d E =-.959419E+03  mag=    22.0009
  15 F= -.95943341E+03 E0= -.95943341E+03  d E =-.959433E+03  mag=    22.0000
  16 F= -.95944712E+03 E0= -.95944712E+03  d E =-.959447E+03  mag=    21.9996
  17 F= -.95944191E+03 E0= -.95944191E+03  d E =-.959442E+03  mag=    21.9995
  18 F= -.95945177E+03 E0= -.95945177E+03  d E =-.959452E+03  mag=    22.0001
  19 F= -.95945638E+03 E0= -.95945638E+03  d E =-.959456E+03  mag=    22.0001
  20 F= -.95945926E+03 E0= -.95945926E+03  d E =-.959459E+03  mag=    21.9996
   1 F= -.95946170E+03 E0= -.95946170E+03  d E =-.641518E-31  mag=    22.0000
   1 F= -.95926119E+03 E0= -.95926119E+03  d E =-.141200E-78  mag=    22.0000
   1 F= -.95946322E+03 E0= -.95946322E+03  d E =-.868972E-22  mag=    21.9998

       N       E                     dE             d eps       ncg     rms          rms(c)
...
DAV:  15    -0.959463791553E+03    0.55933E-02   -0.19864E-02  2720   0.474E-01    0.623E-01
DAV:  16    -0.959460854222E+03    0.29373E-02   -0.43823E-02  2672   0.798E-01    0.444E-01
DAV:  17    -0.959462052978E+03   -0.11988E-02   -0.29710E-02  3144   0.456E-01    0.331E-01
DAV:  18    -0.959462727886E+03   -0.67491E-03   -0.72879E-03  2712   0.193E-01    0.248E-01
DAV:  19    -0.959463008290E+03   -0.28040E-03   -0.25496E-03  2208   0.189E-01    0.176E-01
DAV:  20    -0.959463221780E+03   -0.21349E-03   -0.16843E-03  2032   0.107E-01
   1 F= -.95946322E+03 E0= -.95946322E+03  d E =-.868972E-22  mag=    21.9998

  free  energy   TOTEN  =      -959.46322178 eV
  energy  without entropy=     -959.46322178  energy(sigma->0) =     -959.46322178
```

It has 2 holes more than the nominal charges would give. It started from the perfect crystal's positions, with the bonds round one or two ions bent to hold the extra charge, slightly shaken. In 24 steps F fell by 1.66 eV, E0 ended at −959.4632 eV, and the largest force ended at 0.047 eV/Å. The cell's moment is 22.00 μB, against 24.00 without the defect. The relaxation and the second sampling of k took 163 min of wall time on 16 CPU cores.

Its atoms are F 1 to 72, S 73 to 84, Ca 85 to 96, Sc 97 to 105 and Cr 106 to 112. These are the relaxed atoms nearest to the defect, and any others that moved far, with the moments that VASP found in their spheres.

| Atom | From the defect (Å) | Offset x, y, z (Å) | Moved (Å) | Moment (μB) |
|---|---|---|---|---|
| Sc101 (the defect's) | 0.00 | 0.00 0.00 0.00 | 0.14 | 0.00 |
| F46 | 1.97 | −0.16 −1.96 0.00 | 0.21 | 0.00 |
| F67 | 1.98 | 0.21 1.97 −0.06 | 0.16 | 0.00 |
| F6 | 2.04 | −1.04 0.30 1.73 | 0.08 | 0.00 |
| F45 | 2.04 | 1.59 0.15 1.27 | 0.10 | 0.00 |
| F65 | 2.07 | −1.84 0.11 −0.95 | 0.25 | 0.00 |
| F25 | 2.08 | 1.55 0.11 −1.38 | 0.14 | 0.00 |
| F35 | 3.33 | 0.34 −2.07 2.59 | 0.09 | 0.00 |
| S84 | 3.50 | −0.80 −2.12 −2.66 | 0.06 | 0.00 |
| F38 | 3.73 | −0.55 2.95 2.21 | 0.06 | 0.00 |
| F26 | 3.75 | −1.85 2.54 −2.05 | 0.08 | 0.00 |
| Ca86 | 3.76 | 1.80 2.70 1.90 | 0.03 | 0.00 |
| F69 | 3.80 | −3.12 2.15 0.24 | 0.04 | 0.00 |
| Sc102 | 3.80 | 3.22 1.27 −1.58 | 0.05 | 0.00 |
| F44 | 6.57 | 2.50 −4.43 4.17 | 0.32 | 0.02 |
| Cr108 | 6.71 | −0.06 2.52 −6.22 | 0.05 | 3.48 |

VASP's levels round the last filled one were these, in eV.

```
 spin component 1
 k-point     1 :       0.1880    0.2700    0.2080
  band No.  band energies     occupation
    453       1.0341      1.00000
    454       1.1393      1.00000
    455       1.5520      1.00000
    456       1.9329      1.00000
    457       2.2255      1.00000
    458       3.3248      1.00000
    459       4.1936      0.00000
    460       4.2445      0.00000
    461       4.4105      0.00000
    462       4.4210      0.00000
    463       4.4942      0.00000
    464       4.5102      0.00000
 spin component 2
 k-point     1 :       0.1880    0.2700    0.2080
  band No.  band energies     occupation
    431       0.3807      1.00000
    432       0.6816      1.00000
    433       0.7667      1.00000
    434       0.8326      1.00000
    435       1.0329      1.00000
    436       1.1327      1.00000
    437       4.2487      0.00000
    438       4.5383      0.00000
    439       4.6825      0.00000
    440       4.7433      0.00000
    441       4.9557      0.00000
    442       5.1387      0.00000
```

The mean potential at the atoms differs from the perfect cell's so that −0.044 eV is added to each, and the perfect cell's highest filled level, 1.258 eV, is taken away. The shares are from VASP's projections on the atoms.

| Spin | Band | Level (eV) | Filling | Atoms spanned | Largest shares |
|---|---|---|---|---|---|
| up | 455 | 0.25 | 1.00 | 1.3 | Cr108 87%, F49 5%, F63 3% |
| up | 456 | 0.63 | 1.00 | 1.3 | Cr108 89%, F49 5% |
| up | 457 | 0.92 | 1.00 | 1.2 | Cr108 92% |
| up | 458 | 2.02 | 1.00 | 1.4 | Cr108 84%, F30 5%, F44 3% |
| up | 459 | 2.89 | 0.00 | 2.3 | Cr112 64%, Cr110 9%, Cr106 6% |
| down | 436 | −0.17 | 1.00 | 10.2 | S76 15%, S82 15%, S75 12% |
| down | 437 | 2.95 | 0.00 | 12.2 | S73 14%, S77 10%, S79 10% |

But the nominal charges don't describe this state. The highest filled orbital is led by Cr108, where an electron's potential energy has changed by +4.1 eV, so that ion has been reduced.

VASP's potentials at the atoms were these, in eV.

```
       1 -81.7505       2 -81.8173       3 -81.3333       4 -82.3239       5 -82.2667
       6 -81.8847       7 -81.7071       8 -82.9427       9 -81.8063      10 -81.5956
      11 -81.5536      12 -81.7391      13 -81.5124      14 -82.0116      15 -81.9652
      16 -81.7521      17 -82.1171      18 -82.1355      19 -82.0465      20 -81.9173
      21 -81.9258      22 -81.7749      23 -82.1045      24 -81.9872      25 -81.9696
      26 -81.5587      27 -82.4023      28 -82.0527      29 -82.0307      30 -81.4220
      31 -81.8122      32 -82.2079      33 -81.7719      34 -81.6515      35 -81.8509
      36 -82.0845      37 -81.5492      38 -81.7893      39 -81.3776      40 -82.3793
      41 -82.1031      42 -82.0718      43 -82.3811      44 -81.7659      45 -81.6097
      46 -81.5326      47 -82.1961      48 -81.7986      49 -80.7741      50 -82.0676
      51 -81.9581      52 -81.5704      53 -82.0650      54 -82.2277      55 -81.9529
      56 -81.9341      57 -81.9642      58 -81.8294      59 -82.1191      60 -81.9616
      61 -82.0747      62 -81.6702      63 -81.6007      64 -81.7647      65 -81.9303
      66 -82.5273      67 -81.4567      68 -82.2450      69 -81.6565      70 -81.7624
      71 -81.8626      72 -81.9608      73 -93.4406      74 -93.3232      75 -93.2758
      76 -93.2480      77 -93.3973      78 -93.3179      79 -93.4183      80 -93.3066
      81 -93.3031      82 -93.2342      83 -93.3723      84 -93.3255      85 -49.9237
      86 -49.9873      87 -49.8580      88 -50.2731      89 -50.4867      90 -50.1811
      91 -49.8801      92 -49.7446      93 -49.6496      94 -50.4276      95 -50.2810
      96 -49.9752      97 -53.4941      98 -53.4043      99 -53.5885     100 -53.4702
     101 -53.2622     102 -53.5635     103 -53.5013     104 -53.2758     105 -53.6294
     106-160.2937     107-160.0511     108-156.3540     109-160.2340     110-160.2930
     111-160.0488     112-160.5137
```

Cr108, 6.7 Å away, lies 4.2 V from the far atoms' median, and its moment has gone from 2.71 to 3.48 μB, so it holds a carrier. So the alignment leaves out Cr108, F44 and F49.

The point-charge model gives +0.273 eV for the images. Beyond 6.26 Å the 43 remaining far atoms' potentials differ from the model's by −0.071 V, with a scatter of 0.133 V. So E_corr = 0.273 − (−1)(−0.071) = +0.202 eV.

E_defect − E_perfect = −959.4632 − (−961.1503) = 1.687 eV.

With the second sampling of k the same atoms gave this.

```
   1 F= -.95943303E+03 E0= -.95943303E+03  d E =-.118849E-24  mag=    21.9999
```

There the difference is −959.4330 − (−961.1209) = 1.688 eV. The error bar is √(0.001² + 0.133² + 0.003²), which is rounded to 0.14 eV.

Against the pure elements, with E_F = 0, E_f = 1.687 + (0.202) − (−11.084) + (−11.787) + (−1)(1.318) = −0.13 ± 0.14 eV. It becomes −0.13 − (−10.33) + (−7.71) = 2.49 eV when F-rich and −0.13 − (−6.64) + (−4.02) = 2.49 eV when F-poor.

##### Charge −2

VASP printed this energy after each step of the relaxation, in eV, and then these last iterations.

```
   1 F= -.95367763E+03 E0= -.95367444E+03  d E =-.638929E-02  mag=    21.2546
   1 F= -.95468434E+03 E0= -.95468434E+03  d E =-.954684E+03  mag=    23.0090
   2 F= -.95483232E+03 E0= -.95483232E+03  d E =-.954832E+03  mag=    23.0004
   3 F= -.95533002E+03 E0= -.95533002E+03  d E =-.955330E+03  mag=    22.9848
   4 F= -.95545954E+03 E0= -.95545954E+03  d E =-.955460E+03  mag=    22.9992
   5 F= -.95554544E+03 E0= -.95554544E+03  d E =-.955545E+03  mag=    22.9971
   6 F= -.95556995E+03 E0= -.95556995E+03  d E =-.955570E+03  mag=    22.9999
   7 F= -.95560789E+03 E0= -.95560789E+03  d E =-.955608E+03  mag=    22.9996
   8 F= -.95563084E+03 E0= -.95563084E+03  d E =-.955631E+03  mag=    23.0006
   9 F= -.95567184E+03 E0= -.95567184E+03  d E =-.955672E+03  mag=    23.0008
  10 F= -.95562465E+03 E0= -.95562465E+03  d E =-.955625E+03  mag=    23.0009
  11 F= -.95573576E+03 E0= -.95573576E+03  d E =-.955736E+03  mag=    22.9999
  12 F= -.95561780E+03 E0= -.95561780E+03  d E =-.955618E+03  mag=    23.0000
  13 F= -.95576928E+03 E0= -.95576928E+03  d E =-.955769E+03  mag=    23.0001
  14 F= -.95577524E+03 E0= -.95577524E+03  d E =-.955775E+03  mag=    23.0011
  15 F= -.95578402E+03 E0= -.95578402E+03  d E =-.955784E+03  mag=    23.0002
  16 F= -.95578468E+03 E0= -.95578468E+03  d E =-.955785E+03  mag=    23.0007
  17 F= -.95578822E+03 E0= -.95578822E+03  d E =-.955788E+03  mag=    23.0000
  18 F= -.95574327E+03 E0= -.95574327E+03  d E =-.955743E+03  mag=    22.9994
  19 F= -.95579282E+03 E0= -.95579282E+03  d E =-.955793E+03  mag=    23.0001
  20 F= -.95579466E+03 E0= -.95579466E+03  d E =-.955795E+03  mag=    22.9996
  21 F= -.95579724E+03 E0= -.95579724E+03  d E =-.955797E+03  mag=    22.9996
   1 F= -.95579593E+03 E0= -.95579593E+03  d E =-.325626E-34  mag=    23.0000

       N       E                     dE             d eps       ncg     rms          rms(c)
...
DAV:   5    -0.955800150587E+03   -0.10074E-01   -0.11712E-01  2864   0.890E-01    0.676E-01
DAV:   6    -0.955798911189E+03    0.12394E-02   -0.11855E-02  3064   0.333E-01    0.517E-01
DAV:   7    -0.955796742367E+03    0.21688E-02   -0.79289E-03  2776   0.276E-01    0.315E-01
DAV:   8    -0.955796331721E+03    0.41065E-03   -0.36577E-03  2544   0.167E-01    0.162E-01
DAV:   9    -0.955796051858E+03    0.27986E-03   -0.70767E-04  1312   0.138E-01    0.119E-01
DAV:  10    -0.955795925014E+03    0.12684E-03   -0.11346E-03  1528   0.126E-01
   1 F= -.95579593E+03 E0= -.95579593E+03  d E =-.325626E-34  mag=    23.0000

  free  energy   TOTEN  =      -955.79592501 eV
  energy  without entropy=     -955.79592501  energy(sigma->0) =     -955.79592501
```

It has 1 hole more than the nominal charges would give. It started from the perfect crystal's positions, with the bonds round one or two ions bent to hold the extra charge, slightly shaken. In 23 steps F fell by 2.12 eV, E0 ended at −955.7959 eV, and the largest force ended at 0.036 eV/Å. The cell's moment is 23.00 μB, against 24.00 without the defect. The relaxation and the second sampling of k took 130 min of wall time on 16 CPU cores.

Its atoms are F 1 to 72, S 73 to 84, Ca 85 to 96, Sc 97 to 105 and Cr 106 to 112. These are the relaxed atoms nearest to the defect, and any others that moved far, with the moments that VASP found in their spheres.

| Atom | From the defect (Å) | Offset x, y, z (Å) | Moved (Å) | Moment (μB) |
|---|---|---|---|---|
| Sc101 (the defect's) | 0.00 | 0.00 0.00 0.00 | 0.15 | 0.00 |
| F46 | 1.95 | −0.05 −1.95 −0.02 | 0.20 | 0.00 |
| F67 | 1.98 | 0.17 1.97 −0.05 | 0.18 | 0.00 |
| F45 | 2.05 | 1.54 0.18 1.35 | 0.14 | 0.00 |
| F6 | 2.06 | −1.03 0.29 1.76 | 0.05 | 0.00 |
| F25 | 2.07 | 1.62 0.13 −1.28 | 0.24 | 0.00 |
| F65 | 2.07 | −1.92 0.07 −0.79 | 0.32 | 0.00 |
| S84 | 3.32 | −0.74 −1.59 −2.82 | 0.52 | 0.29 |
| F35 | 3.38 | 0.29 −2.12 2.61 | 0.07 | 0.00 |
| F26 | 3.71 | −1.88 2.48 −2.02 | 0.12 | 0.00 |
| F38 | 3.74 | −0.58 2.94 2.24 | 0.07 | 0.00 |
| Ca86 | 3.74 | 1.76 2.68 1.92 | 0.05 | 0.00 |
| Sc102 | 3.82 | 3.22 1.30 −1.59 | 0.11 | 0.00 |
| F69 | 3.85 | −3.18 2.15 0.27 | 0.05 | 0.00 |
| S81 | 5.08 | −0.56 −1.69 −4.75 | 0.42 | 0.06 |
| Cr108 | 6.67 | −0.10 2.52 −6.18 | 0.05 | 3.47 |

VASP's levels round the last filled one were these, in eV.

```
 spin component 1
 k-point     1 :       0.1880    0.2700    0.2080
  band No.  band energies     occupation
    454       1.4380      1.00000
    455       1.8179      1.00000
    456       1.9130      1.00000
    457       2.1080      1.00000
    458       2.8978      1.00000
    459       3.2666      1.00000
    460       4.1297      0.00000
    461       4.3230      0.00000
    462       4.3635      0.00000
    463       4.4009      0.00000
    464       4.4576      0.00000
    465       4.5473      0.00000
 spin component 2
 k-point     1 :       0.1880    0.2700    0.2080
  band No.  band energies     occupation
    431       0.8018      1.00000
    432       1.0906      1.00000
    433       1.1536      1.00000
    434       1.3569      1.00000
    435       1.4945      1.00000
    436       2.1953      1.00000
    437       3.8235      0.00000
    438       4.5706      0.00000
    439       4.8319      0.00000
    440       4.9143      0.00000
    441       5.0390      0.00000
    442       5.1394      0.00000
```

The mean potential at the atoms differs from the perfect cell's so that −0.023 eV is added to each, and the perfect cell's highest filled level, 1.258 eV, is taken away. The shares are from VASP's projections on the atoms.

| Spin | Band | Level (eV) | Filling | Atoms spanned | Largest shares |
|---|---|---|---|---|---|
| up | 454 | 0.16 | 1.00 | 1.3 | Cr108 87%, F49 5%, F63 3% |
| up | 455 | 0.54 | 1.00 | 1.3 | Cr108 89%, F49 5% |
| up | 456 | 0.63 | 1.00 | 5.5 | S82 31%, S84 18%, S80 15% |
| up | 457 | 0.83 | 1.00 | 1.2 | Cr108 92% |
| up | 458 | 1.62 | 1.00 | 3.9 | S84 35%, S80 34%, S81 13% |
| up | 459 | 1.99 | 1.00 | 1.4 | Cr108 83%, F30 5%, F44 3% |
| up | 460 | 2.85 | 0.00 | 2.3 | Cr112 64%, Cr110 11%, Cr106 6% |
| down | 435 | 0.21 | 1.00 | 4 | S80 46%, S81 11%, S83 9% |
| down | 436 | 0.91 | 1.00 | 5.2 | S82 31%, S80 21%, S84 16% |
| down | 437 | 2.54 | 0.00 | 3.9 | S84 38%, S80 31%, S81 9% |

But the nominal charges don't describe this state. The highest filled orbital is led by Cr108, where an electron's potential energy has changed by +4.0 eV, so that ion has been reduced.

VASP's potentials at the atoms were these, in eV.

```
       1 -81.8345       2 -81.9099       3 -81.3340       4 -82.4214       5 -82.4010
       6 -81.9148       7 -81.8616       8 -83.0144       9 -81.8876      10 -81.6693
      11 -81.6995      12 -81.8424      13 -81.6143      14 -82.1536      15 -82.0181
      16 -81.8816      17 -82.2133      18 -82.2908      19 -82.2026      20 -82.0148
      21 -82.0162      22 -81.9275      23 -82.2028      24 -82.0351      25 -82.0201
      26 -81.6226      27 -82.5135      28 -82.1655      29 -82.1300      30 -81.5789
      31 -81.9388      32 -82.2484      33 -81.8124      34 -81.7954      35 -81.8990
      36 -82.1353      37 -81.7170      38 -81.9446      39 -81.4310      40 -82.4489
      41 -82.2353      42 -82.1304      43 -82.4971      44 -81.9191      45 -81.6481
      46 -81.5739      47 -82.2025      48 -81.8716      49 -80.9051      50 -82.1546
      51 -82.0685      52 -81.6701      53 -82.1495      54 -82.3522      55 -82.0130
      56 -81.9848      57 -82.1097      58 -81.8017      59 -82.2532      60 -82.0179
      61 -82.1357      62 -81.6940      63 -81.7685      64 -81.8976      65 -81.9838
      66 -82.6237      67 -81.5699      68 -82.3269      69 -81.7246      70 -81.8385
      71 -81.9692      72 -81.9368      73 -93.0843      74 -93.2073      75 -93.1583
      76 -93.0993      77 -93.2137      78 -93.2009      79 -93.1871      80 -91.4631
      81 -92.8547      82 -92.6439      83 -92.8673      84 -91.7315      85 -49.9543
      86 -50.1227      87 -49.9231      88 -50.3864      89 -50.5229      90 -50.3040
      91 -49.9912      92 -49.8147      93 -49.7483      94 -50.3425      95 -50.4037
      96 -50.0693      97 -53.5817      98 -53.5360      99 -53.7154     100 -53.5655
     101 -53.2810     102 -53.5042     103 -53.5942     104 -53.3910     105 -53.7199
     106-160.3506     107-160.0625     108-156.4640     109-160.3031     110-160.3846
     111-160.0956     112-160.6063
```

Cr108, 6.7 Å away, lies 4.2 V from the far atoms' median, and its moment has gone from 2.71 to 3.47 μB, so it holds a carrier. So the alignment leaves out Cr108, F44 and F49.

The point-charge model gives +1.090 eV for the images. Beyond 6.26 Å the 43 remaining far atoms' potentials differ from the model's by −0.098 V, with a scatter of 0.149 V. So E_corr = 1.090 − (−2)(−0.098) = +0.894 eV.

E_defect − E_perfect = −955.7959 − (−961.1503) = 5.354 eV.

With the second sampling of k the same atoms gave this.

```
   1 F= -.95576044E+03 E0= -.95576044E+03  d E =-.175604E-22  mag=    23.0000
```

There the difference is −955.7604 − (−961.1209) = 5.360 eV. The error bar is √(0.006² + 0.298² + 0.003²), which is rounded to 0.30 eV.

Against the pure elements, with E_F = 0, E_f = 5.354 + (0.894) − (−11.084) + (−11.787) + (−2)(1.318) = 2.91 ± 0.30 eV. It becomes 2.91 − (−10.33) + (−7.71) = 5.53 eV when F-rich and 2.91 − (−6.64) + (−4.02) = 5.53 eV when F-poor.

##### Charge −3

VASP printed this energy after each step of the relaxation, in eV, and then these last iterations.

```
   1 F= -.94920767E+03 E0= -.94920257E+03  d E =-.101867E-01  mag=    24.0010
   1 F= -.95050730E+03 E0= -.95050584E+03  d E =-.950507E+03  mag=    21.9140
   2 F= -.95066177E+03 E0= -.95066064E+03  d E =-.950662E+03  mag=    23.9982
   3 F= -.95101091E+03 E0= -.95101076E+03  d E =-.951011E+03  mag=    24.0051
   1 F= -.95108636E+03 E0= -.95108169E+03  d E =-.934504E-02  mag=    22.3349
   1 F= -.95126298E+03 E0= -.95125676E+03  d E =-.124422E-01  mag=    22.6777
   1 F= -.95144914E+03 E0= -.95144352E+03  d E =-.112403E-01  mag=    23.1434
   1 F= -.95159931E+03 E0= -.95159572E+03  d E =-.717484E-02  mag=    23.6237
   1 F= -.95161758E+03 E0= -.95161758E+03  d E =-.440563E-95  mag=    24.0030
   1 F= -.95180329E+03 E0= -.95180329E+03  d E =-.535411E-29  mag=    24.0000
   1 F= -.95185544E+03 E0= -.95185544E+03  d E =-.631317E-83  mag=    24.0003
   1 F= -.95188942E+03 E0= -.95188942E+03  d E =-.338519E-18  mag=    24.0010
   1 F= -.95190337E+03 E0= -.95190337E+03  d E =-.102890E-21  mag=    24.0000
   1 F= -.95192339E+03 E0= -.95192339E+03  d E =-.621660E-23  mag=    24.0000
   1 F= -.95193503E+03 E0= -.95193503E+03  d E =-.182118E-20  mag=    24.0000
   1 F= -.95194562E+03 E0= -.95194562E+03  d E =-.147002E-20  mag=    24.0000
   1 F= -.95193225E+03 E0= -.95193225E+03  d E =-.273889E-63  mag=    23.9997
   1 F= -.95195907E+03 E0= -.95195907E+03  d E =-.371150E-29  mag=    24.0000
   1 F= -.95196408E+03 E0= -.95196408E+03  d E =-.877625E-34  mag=    24.0000
   1 F= -.95196938E+03 E0= -.95196938E+03  d E =-.345189E-26  mag=    24.0000

       N       E                     dE             d eps       ncg     rms          rms(c)
...
DAV:   8    -0.951973767630E+03    0.26601E-02   -0.13432E-02  2872   0.332E-01    0.283E-01
DAV:   9    -0.951971718301E+03    0.20493E-02   -0.81795E-03  2336   0.321E-01    0.226E-01
DAV:  10    -0.951969895030E+03    0.18233E-02   -0.64372E-03  2640   0.369E-01    0.153E-01
DAV:  11    -0.951969666121E+03    0.22891E-03   -0.45125E-03  2656   0.182E-01    0.165E-01
DAV:  12    -0.951969402501E+03    0.26362E-03   -0.21782E-03  2056   0.129E-01    0.113E-01
DAV:  13    -0.951969377576E+03    0.24925E-04   -0.55914E-04  1152   0.862E-02
   1 F= -.95196938E+03 E0= -.95196938E+03  d E =-.345189E-26  mag=    24.0000

  free  energy   TOTEN  =      -951.96937758 eV
  energy  without entropy=     -951.96937758  energy(sigma->0) =     -951.96937758
```

At this charge every ion could keep its nominal one. It started from the perfect crystal's positions, slightly shaken. In 20 steps F fell by 2.76 eV, E0 ended at −951.9694 eV, and the largest force ended at 0.068 eV/Å. The cell's moment is 24.00 μB, against 24.00 without the defect. The relaxation and the second sampling of k took 272 min of wall time on 16 CPU cores.

Its atoms are F 1 to 72, S 73 to 84, Ca 85 to 96, Sc 97 to 105 and Cr 106 to 112. These are the relaxed atoms nearest to the defect, and any others that moved far, with the moments that VASP found in their spheres.

| Atom | From the defect (Å) | Offset x, y, z (Å) | Moved (Å) | Moment (μB) |
|---|---|---|---|---|
| Sc101 (the defect's) | 0.00 | 0.00 0.00 0.00 | 0.20 | 0.00 |
| F46 | 1.98 | −0.14 −1.97 −0.02 | 0.28 | 0.00 |
| F67 | 1.99 | 0.21 1.98 −0.11 | 0.16 | 0.00 |
| F45 | 2.04 | 1.61 0.20 1.24 | 0.15 | 0.00 |
| F6 | 2.04 | −1.06 0.34 1.71 | 0.19 | 0.00 |
| F25 | 2.04 | 1.44 0.08 −1.45 | 0.13 | 0.00 |
| F65 | 2.05 | −1.78 0.12 −1.01 | 0.26 | 0.00 |
| F35 | 3.24 | 0.47 −2.00 2.50 | 0.12 | 0.00 |
| S84 | 3.52 | −0.73 −2.16 −2.69 | 0.16 | 0.00 |
| F38 | 3.72 | −0.47 3.02 2.13 | 0.05 | 0.00 |
| Sc102 | 3.73 | 3.10 1.29 −1.64 | 0.13 | 0.01 |
| F69 | 3.76 | −3.00 2.26 0.12 | 0.10 | 0.00 |
| F26 | 3.77 | −1.71 2.57 −2.16 | 0.05 | 0.00 |
| Ca86 | 3.87 | 1.88 2.83 1.85 | 0.07 | 0.00 |
| Ca85 | 4.04 | 0.11 −3.89 1.09 | 0.33 | 0.00 |
| F29 | 4.53 | 4.43 0.03 −0.97 | 0.49 | 0.01 |
| F9 | 4.81 | −4.62 0.37 1.27 | 0.32 | 0.01 |
| F7 | 5.76 | −0.20 −4.20 3.94 | 0.39 | 0.00 |
| Cr109 | 6.38 | −6.38 0.06 −0.10 | 0.14 | 3.50 |
| F44 | 6.52 | 2.56 −4.43 4.05 | 0.31 | 0.02 |
| F8 | 7.04 | −3.83 −4.31 4.04 | 0.39 | 0.02 |
| F66 | 7.28 | 5.03 1.54 −5.03 | 0.42 | 0.04 |

VASP's levels round the last filled one were these, in eV.

```
 spin component 1
 k-point     1 :       0.1880    0.2700    0.2080
  band No.  band energies     occupation
    455       2.0494      1.00000
    456       2.2501      1.00000
    457       2.5902      1.00000
    458       3.1005      1.00000
    459       3.2218      1.00000
    460       3.3083      1.00000
    461       4.0945      0.00000
    462       4.3947      0.00000
    463       4.5267      0.00000
    464       4.5617      0.00000
    465       4.5861      0.00000
    466       4.6021      0.00000
 spin component 2
 k-point     1 :       0.1880    0.2700    0.2080
  band No.  band energies     occupation
    431       0.2477      1.00000
    432       0.5375      1.00000
    433       0.6358      1.00000
    434       0.7070      1.00000
    435       0.8950      1.00000
    436       0.9934      1.00000
    437       4.0971      0.00000
    438       4.4009      0.00000
    439       4.5573      0.00000
    440       4.6005      0.00000
    441       4.8107      0.00000
    442       5.1133      0.00000
```

The mean potential at the atoms differs from the perfect cell's so that −0.161 eV is added to each, and the perfect cell's highest filled level, 1.258 eV, is taken away. The shares are from VASP's projections on the atoms.

| Spin | Band | Level (eV) | Filling | Atoms spanned | Largest shares |
|---|---|---|---|---|---|
| up | 455 | 0.63 | 1.00 | 1.2 | Cr112 90%, F13 4% |
| up | 456 | 0.83 | 1.00 | 1.2 | Cr108 92%, F63 3% |
| up | 457 | 1.17 | 1.00 | 1.1 | Cr109 94% |
| up | 458 | 1.68 | 1.00 | 1.6 | Cr112 79%, Cr108 7%, F66 5% |
| up | 459 | 1.80 | 1.00 | 1.6 | Cr108 78%, Cr112 7%, F30 5% |
| up | 460 | 1.89 | 1.00 | 1.3 | Cr109 87%, F9 4% |
| up | 461 | 2.67 | 0.00 | 12.7 | S73 13%, S79 11%, S80 9% |
| down | 436 | −0.43 | 1.00 | 10.1 | S82 17%, S76 13%, S75 12% |
| down | 437 | 2.68 | 0.00 | 12.3 | S73 13%, S79 11%, S80 9% |

But the nominal charges don't describe this state. The highest filled orbital is led by Cr109, where an electron's potential energy has changed by +3.9 eV, so that ion has been reduced.

VASP's potentials at the atoms were these, in eV.

```
       1 -81.6551       2 -81.7443       3 -81.4958       4 -82.4569       5 -82.1685
       6 -82.1378       7 -82.0213       8 -81.9393       9 -80.6455      10 -80.9705
      11 -81.6857      12 -81.8732      13 -80.9168      14 -82.0509      15 -82.1372
      16 -81.6642      17 -82.2003      18 -82.2951      19 -82.0864      20 -82.0704
      21 -82.0538      22 -81.9463      23 -81.9879      24 -82.0975      25 -82.0602
      26 -81.5218      27 -81.7368      28 -81.9638      29 -81.2381      30 -81.3542
      31 -80.9867      32 -82.1548      33 -81.6797      34 -81.8298      35 -82.0222
      36 -82.0516      37 -81.6242      38 -81.9649      39 -81.4432      40 -82.2347
      41 -82.1707      42 -81.2866      43 -81.9472      44 -82.0241      45 -81.7528
      46 -81.6727      47 -81.6152      48 -81.7995      49 -80.7036      50 -82.0548
      51 -81.9770      52 -81.6880      53 -82.1242      54 -82.1158      55 -82.0558
      56 -82.0247      57 -81.8451      58 -81.9036      59 -82.1130      60 -81.9434
      61 -81.4534      62 -81.5907      63 -81.5098      64 -82.0325      65 -82.0884
      66 -81.3343      67 -81.5384      68 -82.1635      69 -81.7315      70 -81.7825
      71 -81.8654      72 -82.0955      73 -93.6049      74 -93.4539      75 -93.4296
      76 -93.4123      77 -93.5437      78 -93.4646      79 -93.5987      80 -93.4515
      81 -93.4459      82 -93.3735      83 -93.5240      84 -93.4859      85 -50.0812
      86 -49.8914      87 -49.7596      88 -50.4738      89 -50.2020      90 -50.1070
      91 -49.8051      92 -49.6951      93 -49.8485      94 -50.4563      95 -50.4879
      96 -50.1099      97 -53.2924      98 -53.5484      99 -53.4049     100 -53.6745
     101 -53.3450     102 -53.2039     103 -53.1839     104 -53.4303     105 -53.5962
     106-160.1428     107-160.1915     108-156.3579     109-156.0588     110-160.1080
     111-160.1099     112-156.4380
```

Cr108, 6.9 Å away, lies 4.1 V from the far atoms' median, and its moment has gone from 2.71 to 3.49 μB, so it holds a carrier. So the alignment leaves out Cr108, F44 and F49. Cr112, 7.6 Å away, lies 4.1 V from the far atoms' median, and its moment has gone from 2.71 to 3.49 μB, so it holds a carrier. So the alignment leaves out F8, F27, F43, F47, F66 and Cr112. Cr109, 6.4 Å away, lies 3.8 V from the far atoms' median, and its moment has gone from 2.71 to 3.50 μB, so it holds a carrier. So the alignment leaves out F10, F31 and Cr109.

The point-charge model gives +2.453 eV for the images. Beyond 6.26 Å the 33 remaining far atoms' potentials differ from the model's by −0.276 V, with a scatter of 0.199 V. So E_corr = 2.453 − (−3)(−0.276) = +1.625 eV.

E_defect − E_perfect = −951.9694 − (−961.1503) = 9.181 eV.

With the second sampling of k the same atoms gave this.

```
   1 F= -.95193966E+03 E0= -.95193966E+03  d E =-.308806E-67  mag=    24.0000
```

There the difference is −951.9397 − (−961.1209) = 9.181 eV. The error bar is √(0.000² + 0.596² + 0.004²), which is rounded to 0.60 eV.

Against the pure elements, with E_F = 0, E_f = 9.181 + (1.625) − (−11.084) + (−11.787) + (−3)(1.318) = 6.15 ± 0.60 eV. It becomes 6.15 − (−10.33) + (−7.71) = 8.77 eV when F-rich and 6.15 − (−6.64) + (−4.02) = 8.77 eV when F-poor.

##### Its transition levels

Its lowest states cross where E_F = (−0.13 − (−2.65))/1 = 2.52 eV, from 0 to −1.

#### The Cr vacancy, on site Cr4

##### Charge −3

VASP printed this energy after each step of the relaxation, in eV, and then these last iterations.

```
   1 F= -.92894453E+03 E0= -.92894450E+03  d E =-.537634E-04  mag=    20.9997
   1 F= -.93396529E+03 E0= -.93396529E+03  d E =-.933965E+03  mag=    20.9998
   2 F= -.93401827E+03 E0= -.93401827E+03  d E =-.934018E+03  mag=    21.0001
   3 F= -.93470880E+03 E0= -.93470880E+03  d E =-.934709E+03  mag=    20.9999
   4 F= -.93497181E+03 E0= -.93497181E+03  d E =-.934972E+03  mag=    21.0000
   5 F= -.93518746E+03 E0= -.93518746E+03  d E =-.935187E+03  mag=    21.0000
   6 F= -.93538366E+03 E0= -.93538366E+03  d E =-.935384E+03  mag=    20.9998
   7 F= -.93545136E+03 E0= -.93545136E+03  d E =-.935451E+03  mag=    21.0000
   8 F= -.93554030E+03 E0= -.93554030E+03  d E =-.935540E+03  mag=    21.0000
   9 F= -.93560909E+03 E0= -.93560909E+03  d E =-.935609E+03  mag=    21.0000
  10 F= -.93563360E+03 E0= -.93563360E+03  d E =-.935634E+03  mag=    21.0000
  11 F= -.93565374E+03 E0= -.93565374E+03  d E =-.935654E+03  mag=    21.0001
  12 F= -.93565191E+03 E0= -.93565191E+03  d E =-.935652E+03  mag=    21.0000
  13 F= -.93567611E+03 E0= -.93567611E+03  d E =-.935676E+03  mag=    21.0002
  14 F= -.93567682E+03 E0= -.93567682E+03  d E =-.935677E+03  mag=    21.0000
  15 F= -.93568539E+03 E0= -.93568539E+03  d E =-.935685E+03  mag=    20.9999
  16 F= -.93568776E+03 E0= -.93568776E+03  d E =-.935688E+03  mag=    21.0000
  17 F= -.93569235E+03 E0= -.93569235E+03  d E =-.935692E+03  mag=    21.0000
  18 F= -.93569221E+03 E0= -.93569221E+03  d E =-.935692E+03  mag=    21.0000
   1 F= -.93569459E+03 E0= -.93569459E+03  d E =-.152582E-99  mag=    21.0000
   1 F= -.93562765E+03 E0= -.93562765E+03  d E =-.160898E-62  mag=    21.0000
   1 F= -.93569642E+03 E0= -.93569642E+03  d E =-.489630E-92  mag=    21.0000

       N       E                     dE             d eps       ncg     rms          rms(c)
...
DAV:  11    -0.935696905925E+03    0.13832E-01   -0.41407E-02  2872   0.906E-01    0.357E-01
DAV:  12    -0.935696953975E+03   -0.48050E-04   -0.37151E-02  2984   0.511E-01    0.341E-01
DAV:  13    -0.935696864510E+03    0.89465E-04   -0.10465E-02  2864   0.267E-01    0.281E-01
DAV:  14    -0.935696286162E+03    0.57835E-03   -0.23714E-03  2448   0.201E-01    0.184E-01
DAV:  15    -0.935696400478E+03   -0.11432E-03   -0.62865E-03  2400   0.252E-01    0.129E-01
DAV:  16    -0.935696416608E+03   -0.16131E-04   -0.14406E-03  1816   0.116E-01
   1 F= -.93569642E+03 E0= -.93569642E+03  d E =-.489630E-92  mag=    21.0000

  free  energy   TOTEN  =      -935.69641661 eV
  energy  without entropy=     -935.69641661  energy(sigma->0) =     -935.69641661
```

It has 3 holes more than the nominal charges would give. It started from the perfect crystal's positions, with the bonds round one or two ions bent to hold the extra charge, slightly shaken. In 22 steps F fell by 6.75 eV, E0 ended at −935.6964 eV, and the largest force ended at 0.095 eV/Å. The cell's moment is 21.00 μB, against 24.00 without the defect. The relaxation and the second sampling of k took 146 min of wall time on 16 CPU cores.

Its atoms are F 1 to 72, S 73 to 84, Ca 85 to 96, Sc 97 to 104 and Cr 105 to 111. These are the relaxed atoms nearest to the defect, and any others that moved far, with the moments that VASP found in their spheres.

| Atom | From the defect (Å) | Offset x, y, z (Å) | Moved (Å) | Moment (μB) |
|---|---|---|---|---|
| F30 | 2.07 | −1.34 −1.20 1.03 | 0.15 | 0.05 |
| F63 | 2.10 | 1.37 −1.48 0.59 | 0.30 | 0.04 |
| F7 | 2.23 | −1.58 1.46 −0.59 | 0.44 | 0.00 |
| F44 | 2.45 | 1.52 1.60 −1.08 | 0.64 | 0.00 |
| F11 | 2.55 | −0.02 1.74 1.87 | 0.67 | 0.00 |
| F49 | 2.73 | 0.20 0.07 −2.72 | 1.64 | 0.00 |
| Ca96 | 3.14 | 1.68 2.50 0.89 | 0.14 | 0.00 |
| F5 | 3.32 | −3.09 −0.65 −1.01 | 0.07 | 0.01 |
| F41 | 3.40 | 3.21 −0.43 −1.04 | 0.20 | 0.01 |
| F72 | 3.41 | 3.02 0.62 1.46 | 0.14 | 0.01 |
| Cr109 | 3.42 | 3.13 −1.16 0.73 | 0.14 | 2.70 |
| Cr106 | 3.44 | −3.12 −1.17 0.85 | 0.08 | 2.69 |
| Sc103 | 3.47 | 2.21 0.59 −2.61 | 0.34 | 0.00 |
| F36 | 3.67 | −3.29 0.65 1.49 | 0.06 | 0.01 |
| F52 | 4.63 | 1.53 1.99 −3.89 | 0.81 | 0.00 |
| F55 | 4.87 | 2.76 3.90 −0.91 | 0.38 | 0.00 |
| F54 | 6.31 | −2.35 −5.80 −0.84 | 0.35 | 0.00 |

VASP's levels round the last filled one were these, in eV.

```
 spin component 1
 k-point     1 :       0.1880    0.2700    0.2080
  band No.  band energies     occupation
    448       0.2882      1.00000
    449       0.4457      1.00000
    450       0.5052      1.00000
    451       0.5373      1.00000
    452       0.7550      1.00000
    453       0.8728      1.00000
    454       3.9740      0.00000
    455       4.1145      0.00000
    456       4.1159      0.00000
    457       4.2187      0.00000
    458       4.2885      0.00000
    459       4.3917      0.00000
 spin component 2
 k-point     1 :       0.1880    0.2700    0.2080
  band No.  band energies     occupation
    427       0.1076      1.00000
    428       0.4191      1.00000
    429       0.4919      1.00000
    430       0.5247      1.00000
    431       0.7506      1.00000
    432       0.8649      1.00000
    433       3.9821      0.00000
    434       4.2874      0.00000
    435       4.4227      0.00000
    436       4.4640      0.00000
    437       4.7343      0.00000
    438       4.9289      0.00000
```

The mean potential at the atoms differs from the perfect cell's so that +0.089 eV is added to each, and the perfect cell's highest filled level, 1.258 eV, is taken away. The shares are from VASP's projections on the atoms.

| Spin | Band | Level (eV) | Filling | Atoms spanned | Largest shares |
|---|---|---|---|---|---|
| up | 453 | −0.30 | 1.00 | 10.8 | S82 14%, S76 13%, S81 13% |
| up | 454 | 2.81 | 0.00 | 14.2 | S73 13%, S77 10%, S79 9% |
| down | 432 | −0.30 | 1.00 | 10.5 | S82 14%, S76 13%, S81 13% |
| down | 433 | 2.81 | 0.00 | 12.2 | S73 14%, S77 11%, S79 10% |

VASP's potentials at the atoms were these, in eV.

```
       1 -81.7886       2 -82.2391       3 -81.5697       4 -82.4280       5 -82.1647
       6 -82.2941       7 -80.7126       8 -82.9987       9 -82.0046      10 -81.7852
      11 -80.2399      12 -81.7343      13 -81.7004      14 -82.2223      15 -81.6752
      16 -81.7603      17 -82.3735      18 -82.1649      19 -82.1092      20 -81.9546
      21 -82.1622      22 -81.9726      23 -81.9026      24 -82.2299      25 -82.3488
      26 -81.7835      27 -82.3196      28 -82.0111      29 -82.2573      30 -80.2599
      31 -81.9736      32 -82.3493      33 -82.0476      34 -81.9805      35 -81.9422
      36 -82.0410      37 -81.6165      38 -82.0043      39 -81.6372      40 -82.5100
      41 -81.6654      42 -82.3888      43 -82.4113      44 -81.1841      45 -82.1348
      46 -81.5380      47 -82.3216      48 -81.9521      49 -80.8637      50 -82.4144
      51 -82.1266      52 -81.0654      53 -82.0491      54 -82.5265      55 -82.0400
      56 -82.1995      57 -82.3180      58 -82.0624      59 -81.8689      60 -82.2504
      61 -82.2549      62 -82.0072      63 -80.3260      64 -81.5322      65 -82.2016
      66 -82.4868      67 -81.9226      68 -82.2708      69 -81.9413      70 -82.1209
      71 -82.0366      72 -82.0354      73 -93.7460      74 -93.5825      75 -93.5483
      76 -93.5612      77 -93.6759      78 -93.6160      79 -93.6652      80 -93.6156
      81 -93.5786      82 -93.5490      83 -93.6650      84 -93.6056      85 -49.7939
      86 -50.2880      87 -50.1091      88 -49.9440      89 -50.7948      90 -50.2366
      91 -50.1737      92 -50.5177      93 -49.9230      94 -50.6589      95 -50.4890
      96 -49.5554      97 -53.8886      98 -53.5921      99 -53.7141     100 -53.1509
     101 -54.0109     102 -53.9110     103 -53.0502     104 -53.6952     105-160.5428
     106-160.0673     107-160.2625     108-160.5427     109-159.9980     110-160.3368
     111-160.6098
```

The point-charge model gives +2.453 eV for the images. Beyond 6.26 Å the 40 far atoms' potentials differ from the model's by +0.066 V, with a scatter of 0.092 V. So E_corr = 2.453 − (−3)(0.066) = +2.651 eV.

E_defect − E_perfect = −935.6964 − (−961.1503) = 25.454 eV.

With the second sampling of k the same atoms gave this.

```
   1 F= -.93566738E+03 E0= -.93566738E+03  d E =-.490993E-41  mag=    20.9999
```

There the difference is −935.6674 − (−961.1209) = 25.454 eV. The error bar is √(0.000² + 0.276² + 0.004²), which is rounded to 0.28 eV.

Against the pure elements, with E_F = 0, E_f = 25.454 + (2.651) + (−11.787) + (−3)(1.318) = 12.36 ± 0.28 eV. It becomes 12.36 + (−7.71) = 4.65 eV when F-rich and 12.36 + (−4.02) = 8.34 eV when F-poor.

##### Charge −4

VASP printed this energy after each step of the relaxation, in eV, and then these last iterations.

```
   1 F= -.92562463E+03 E0= -.92562369E+03  d E =-.187170E-02  mag=    22.0000
   1 F= -.93026041E+03 E0= -.93025984E+03  d E =-.930260E+03  mag=    22.0000
   2 F= -.93082037E+03 E0= -.93082037E+03  d E =-.930820E+03  mag=    22.0000
   3 F= -.93136872E+03 E0= -.93136872E+03  d E =-.931369E+03  mag=    22.0000
   4 F= -.93181392E+03 E0= -.93181392E+03  d E =-.931814E+03  mag=    22.0000
   5 F= -.93182757E+03 E0= -.93182757E+03  d E =-.931828E+03  mag=    22.0000
   6 F= -.93197706E+03 E0= -.93197706E+03  d E =-.931977E+03  mag=    22.0000
   7 F= -.93205757E+03 E0= -.93205757E+03  d E =-.932058E+03  mag=    22.0000
   8 F= -.93216139E+03 E0= -.93216139E+03  d E =-.932161E+03  mag=    22.0000
   9 F= -.93221287E+03 E0= -.93221287E+03  d E =-.932213E+03  mag=    22.0000
  10 F= -.93225480E+03 E0= -.93225480E+03  d E =-.932255E+03  mag=    22.0000
  11 F= -.93229476E+03 E0= -.93229476E+03  d E =-.932295E+03  mag=    22.0000
  12 F= -.93232973E+03 E0= -.93232973E+03  d E =-.932330E+03  mag=    22.0000
  13 F= -.93234407E+03 E0= -.93234407E+03  d E =-.932344E+03  mag=    22.0000
  14 F= -.93234968E+03 E0= -.93234968E+03  d E =-.932350E+03  mag=    22.0000
  15 F= -.93234782E+03 E0= -.93234782E+03  d E =-.932348E+03  mag=    22.0000
  16 F= -.93237725E+03 E0= -.93237725E+03  d E =-.932377E+03  mag=    22.0000
  17 F= -.93235120E+03 E0= -.93235120E+03  d E =-.932351E+03  mag=    22.0000
  18 F= -.93239069E+03 E0= -.93239069E+03  d E =-.932391E+03  mag=    22.0000
  19 F= -.93239815E+03 E0= -.93239815E+03  d E =-.932398E+03  mag=    22.0000
  20 F= -.93240490E+03 E0= -.93240490E+03  d E =-.932405E+03  mag=    22.0000
  21 F= -.93196566E+03 E0= -.93196566E+03  d E =-.931966E+03  mag=    22.0000
  22 F= -.93239786E+03 E0= -.93239786E+03  d E =-.932398E+03  mag=    22.0000
  23 F= -.93224451E+03 E0= -.93224451E+03  d E =-.932245E+03  mag=    22.0000
  24 F= -.93239359E+03 E0= -.93239359E+03  d E =-.932394E+03  mag=    22.0000
  25 F= -.93232008E+03 E0= -.93232008E+03  d E =-.932320E+03  mag=    22.0000
  26 F= -.93239892E+03 E0= -.93239892E+03  d E =-.932399E+03  mag=    22.0000
  27 F= -.93238729E+03 E0= -.93238729E+03  d E =-.932387E+03  mag=    22.0000
   1 F= -.93239112E+03 E0= -.93239112E+03  d E =-.152213E-16  mag=    22.0000

       N       E                     dE             d eps       ncg     rms          rms(c)
DAV:   1    -0.932391088683E+03   -0.93239E+03   -0.17858E-03  1164   0.123E-01    0.980E-02
DAV:   2    -0.932391103766E+03   -0.15083E-04   -0.31882E-04  1064   0.728E-02    0.744E-02
DAV:   3    -0.932391122622E+03   -0.18856E-04   -0.15645E-04  1056   0.526E-02
   1 F= -.93239112E+03 E0= -.93239112E+03  d E =-.152213E-16  mag=    22.0000

  free  energy   TOTEN  =      -932.39112262 eV
  energy  without entropy=     -932.39112262  energy(sigma->0) =     -932.39112262
```

It has 2 holes more than the nominal charges would give. It started from the perfect crystal's positions, with the bonds round one or two ions bent to hold the extra charge, slightly shaken. In 29 steps F fell by 6.77 eV, E0 ended at −932.3911 eV, and the largest force ended at 0.553 eV/Å. The cell's moment is 22.00 μB, against 24.00 without the defect. The relaxation and the second sampling of k took 195 min of wall time on 16 CPU cores.

Its atoms are F 1 to 72, S 73 to 84, Ca 85 to 96, Sc 97 to 104 and Cr 105 to 111. These are the relaxed atoms nearest to the defect, and any others that moved far, with the moments that VASP found in their spheres.

| Atom | From the defect (Å) | Offset x, y, z (Å) | Moved (Å) | Moment (μB) |
|---|---|---|---|---|
| F63 | 1.94 | 1.42 −1.28 0.35 | 0.46 | 0.04 |
| F30 | 2.08 | −1.32 −1.20 1.06 | 0.12 | 0.05 |
| F7 | 2.32 | −1.70 1.39 −0.76 | 0.54 | 0.00 |
| F44 | 2.49 | 1.51 1.66 −1.08 | 0.73 | 0.00 |
| F11 | 2.49 | −0.04 1.70 1.82 | 0.63 | 0.00 |
| F49 | 2.80 | 0.14 0.23 −2.78 | 1.84 | 0.00 |
| Ca96 | 3.16 | 1.65 2.54 0.88 | 0.17 | 0.00 |
| F5 | 3.31 | −3.05 −0.76 −1.03 | 0.18 | 0.01 |
| F72 | 3.41 | 3.06 0.73 1.30 | 0.26 | 0.01 |
| Cr109 | 3.42 | 3.20 −1.06 0.62 | 0.30 | 2.70 |
| Sc103 | 3.43 | 2.14 0.62 −2.60 | 0.42 | 0.00 |
| Cr106 | 3.43 | −3.10 −1.19 0.85 | 0.10 | 2.69 |
| F41 | 3.54 | 3.33 −0.36 −1.16 | 0.33 | 0.01 |
| F36 | 3.66 | −3.28 0.62 1.49 | 0.03 | 0.01 |
| F57 | 4.17 | −0.74 −3.86 −1.40 | 0.35 | 0.00 |
| F68 | 4.29 | 3.13 −1.54 2.49 | 0.35 | 0.01 |
| F23 | 4.54 | −2.70 2.34 −2.80 | 0.44 | 0.00 |
| F52 | 4.67 | 1.55 2.03 −3.90 | 0.90 | 0.00 |
| S81 | 4.69 | −0.41 −4.40 1.55 | 0.39 | 0.01 |
| F55 | 4.96 | 2.78 4.00 −0.95 | 0.50 | 0.00 |
| S73 | 5.67 | 1.27 −5.42 1.07 | 0.31 | 0.17 |
| S77 | 5.84 | 2.78 −4.11 3.09 | 0.90 | 0.26 |
| Ca89 | 6.17 | 0.20 −5.98 −1.50 | 0.32 | 0.01 |
| F54 | 6.28 | −2.27 −5.78 −0.88 | 0.45 | 0.00 |

VASP's levels round the last filled one were these, in eV.

```
 spin component 1
 k-point     1 :       0.1880    0.2700    0.2080
  band No.  band energies     occupation
    449       0.6229      1.00000
    450       0.7159      1.00000
    451       0.8150      1.00000
    452       0.9633      1.00000
    453       1.3878      1.00000
    454       2.2598      1.00000
    455       3.9499      0.00000
    456       4.1777      0.00000
    457       4.1882      0.00000
    458       4.2529      0.00000
    459       4.3242      0.00000
    460       4.3432      0.00000
 spin component 2
 k-point     1 :       0.1880    0.2700    0.2080
  band No.  band energies     occupation
    427       0.5296      1.00000
    428       0.6271      1.00000
    429       0.7746      1.00000
    430       0.9071      1.00000
    431       1.0579      1.00000
    432       1.7091      1.00000
    433       3.0593      0.00000
    434       4.2621      0.00000
    435       4.5260      0.00000
    436       4.6009      0.00000
    437       4.8522      0.00000
    438       4.8750      0.00000
```

The mean potential at the atoms differs from the perfect cell's so that +0.097 eV is added to each, and the perfect cell's highest filled level, 1.258 eV, is taken away. The shares are from VASP's projections on the atoms.

| Spin | Band | Level (eV) | Filling | Atoms spanned | Largest shares |
|---|---|---|---|---|---|
| up | 453 | 0.23 | 1.00 | 6 | S81 28%, S73 21%, S76 17% |
| up | 454 | 1.10 | 1.00 | 5 | S77 28%, S73 28%, S76 17% |
| up | 455 | 2.79 | 0.00 | 1.6 | Cr108 78%, F9 4%, F42 4% |
| down | 432 | 0.55 | 1.00 | 5 | S81 29%, S73 28%, S76 16% |
| down | 433 | 1.90 | 0.00 | 4.7 | S77 35%, S73 23%, S76 18% |

VASP's potentials at the atoms were these, in eV.

```
       1 -81.7151       2 -82.3517       3 -81.7018       4 -82.4728       5 -82.2636
       6 -82.3110       7 -80.9986       8 -82.9539       9 -82.1766      10 -81.8571
      11 -80.3382      12 -81.8224      13 -81.7471      14 -82.2435      15 -81.7828
      16 -81.7181      17 -82.4625      18 -82.2519      19 -82.1141      20 -82.0519
      21 -82.1750      22 -82.1490      23 -81.8463      24 -82.3613      25 -82.3659
      26 -81.8672      27 -82.4118      28 -81.9978      29 -82.2376      30 -80.3617
      31 -82.1515      32 -82.5274      33 -81.8675      34 -82.0460      35 -81.9760
      36 -81.9778      37 -81.6545      38 -82.0090      39 -81.6672      40 -82.6006
      41 -81.7627      42 -82.4406      43 -82.4831      44 -81.3167      45 -82.2591
      46 -81.6403      47 -82.3271      48 -81.9443      49 -80.8440      50 -82.4886
      51 -82.1708      52 -81.0836      53 -82.1388      54 -82.7180      55 -82.0699
      56 -82.3215      57 -82.2837      58 -82.2020      59 -81.8627      60 -82.0581
      61 -82.4577      62 -81.9244      63 -80.3018      64 -81.5944      65 -82.3845
      66 -82.6454      67 -81.9726      68 -82.3625      69 -82.1845      70 -82.1998
      71 -81.9438      72 -82.1642      73 -91.8280      74 -93.3483      75 -93.4974
      76 -93.2599      77 -92.3758      78 -93.5814      79 -93.6397      80 -93.4211
      81 -93.1080      82 -93.5060      83 -93.6220      84 -93.1257      85 -49.7786
      86 -50.4091      87 -50.1553      88 -50.0976      89 -50.5875      90 -50.2231
      91 -50.3380      92 -50.4794      93 -49.9879      94 -50.8281      95 -50.5624
      96 -49.5927      97 -53.9811      98 -53.6367      99 -53.8306     100 -53.3320
     101 -54.0816     102 -54.0178     103 -53.0312     104 -53.6891     105-160.5158
     106-160.1477     107-160.3702     108-160.6897     109-159.9858     110-160.3998
     111-160.6749
```

The point-charge model gives +4.361 eV for the images. Beyond 6.26 Å the 38 far atoms' potentials differ from the model's by −0.001 V, with a scatter of 0.150 V. So E_corr = 4.361 − (−4)(−0.001) = +4.356 eV.

E_defect − E_perfect = −932.3911 − (−961.1503) = 28.759 eV.

With the second sampling of k the same atoms gave this.

```
   1 F= -.93235704E+03 E0= -.93235704E+03  d E =-.132965E-76  mag=    22.0000
```

There the difference is −932.3570 − (−961.1209) = 28.764 eV. The error bar is √(0.005² + 0.602² + 0.020²), which is rounded to 0.60 eV.

Against the pure elements, with E_F = 0, E_f = 28.759 + (4.356) + (−11.787) + (−4)(1.318) = 16.06 ± 0.60 eV. It becomes 16.06 + (−7.71) = 8.34 eV when F-rich and 16.06 + (−4.02) = 12.04 eV when F-poor.

##### Its transition levels

Of these states, that at −3 is lowest for every Fermi level in the gap. This leaves out charges −6 and −5, for which no run reached a usable energy, and which could add a level.

#### The Cr interstitial, from void 7

##### Charge +6

VASP printed this energy after each step of the relaxation, in eV, and then these last iterations.

```
   1 F= -.97308353E+03 E0= -.97307968E+03  d E =-.768581E-02  mag=    20.0000
   1 F= -.97840693E+03 E0= -.97840133E+03  d E =-.978407E+03  mag=    20.0000
   2 F= -.97965199E+03 E0= -.97964566E+03  d E =-.979652E+03  mag=    20.1263
   3 F= -.98019950E+03 E0= -.98019126E+03  d E =-.980200E+03  mag=    21.8467
   4 F= -.98048977E+03 E0= -.98048286E+03  d E =-.980490E+03  mag=    22.0000
   5 F= -.98084342E+03 E0= -.98083820E+03  d E =-.980843E+03  mag=    22.0001
   6 F= -.98104101E+03 E0= -.98103491E+03  d E =-.981041E+03  mag=    22.1441
   7 F= -.98136090E+03 E0= -.98135620E+03  d E =-.981361E+03  mag=    22.0000
   8 F= -.98152940E+03 E0= -.98152311E+03  d E =-.981529E+03  mag=    22.0000
   1 F= -.98285190E+03 E0= -.98284680E+03  d E =-.101981E-01  mag=    26.0000
   1 F= -.98305460E+03 E0= -.98304999E+03  d E =-.983055E+03  mag=    26.0000
   2 F= -.98311878E+03 E0= -.98311410E+03  d E =-.983119E+03  mag=    26.0000
   3 F= -.98319463E+03 E0= -.98318968E+03  d E =-.983195E+03  mag=    26.0000
   4 F= -.98331331E+03 E0= -.98330853E+03  d E =-.983313E+03  mag=    26.0000
   5 F= -.98042607E+03 E0= -.98042201E+03  d E =-.980426E+03  mag=    26.0000
   6 F= -.98321370E+03 E0= -.98321005E+03  d E =-.983214E+03  mag=    26.0009
   7 F= -.98335915E+03 E0= -.98335487E+03  d E =-.983359E+03  mag=    26.0000
   8 F= -.98337478E+03 E0= -.98337097E+03  d E =-.983375E+03  mag=    26.0005
   9 F= -.98342854E+03 E0= -.98342459E+03  d E =-.983429E+03  mag=    26.0000
  10 F= -.98243017E+03 E0= -.98242554E+03  d E =-.982430E+03  mag=    26.0000
  11 F= -.98326205E+03 E0= -.98325784E+03  d E =-.983262E+03  mag=    26.0000
  12 F= -.98262438E+03 E0= -.98262038E+03  d E =-.982624E+03  mag=    26.0000
  13 F= -.98325483E+03 E0= -.98325112E+03  d E =-.983255E+03  mag=    26.0000
  14 F= -.98314507E+03 E0= -.98314136E+03  d E =-.983145E+03  mag=    26.0000
  15 F= -.98161414E+03 E0= -.98161209E+03  d E =-.981614E+03  mag=    26.0000
  16 F= -.98301445E+03 E0= -.98301208E+03  d E =-.983014E+03  mag=    26.0000
   1 F= -.98306343E+03 E0= -.98306100E+03  d E =-.486303E-02  mag=    26.0000
   1 F= -.98342993E+03 E0= -.98342654E+03  d E =-.677803E-02  mag=    26.0000

       N       E                     dE             d eps       ncg     rms          rms(c)
DAV:   1    -0.983431536498E+03   -0.98343E+03   -0.18263E-01  2624   0.681E-01    0.559E+00
DAV:   2    -0.983427052822E+03    0.44837E-02   -0.77031E-02  1880   0.299E-01    0.247E+00
DAV:   3    -0.983430255494E+03   -0.32027E-02   -0.27856E-02  1432   0.203E-01    0.261E+00
DAV:   4    -0.983429928786E+03    0.32671E-03   -0.19045E-02  1248   0.146E-01
   1 F= -.98342993E+03 E0= -.98342654E+03  d E =-.677803E-02  mag=    26.0000

  free  energy   TOTEN  =      -983.42992879 eV
  energy  without entropy=     -983.42315076  energy(sigma->0) =     -983.42653977
```

At this charge every ion could keep its nominal one. It started from PET-MAD's structure, slightly shaken. In 28 steps F fell by 10.35 eV, E0 ended at −983.4265 eV, and the largest force ended at 0.427 eV/Å. The cell's moment is 26.00 μB, against 24.00 without the defect. The last 19 of those steps, a run of their own, and the second sampling of k took 388 min of wall time on 16 CPU cores.

Its atoms are F 1 to 72, S 73 to 84, Ca 85 to 96, Sc 97 to 104 and Cr 105 to 113. These are the relaxed atoms nearest to the defect, and any others that moved far, with the moments that VASP found in their spheres.

| Atom | From the defect (Å) | Offset x, y, z (Å) | Moved (Å) | Moment (μB) |
|---|---|---|---|---|
| Cr113 (the defect's) | 0.00 | 0.00 0.00 0.00 |  | 3.07 |
| F39 | 1.94 | −0.58 −1.85 0.17 | 0.39 | 0.01 |
| F61 | 1.95 | 0.65 1.76 −0.51 | 1.05 | 0.01 |
| F10 | 2.02 | −1.74 0.28 0.99 | 0.47 | 0.01 |
| S82 | 2.51 | 1.57 −0.97 −1.70 | 1.03 | −0.06 |
| F9 | 2.56 | −0.02 1.77 1.85 | 0.86 | 0.02 |
| S78 | 2.65 | −2.04 0.59 −1.60 | 0.28 | −0.07 |
| F16 | 2.98 | 0.90 −1.51 2.40 | 0.44 | 0.00 |
| Cr109 | 3.12 | −1.80 2.24 1.22 | 0.60 | 2.70 |
| S83 | 3.51 | 1.35 0.43 −3.21 | 0.45 | 0.01 |
| S74 | 3.53 | −3.17 −1.13 −1.05 | 0.25 | −0.11 |
| Ca91 | 3.65 | −1.28 −2.04 2.74 | 1.10 | 0.00 |
| F71 | 3.81 | −1.04 0.11 3.67 | 0.19 | 0.00 |
| S80 | 3.83 | 3.58 −0.75 −1.15 | 0.72 | 0.04 |
| F53 | 3.91 | −0.08 −3.25 −2.17 | 0.30 | 0.01 |
| S75 | 4.07 | −1.77 0.83 −3.57 | 0.55 | −0.01 |
| F29 | 4.20 | −3.43 2.41 0.22 | 0.52 | 0.01 |
| F31 | 4.31 | −1.30 3.99 1.00 | 0.47 | 0.03 |
| Ca89 | 4.37 | 0.66 1.59 4.02 | 0.37 | 0.00 |
| F42 | 4.55 | −2.60 2.37 2.87 | 0.47 | 0.02 |
| S84 | 4.80 | 4.30 1.00 −1.88 | 0.67 | 0.02 |
| S76 | 5.37 | −5.09 −0.77 −1.51 | 0.70 | −0.20 |
| F57 | 5.59 | −0.53 3.49 4.34 | 0.38 | 0.00 |
| F13 | 5.89 | −0.74 −4.00 4.26 | 0.42 | 0.01 |

VASP's levels round the last filled one were these, in eV.

```
 spin component 1
 k-point     1 :       0.1880    0.2700    0.2080
  band No.  band energies     occupation
    460      -0.0411      1.00000
    461       0.0249      1.00000
    462       0.1330      1.00000
    463       0.1961      1.00000
    464       0.2230      1.00000
    465       0.4239      0.84367
    466       0.4525      0.15633
    467       1.0821      0.00000
    468       1.1859      0.00000
    469       2.8688      0.00000
    470       2.9360      0.00000
    471       3.3397      0.00000
 spin component 2
 k-point     1 :       0.1880    0.2700    0.2080
  band No.  band energies     occupation
    434      -0.7922      1.00000
    435      -0.6003      1.00000
    436      -0.5497      1.00000
    437      -0.1343      1.00000
    438       0.0089      1.00000
    439       0.3734      1.00000
    440       0.8205      0.00000
    441       2.7767      0.00000
    442       3.1593      0.00000
    443       3.4760      0.00000
    444       3.6837      0.00000
    445       3.9148      0.00000
```

The mean potential at the atoms differs from the perfect cell's so that −0.138 eV is added to each, and the perfect cell's highest filled level, 1.258 eV, is taken away. The shares are from VASP's projections on the atoms.

| Spin | Band | Level (eV) | Filling | Atoms spanned | Largest shares |
|---|---|---|---|---|---|
| up | 465 | −0.97 | 0.84 | 2.6 | Cr107 59%, Cr105 13%, F3 6% |
| up | 466 | −0.94 | 0.16 | 2.6 | Cr105 61%, Cr107 11%, F46 6% |
| up | 469 | 1.47 | 0.00 | 7 | S78 23%, S74 21%, Cr109 12% |
| up | 470 | 1.54 | 0.00 | 2 | Cr113 71%, S82 7%, F61 3% |
| up | 471 | 1.94 | 0.00 | 7.4 | S83 20%, S82 17%, S84 16% |
| down | 439 | −1.02 | 1.00 | 10.3 | S76 15%, S83 15%, S82 13% |
| down | 440 | −0.58 | 0.00 | 10.9 | S73 13%, S77 12%, S81 12% |
| down | 441 | 1.38 | 0.00 | 5.3 | S78 29%, S74 26%, S77 13% |
| down | 442 | 1.76 | 0.00 | 6.5 | S80 21%, S82 20%, S83 16% |
| down | 443 | 2.08 | 0.00 | 11.7 | S80 13%, S82 13%, S83 13% |
| down | 444 | 2.29 | 0.00 | 12.2 | Cr113 15%, S74 10%, S80 9% |
| down | 445 | 2.52 | 0.00 | 2.5 | Cr113 62%, S76 10%, S74 10% |

Some of these orbitals are only partly filled, so a further distortion or another spin state could lower the energy.

VASP's potentials at the atoms were these, in eV.

```
       1 -81.0808       2 -81.3029       3 -81.2999       4 -81.9716       5 -81.6142
       6 -82.1463       7 -81.5366       8 -82.2590       9 -81.7359      10 -82.7185
      11 -81.4304      12 -81.0987      13 -81.4345      14 -81.3478      15 -81.1236
      16 -81.2538      17 -81.7188      18 -81.4680      19 -81.4040      20 -81.4422
      21 -81.2632      22 -81.2948      23 -81.5908      24 -81.6009      25 -82.0773
      26 -81.3043      27 -81.9118      28 -81.2613      29 -81.9541      30 -81.9863
      31 -81.5465      32 -81.7220      33 -81.2395      34 -81.4863      35 -81.1908
      36 -81.5611      37 -81.0018      38 -81.2160      39 -82.7350      40 -82.1029
      41 -81.5688      42 -82.3257      43 -81.8691      44 -82.1392      45 -81.6365
      46 -82.0254      47 -81.5484      48 -81.0338      49 -80.8107      50 -81.4922
      51 -81.3962      52 -80.9453      53 -81.5670      54 -81.5384      55 -81.3802
      56 -81.4371      57 -81.5138      58 -81.2540      59 -81.2400      60 -81.7061
      61 -82.3391      62 -81.2784      63 -81.7563      64 -81.1571      65 -81.8643
      66 -81.9909      67 -82.0128      68 -81.6612      69 -81.1436      70 -81.5072
      71 -81.2601      72 -81.6287      73 -94.7478      74 -94.8762      75 -94.4788
      76 -95.2503      77 -94.9814      78 -95.0096      79 -94.4716      80 -94.5974
      81 -94.2924      82 -94.9845      83 -94.8000      84 -94.3683      85 -49.3734
      86 -49.4132      87 -49.2620      88 -49.7825      89 -49.8673      90 -49.4741
      91 -49.9292      92 -49.2684      93 -49.2032      94 -49.7819      95 -49.7031
      96 -49.3765      97 -53.4744      98 -52.9730      99 -52.9986     100 -52.9508
     101 -53.2817     102 -53.0059     103 -52.6434     104 -53.0610     105-161.7107
     106-160.0837     107-160.6187     108-159.8453     109-160.5745     110-160.0615
     111-160.0402     112-160.1132     113-160.8641
```

S77, 6.0 Å away, lies 2.0 V from the far atoms' median. So the alignment leaves out S73. Cr105, 5.9 Å away, lies 1.8 V from the far atoms' median, and its moment has gone from 2.71 to 2.20 μB, so it holds a carrier. So the alignment leaves out F25, F45 and F67.

The point-charge model gives +9.812 eV for the images. Beyond 6.26 Å the 40 remaining far atoms' potentials differ from the model's by +0.055 V, with a scatter of 0.241 V. So E_corr = 9.812 − (+6)(0.055) = +9.485 eV.

E_defect − E_perfect = −983.4265 − (−961.1503) = −22.276 eV.

With the second sampling of k the same atoms gave this.

```
   1 F= -.98338557E+03 E0= -.98338211E+03  d E =-.692868E-02  mag=    26.0000
```

There the difference is −983.3821 − (−961.1209) = −22.261 eV. The error bar is √(0.015² + 1.448² + 0.006²), which is rounded to 1.45 eV.

Against the pure elements, with E_F = 0, E_f = −22.276 + (9.485) − (−11.787) + (+6)(1.318) = 6.90 ± 1.45 eV. It becomes 6.90 − (−7.71) = 14.61 eV when F-rich and 6.90 − (−4.02) = 10.92 eV when F-poor.

##### Charge +5

VASP printed this energy after each step of the relaxation, in eV, and then these last iterations.

```
   1 F= -.97361497E+03 E0= -.97361113E+03  d E =-.769528E-02  mag=    21.0000
   1 F= -.97772651E+03 E0= -.97772206E+03  d E =-.977727E+03  mag=    21.0000
   2 F= -.97895408E+03 E0= -.97895148E+03  d E =-.978954E+03  mag=    21.0000
   3 F= -.97998873E+03 E0= -.97998461E+03  d E =-.979989E+03  mag=    22.5980
   4 F= -.98062655E+03 E0= -.98062587E+03  d E =-.980627E+03  mag=    22.9609
   5 F= -.98110192E+03 E0= -.98110192E+03  d E =-.981102E+03  mag=    23.0000
   6 F= -.98135650E+03 E0= -.98135650E+03  d E =-.981357E+03  mag=    23.0000
   7 F= -.98148378E+03 E0= -.98148378E+03  d E =-.981484E+03  mag=    23.0000
   8 F= -.98160335E+03 E0= -.98160335E+03  d E =-.981603E+03  mag=    23.0000
   9 F= -.98162982E+03 E0= -.98162982E+03  d E =-.981630E+03  mag=    23.0000
  10 F= -.98173095E+03 E0= -.98173095E+03  d E =-.981731E+03  mag=    23.0000
  11 F= -.98176887E+03 E0= -.98176887E+03  d E =-.981769E+03  mag=    23.0000
  12 F= -.98179398E+03 E0= -.98179398E+03  d E =-.981794E+03  mag=    23.0000
  13 F= -.98187728E+03 E0= -.98187728E+03  d E =-.981877E+03  mag=    23.0000
  14 F= -.98190082E+03 E0= -.98190082E+03  d E =-.981901E+03  mag=    23.0000
  15 F= -.98194463E+03 E0= -.98194463E+03  d E =-.981945E+03  mag=    23.0000
  16 F= -.98192538E+03 E0= -.98192538E+03  d E =-.981925E+03  mag=    23.0000
  17 F= -.98201290E+03 E0= -.98201290E+03  d E =-.982013E+03  mag=    23.0000
  18 F= -.98203753E+03 E0= -.98203753E+03  d E =-.982038E+03  mag=    23.0000
  19 F= -.98209274E+03 E0= -.98209274E+03  d E =-.982093E+03  mag=    23.0000
   1 F= -.98210485E+03 E0= -.98210485E+03  d E =-.181040E-28  mag=    23.0000
   1 F= -.98319485E+03 E0= -.98319485E+03  d E =-.545527E-14  mag=    26.9989
   1 F= -.98330571E+03 E0= -.98330571E+03  d E =-.983306E+03  mag=    27.0000
   2 F= -.98353038E+03 E0= -.98353038E+03  d E =-.983530E+03  mag=    27.0000
   3 F= -.98341405E+03 E0= -.98341405E+03  d E =-.983414E+03  mag=    27.0000
   4 F= -.98372539E+03 E0= -.98372539E+03  d E =-.983725E+03  mag=    27.0000
   5 F= -.98387464E+03 E0= -.98387464E+03  d E =-.983875E+03  mag=    27.0000
   6 F= -.98393975E+03 E0= -.98393975E+03  d E =-.983940E+03  mag=    27.0000
   7 F= -.98399115E+03 E0= -.98399115E+03  d E =-.983991E+03  mag=    27.0000
   8 F= -.98403612E+03 E0= -.98403612E+03  d E =-.984036E+03  mag=    27.0000
   9 F= -.98408141E+03 E0= -.98408141E+03  d E =-.984081E+03  mag=    27.0000
  10 F= -.98411266E+03 E0= -.98411266E+03  d E =-.984113E+03  mag=    27.0000
  11 F= -.98414467E+03 E0= -.98414467E+03  d E =-.984145E+03  mag=    27.0000
  12 F= -.98416515E+03 E0= -.98416515E+03  d E =-.984165E+03  mag=    27.0000
  13 F= -.98417879E+03 E0= -.98417879E+03  d E =-.984179E+03  mag=    27.0000
  14 F= -.98419014E+03 E0= -.98419014E+03  d E =-.984190E+03  mag=    27.0000
  15 F= -.98419851E+03 E0= -.98419851E+03  d E =-.984199E+03  mag=    27.0000
  16 F= -.98420383E+03 E0= -.98420383E+03  d E =-.984204E+03  mag=    27.0000
  17 F= -.98421224E+03 E0= -.98421224E+03  d E =-.984212E+03  mag=    27.0000
  18 F= -.98422835E+03 E0= -.98422835E+03  d E =-.984228E+03  mag=    27.0000
  19 F= -.98425454E+03 E0= -.98425454E+03  d E =-.984255E+03  mag=    27.0000
  20 F= -.98427595E+03 E0= -.98427595E+03  d E =-.984276E+03  mag=    27.0000
  21 F= -.98424964E+03 E0= -.98424964E+03  d E =-.984250E+03  mag=    27.0000
  22 F= -.98433630E+03 E0= -.98433630E+03  d E =-.984336E+03  mag=    27.0000
  23 F= -.98435771E+03 E0= -.98435771E+03  d E =-.984358E+03  mag=    27.0000
  24 F= -.98437728E+03 E0= -.98437728E+03  d E =-.984377E+03  mag=    27.0000
  25 F= -.98438597E+03 E0= -.98438597E+03  d E =-.984386E+03  mag=    27.0000
  26 F= -.98439430E+03 E0= -.98439430E+03  d E =-.984394E+03  mag=    27.0000
  27 F= -.98440394E+03 E0= -.98440394E+03  d E =-.984404E+03  mag=    27.0000
  28 F= -.98441313E+03 E0= -.98441313E+03  d E =-.984413E+03  mag=    27.0000
  29 F= -.98441614E+03 E0= -.98441614E+03  d E =-.984416E+03  mag=    27.0000
  30 F= -.98442627E+03 E0= -.98442627E+03  d E =-.984426E+03  mag=    27.0000
  31 F= -.98444390E+03 E0= -.98444390E+03  d E =-.984444E+03  mag=    27.0000
  32 F= -.98443068E+03 E0= -.98443068E+03  d E =-.984431E+03  mag=    27.0000
  33 F= -.98447104E+03 E0= -.98447104E+03  d E =-.984471E+03  mag=    27.0000
  34 F= -.98447506E+03 E0= -.98447506E+03  d E =-.984475E+03  mag=    27.0000
  35 F= -.98450965E+03 E0= -.98450965E+03  d E =-.984510E+03  mag=    27.0000
  36 F= -.98450464E+03 E0= -.98450464E+03  d E =-.984505E+03  mag=    27.0000
  37 F= -.98453522E+03 E0= -.98453522E+03  d E =-.984535E+03  mag=    27.0000
  38 F= -.98453771E+03 E0= -.98453771E+03  d E =-.984538E+03  mag=    27.0000
  39 F= -.98454911E+03 E0= -.98454911E+03  d E =-.984549E+03  mag=    27.0000
  40 F= -.98455557E+03 E0= -.98455557E+03  d E =-.984556E+03  mag=    27.0000
  41 F= -.98456236E+03 E0= -.98456236E+03  d E =-.984562E+03  mag=    27.0000
  42 F= -.98456557E+03 E0= -.98456557E+03  d E =-.984566E+03  mag=    27.0000
  43 F= -.98456493E+03 E0= -.98456493E+03  d E =-.984565E+03  mag=    27.0000
   1 F= -.98456622E+03 E0= -.98456622E+03  d E =-.175980E-32  mag=    27.0000

       N       E                     dE             d eps       ncg     rms          rms(c)
...
DAV:   4    -0.984565435969E+03    0.52534E-01   -0.20866E-01  2680   0.167E+00    0.681E-01
DAV:   5    -0.984568770600E+03   -0.33346E-02   -0.61039E-02  2864   0.611E-01    0.736E-01
DAV:   6    -0.984567716217E+03    0.10544E-02   -0.75438E-03  2872   0.247E-01    0.492E-01
DAV:   7    -0.984567112237E+03    0.60398E-03   -0.22663E-03  2392   0.154E-01    0.425E-01
DAV:   8    -0.984566246125E+03    0.86611E-03   -0.40670E-03  2680   0.186E-01    0.171E-01
DAV:   9    -0.984566221593E+03    0.24532E-04   -0.60412E-04  1224   0.103E-01
   1 F= -.98456622E+03 E0= -.98456622E+03  d E =-.175980E-32  mag=    27.0000

  free  energy   TOTEN  =      -984.56622159 eV
  energy  without entropy=     -984.56622159  energy(sigma->0) =     -984.56622159
```

It started from PET-MAD's structure, with the bonds round one or two ions bent to hold the extra charge, slightly shaken. In 66 steps F fell by 10.95 eV, E0 ended at −984.5662 eV, and the largest force ended at 0.069 eV/Å. The cell's moment is 27.00 μB, against 24.00 without the defect. The last 45 of those steps, a run of their own, and the second sampling of k took 205 min of wall time on 16 CPU cores.

Its atoms are F 1 to 72, S 73 to 84, Ca 85 to 96, Sc 97 to 104 and Cr 105 to 113. These are the relaxed atoms nearest to the defect, and any others that moved far, with the moments that VASP found in their spheres.

| Atom | From the defect (Å) | Offset x, y, z (Å) | Moved (Å) | Moment (μB) |
|---|---|---|---|---|
| Cr113 (the defect's) | 0.00 | 0.00 0.00 0.00 |  | 2.72 |
| F39 | 1.87 | −0.74 −1.51 −0.83 | 0.31 | 0.03 |
| F61 | 1.93 | −0.71 1.32 −1.22 | 1.84 | 0.01 |
| F10 | 1.94 | −1.74 0.42 0.74 | 0.89 | 0.01 |
| F16 | 1.95 | 0.63 −1.18 1.42 | 0.46 | 0.02 |
| F9 | 1.96 | 0.41 1.64 0.98 | 1.47 | 0.00 |
| S82 | 2.53 | 1.73 0.56 −1.77 | 0.84 | −0.02 |
| Cr109 | 2.77 | −1.33 2.41 0.28 | 0.63 | 2.71 |
| Ca91 | 3.27 | −1.47 −1.77 2.32 | 1.51 | 0.00 |
| F71 | 3.31 | −1.03 0.39 3.12 | 0.51 | 0.00 |
| Cr111 | 3.67 | −0.55 −3.43 −1.17 | 0.09 | 2.71 |
| F58 | 3.69 | 1.34 −3.32 −0.87 | 0.07 | 0.01 |
| S79 | 3.82 | −0.85 −0.49 −3.69 | 1.26 | 0.00 |
| F31 | 3.83 | −0.29 3.80 −0.41 | 1.64 | 0.02 |
| S83 | 3.87 | 0.92 0.46 −3.73 | 0.59 | 0.00 |
| S80 | 3.93 | 3.41 −0.57 −1.87 | 0.62 | 0.01 |
| F42 | 4.04 | −1.51 3.17 2.00 | 1.08 | 0.02 |
| Sc99 | 4.19 | 2.07 −2.30 2.83 | 0.32 | 0.00 |
| S74 | 4.20 | −3.90 0.54 −1.48 | 1.36 | 0.00 |
| F29 | 4.27 | −3.04 2.99 −0.32 | 0.48 | 0.03 |
| S78 | 4.44 | −2.96 1.84 −2.75 | 1.17 | 0.00 |
| F28 | 4.48 | 3.40 −2.57 1.38 | 0.34 | 0.00 |
| F59 | 4.69 | −3.44 −0.64 3.12 | 0.34 | 0.00 |
| S84 | 5.30 | 4.67 1.08 −2.26 | 0.74 | 0.00 |
| S76 | 6.05 | −5.55 −0.19 −2.40 | 0.68 | 0.00 |

These pairs are much closer than any of their kind in the perfect crystal: Cr–Cr at 2.77 Å.

VASP's levels round the last filled one were these, in eV.

```
 spin component 1
 k-point     1 :       0.1880    0.2700    0.2080
  band No.  band energies     occupation
    461       0.1988      1.00000
    462       0.2328      1.00000
    463       0.2688      1.00000
    464       0.3059      1.00000
    465       0.4693      1.00000
    466       0.8351      1.00000
    467       1.7283      0.00000
    468       2.8814      0.00000
    469       3.4680      0.00000
    470       3.6071      0.00000
    471       3.7628      0.00000
    472       3.8549      0.00000
 spin component 2
 k-point     1 :       0.1880    0.2700    0.2080
  band No.  band energies     occupation
    434      -0.3631      1.00000
    435      -0.1650      1.00000
    436       0.0275      1.00000
    437       0.1742      1.00000
    438       0.4173      1.00000
    439       0.8089      1.00000
    440       1.7363      0.00000
    441       3.4621      0.00000
    442       3.7056      0.00000
    443       3.9924      0.00000
    444       4.1009      0.00000
    445       4.1976      0.00000
```

The mean potential at the atoms differs from the perfect cell's so that −0.129 eV is added to each, and the perfect cell's highest filled level, 1.258 eV, is taken away. The shares are from VASP's projections on the atoms.

| Spin | Band | Level (eV) | Filling | Atoms spanned | Largest shares |
|---|---|---|---|---|---|
| up | 466 | −0.55 | 1.00 | 6.4 | S83 33%, S79 12%, S82 11% |
| up | 467 | 0.34 | 0.00 | 6.9 | S76 27%, S77 17%, S74 13% |
| up | 468 | 1.49 | 0.00 | 1.8 | Cr113 73%, F10 7%, S82 5% |
| up | 469 | 2.08 | 0.00 | 5.5 | S78 26%, S77 22%, S74 19% |
| up | 470 | 2.22 | 0.00 | 2.1 | Cr113 68%, Cr109 8%, Cr111 6% |
| up | 471 | 2.38 | 0.00 | 2 | Cr109 70%, F31 5%, Cr113 4% |
| up | 472 | 2.47 | 0.00 | 10.6 | Cr109 17%, S83 14%, S82 13% |
| down | 439 | −0.58 | 1.00 | 5.8 | S83 35%, S79 13%, S82 11% |
| down | 440 | 0.35 | 0.00 | 6.6 | S76 27%, S77 18%, S84 14% |
| down | 441 | 2.07 | 0.00 | 5.4 | S78 27%, S77 22%, S74 19% |
| down | 442 | 2.32 | 0.00 | 6.5 | S83 26%, S82 20%, Cr113 18% |

The defect, or an ion beside it, has taken one or more electrons from the host, each of which leaves a hole. The orbital that holds the hole, or part of it, spans 6.9 atoms and lies near the valence band's edge, so the hole has gone to the band. From this start the defect doesn't localise that carrier, so this isn't counted as a charge state of its own. The carrier is taken as free, which leaves out any weaker binding.

##### Charge +4

VASP printed this energy after each step of the relaxation, in eV, and then these last iterations.

```
   1 F= -.97320052E+03 E0= -.97319504E+03  d E =-.109700E-01  mag=    28.0040
   1 F= -.97807957E+03 E0= -.97807597E+03  d E =-.978080E+03  mag=    26.0006
   2 F= -.98032083E+03 E0= -.98031943E+03  d E =-.980321E+03  mag=    26.0016
   3 F= -.98088178E+03 E0= -.98088178E+03  d E =-.980882E+03  mag=    26.0005
   4 F= -.98121498E+03 E0= -.98121498E+03  d E =-.981215E+03  mag=    26.0011
   5 F= -.98154280E+03 E0= -.98154280E+03  d E =-.981543E+03  mag=    25.9996
   6 F= -.98177146E+03 E0= -.98177146E+03  d E =-.981771E+03  mag=    26.0001
   7 F= -.98195637E+03 E0= -.98195637E+03  d E =-.981956E+03  mag=    25.9998
   8 F= -.98206121E+03 E0= -.98206121E+03  d E =-.982061E+03  mag=    26.0001
   9 F= -.98209640E+03 E0= -.98209640E+03  d E =-.982096E+03  mag=    26.0000
  10 F= -.98215618E+03 E0= -.98215618E+03  d E =-.982156E+03  mag=    26.0000
  11 F= -.98223329E+03 E0= -.98223329E+03  d E =-.982233E+03  mag=    25.9999
  12 F= -.98234141E+03 E0= -.98234141E+03  d E =-.982341E+03  mag=    26.0000
  13 F= -.98242280E+03 E0= -.98242280E+03  d E =-.982423E+03  mag=    26.0000
  14 F= -.98251316E+03 E0= -.98251316E+03  d E =-.982513E+03  mag=    26.0000
  15 F= -.98256817E+03 E0= -.98256817E+03  d E =-.982568E+03  mag=    26.0000
  16 F= -.98260751E+03 E0= -.98260751E+03  d E =-.982608E+03  mag=    26.0000
  17 F= -.98263417E+03 E0= -.98263417E+03  d E =-.982634E+03  mag=    26.0000
  18 F= -.98265431E+03 E0= -.98265431E+03  d E =-.982654E+03  mag=    26.0000
  19 F= -.98267101E+03 E0= -.98267101E+03  d E =-.982671E+03  mag=    26.0000
  20 F= -.98268650E+03 E0= -.98268650E+03  d E =-.982686E+03  mag=    26.0000
  21 F= -.98269854E+03 E0= -.98269854E+03  d E =-.982699E+03  mag=    26.0000
  22 F= -.98271037E+03 E0= -.98271037E+03  d E =-.982710E+03  mag=    26.0000
  23 F= -.98271705E+03 E0= -.98271705E+03  d E =-.982717E+03  mag=    26.0000
  24 F= -.98272433E+03 E0= -.98272433E+03  d E =-.982724E+03  mag=    26.0000
  25 F= -.98272856E+03 E0= -.98272856E+03  d E =-.982729E+03  mag=    26.0000
  26 F= -.98273187E+03 E0= -.98273187E+03  d E =-.982732E+03  mag=    26.0000
  27 F= -.98273403E+03 E0= -.98273403E+03  d E =-.982734E+03  mag=    26.0000
   1 F= -.98273542E+03 E0= -.98273542E+03  d E =-.649969E-18  mag=    26.0000
   1 F= -.98265455E+03 E0= -.98265455E+03  d E =-.130045E-37  mag=    28.0001
   1 F= -.98273338E+03 E0= -.98273338E+03  d E =-.105935E-15  mag=    28.0000

       N       E                     dE             d eps       ncg     rms          rms(c)
...
DAV:  11    -0.982739468630E+03    0.37146E-02   -0.42176E-02  3536   0.612E-01    0.539E-01
DAV:  12    -0.982735499492E+03    0.39691E-02   -0.88690E-03  2832   0.363E-01    0.311E-01
DAV:  13    -0.982733235584E+03    0.22639E-02   -0.86153E-03  2600   0.391E-01    0.228E-01
DAV:  14    -0.982732424514E+03    0.81107E-03   -0.12010E-02  2784   0.457E-01    0.166E-01
DAV:  15    -0.982733315047E+03   -0.89053E-03   -0.91159E-03  2880   0.254E-01    0.170E-01
DAV:  16    -0.982733376901E+03   -0.61854E-04   -0.11727E-03  1736   0.974E-02
   1 F= -.98273338E+03 E0= -.98273338E+03  d E =-.105935E-15  mag=    28.0000

  free  energy   TOTEN  =      -982.73337690 eV
  energy  without entropy=     -982.73337690  energy(sigma->0) =     -982.73337690
```

It started from PET-MAD's structure, with the bonds round one or two ions bent to hold the extra charge, slightly shaken. In 31 steps F fell by 9.53 eV, E0 ended at −982.7334 eV, and the largest force ended at 0.077 eV/Å. The cell's moment is 28.00 μB, against 24.00 without the defect. The relaxation and the second sampling of k took 155 min of wall time on 16 CPU cores.

Its atoms are F 1 to 72, S 73 to 84, Ca 85 to 96, Sc 97 to 104 and Cr 105 to 113. These are the relaxed atoms nearest to the defect, and any others that moved far, with the moments that VASP found in their spheres.

| Atom | From the defect (Å) | Offset x, y, z (Å) | Moved (Å) | Moment (μB) |
|---|---|---|---|---|
| Cr113 (the defect's) | 0.00 | 0.00 0.00 0.00 |  | 3.02 |
| F39 | 1.92 | −0.48 −1.84 0.26 | 0.30 | 0.01 |
| F10 | 1.93 | −1.36 0.51 1.27 | 0.30 | 0.02 |
| F61 | 1.98 | 0.23 1.95 −0.18 | 0.74 | 0.01 |
| S82 | 2.43 | 1.65 −0.90 −1.54 | 0.99 | −0.07 |
| S78 | 2.50 | −1.97 0.47 −1.47 | 0.13 | −0.06 |
| Cr109 | 3.08 | −1.31 2.49 1.24 | 0.21 | 2.71 |
| F16 | 3.15 | 1.03 −1.58 2.53 | 0.36 | 0.00 |
| F9 | 3.34 | 0.26 2.42 2.29 | 0.20 | 0.01 |
| S74 | 3.48 | −3.06 −1.26 −1.06 | 0.26 | 0.07 |
| S83 | 3.52 | 1.55 0.41 −3.14 | 0.56 | −0.03 |
| Ca91 | 3.74 | −1.11 −2.04 2.93 | 1.21 | 0.00 |
| Cr111 | 3.83 | −0.25 −3.81 −0.30 | 0.06 | 2.71 |
| F53 | 3.86 | 0.07 −3.26 −2.07 | 0.24 | 0.01 |
| S75 | 3.89 | −1.62 0.86 −3.43 | 0.52 | −0.02 |
| S80 | 3.97 | 3.71 −0.89 −1.10 | 0.61 | −0.01 |
| S84 | 4.86 | 4.48 0.91 −1.65 | 0.48 | 0.03 |
| S76 | 5.18 | −4.98 −0.60 −1.28 | 0.56 | 0.18 |
| S77 | 5.83 | −4.98 0.51 −2.99 | 0.36 | 0.14 |
| F13 | 5.91 | −0.58 −3.95 4.36 | 0.38 | 0.01 |
| S81 | 6.07 | 4.74 0.90 −3.68 | 0.52 | 0.01 |

VASP's levels round the last filled one were these, in eV.

```
 spin component 1
 k-point     1 :       0.1880    0.2700    0.2080
  band No.  band energies     occupation
    462       0.1822      1.00000
    463       0.2492      1.00000
    464       0.2703      1.00000
    465       0.3235      1.00000
    466       0.4128      1.00000
    467       0.6990      1.00000
    468       1.4169      0.00000
    469       3.1958      0.00000
    470       3.3848      0.00000
    471       3.7189      0.00000
    472       3.8506      0.00000
    473       4.0240      0.00000
 spin component 2
 k-point     1 :       0.1880    0.2700    0.2080
  band No.  band energies     occupation
    434      -0.3791      1.00000
    435      -0.3208      1.00000
    436      -0.1203      1.00000
    437       0.0599      1.00000
    438       0.3958      1.00000
    439       0.6640      1.00000
    440       1.2477      0.00000
    441       3.2008      0.00000
    442       3.3923      0.00000
    443       3.7628      0.00000
    444       3.9417      0.00000
    445       4.1860      0.00000
```

The mean potential at the atoms differs from the perfect cell's so that −0.175 eV is added to each, and the perfect cell's highest filled level, 1.258 eV, is taken away. The shares are from VASP's projections on the atoms.

| Spin | Band | Level (eV) | Filling | Atoms spanned | Largest shares |
|---|---|---|---|---|---|
| up | 467 | −0.73 | 1.00 | 10.8 | S73 14%, S81 13%, S77 12% |
| up | 468 | −0.02 | 0.00 | 2.7 | Cr113 59%, S78 11%, S83 6% |
| up | 469 | 1.76 | 0.00 | 2.2 | Cr113 67%, S82 6%, S80 6% |
| up | 470 | 1.95 | 0.00 | 5.6 | S78 28%, S74 25%, S75 14% |
| up | 471 | 2.29 | 0.00 | 8.1 | S82 19%, S83 18%, S80 14% |
| up | 472 | 2.42 | 0.00 | 13.6 | S82 11%, S80 10%, S83 10% |
| up | 473 | 2.59 | 0.00 | 14.2 | S80 11%, S74 11%, S76 10% |
| down | 439 | −0.77 | 1.00 | 9.8 | S81 16%, S83 16%, S76 13% |
| down | 440 | −0.19 | 0.00 | 5.9 | S76 29%, S77 20%, S73 15% |
| down | 441 | 1.77 | 0.00 | 7.1 | Cr113 27%, S80 18%, S82 11% |
| down | 442 | 1.96 | 0.00 | 8.6 | S78 20%, S74 20%, Cr113 8% |
| down | 443 | 2.33 | 0.00 | 8.9 | S83 19%, Cr113 18%, S82 13% |
| down | 444 | 2.51 | 0.00 | 4.3 | Cr113 45%, S83 9%, S79 8% |

The defect, or an ion beside it, has taken one or more electrons from the host, each of which leaves a hole. The orbital that holds the hole, or part of it, spans 5.9 atoms and lies near the valence band's edge, so the hole has gone to the band. From this start the defect doesn't localise that carrier, so this isn't counted as a charge state of its own. The carrier is taken as free, which leaves out any weaker binding.

##### Its transition levels

Only charge +6 counts as a state of its own, so no level is found.

#### The Cr-on-Ca antisite, on site Ca6

##### Charge +4

VASP printed this energy after each step of the relaxation, in eV, and then these last iterations.

```
   1 F= -.96456767E+03 E0= -.96456242E+03  d E =-.105036E-01  mag=    24.0269
   1 F= -.96637431E+03 E0= -.96637431E+03  d E =-.966374E+03  mag=    25.9983
   2 F= -.96709457E+03 E0= -.96709454E+03  d E =-.967095E+03  mag=    26.0015
   3 F= -.96797809E+03 E0= -.96797809E+03  d E =-.967978E+03  mag=    26.0012
   4 F= -.96821604E+03 E0= -.96821604E+03  d E =-.968216E+03  mag=    26.0000
   5 F= -.96850324E+03 E0= -.96850324E+03  d E =-.968503E+03  mag=    25.9990
   6 F= -.96858749E+03 E0= -.96858749E+03  d E =-.968587E+03  mag=    25.9996
   7 F= -.96876878E+03 E0= -.96876878E+03  d E =-.968769E+03  mag=    25.9973
   8 F= -.96891776E+03 E0= -.96891776E+03  d E =-.968918E+03  mag=    26.0013
   9 F= -.96895554E+03 E0= -.96895554E+03  d E =-.968956E+03  mag=    25.9987
  10 F= -.96900563E+03 E0= -.96900563E+03  d E =-.969006E+03  mag=    25.9996
  11 F= -.96896856E+03 E0= -.96896856E+03  d E =-.968969E+03  mag=    25.9997
  12 F= -.96908514E+03 E0= -.96908514E+03  d E =-.969085E+03  mag=    25.9994
  13 F= -.96910429E+03 E0= -.96910429E+03  d E =-.969104E+03  mag=    25.9994
  14 F= -.96914892E+03 E0= -.96914892E+03  d E =-.969149E+03  mag=    26.0001
  15 F= -.96914475E+03 E0= -.96914475E+03  d E =-.969145E+03  mag=    25.9999
  16 F= -.96916065E+03 E0= -.96916065E+03  d E =-.969161E+03  mag=    26.0001
  17 F= -.96916688E+03 E0= -.96916688E+03  d E =-.969167E+03  mag=    26.0000
  18 F= -.96918441E+03 E0= -.96918441E+03  d E =-.969184E+03  mag=    26.0001
  19 F= -.96918789E+03 E0= -.96918789E+03  d E =-.969188E+03  mag=    26.0000
  20 F= -.96921120E+03 E0= -.96921120E+03  d E =-.969211E+03  mag=    25.9999
  21 F= -.96924601E+03 E0= -.96924601E+03  d E =-.969246E+03  mag=    25.9999
  22 F= -.96928497E+03 E0= -.96928497E+03  d E =-.969285E+03  mag=    25.9998
  23 F= -.96932875E+03 E0= -.96932875E+03  d E =-.969329E+03  mag=    26.0001
  24 F= -.96936279E+03 E0= -.96936279E+03  d E =-.969363E+03  mag=    26.0000
  25 F= -.96938532E+03 E0= -.96938532E+03  d E =-.969385E+03  mag=    26.0002
  26 F= -.96940160E+03 E0= -.96940160E+03  d E =-.969402E+03  mag=    26.0000
  27 F= -.96941680E+03 E0= -.96941680E+03  d E =-.969417E+03  mag=    26.0001
  28 F= -.96940316E+03 E0= -.96940316E+03  d E =-.969403E+03  mag=    26.0000
  29 F= -.96942886E+03 E0= -.96942886E+03  d E =-.969429E+03  mag=    26.0001
  30 F= -.96943017E+03 E0= -.96943017E+03  d E =-.969430E+03  mag=    26.0000
  31 F= -.96943564E+03 E0= -.96943564E+03  d E =-.969436E+03  mag=    26.0000
  32 F= -.96943517E+03 E0= -.96943517E+03  d E =-.969435E+03  mag=    26.0001
  33 F= -.96943644E+03 E0= -.96943644E+03  d E =-.969436E+03  mag=    26.0000
  34 F= -.96943463E+03 E0= -.96943463E+03  d E =-.969435E+03  mag=    25.9999
  35 F= -.96943885E+03 E0= -.96943885E+03  d E =-.969439E+03  mag=    26.0000
  36 F= -.96943735E+03 E0= -.96943735E+03  d E =-.969437E+03  mag=    26.0000
  37 F= -.96943948E+03 E0= -.96943948E+03  d E =-.969439E+03  mag=    26.0000
   1 F= -.96943961E+03 E0= -.96943961E+03  d E =-.814154E-50  mag=    26.0000

       N       E                     dE             d eps       ncg     rms          rms(c)
...
DAV:   5    -0.969444296622E+03   -0.52153E-02   -0.76103E-02  2816   0.715E-01    0.555E-01
DAV:   6    -0.969442365202E+03    0.19314E-02   -0.91498E-03  2928   0.308E-01    0.403E-01
DAV:   7    -0.969441111364E+03    0.12538E-02   -0.58005E-03  2952   0.253E-01    0.289E-01
DAV:   8    -0.969440227086E+03    0.88428E-03   -0.27441E-03  2216   0.152E-01    0.138E-01
DAV:   9    -0.969439790119E+03    0.43697E-03   -0.59076E-04  1240   0.131E-01    0.840E-02
DAV:  10    -0.969439610131E+03    0.17999E-03   -0.53591E-04  1096   0.107E-01
   1 F= -.96943961E+03 E0= -.96943961E+03  d E =-.814154E-50  mag=    26.0000

  free  energy   TOTEN  =      -969.43961013 eV
  energy  without entropy=     -969.43961013  energy(sigma->0) =     -969.43961013
```

It started from the perfect crystal's positions, slightly shaken. In 39 steps F fell by 4.87 eV, E0 ended at −969.4396 eV, and the largest force ended at 0.045 eV/Å. The cell's moment is 26.00 μB, against 24.00 without the defect. The relaxation and the second sampling of k took 197 min of wall time on 16 CPU cores.

Its atoms are F 1 to 72, S 73 to 84, Ca 85 to 95, Sc 96 to 103 and Cr 104 to 112. These are the relaxed atoms nearest to the defect, and any others that moved far, with the moments that VASP found in their spheres.

| Atom | From the defect (Å) | Offset x, y, z (Å) | Moved (Å) | Moment (μB) |
|---|---|---|---|---|
| Cr104 (the defect's) | 0.00 | 0.00 0.00 0.00 | 0.59 | 2.71 |
| F19 | 1.89 | 1.05 1.13 −1.10 | 0.95 | 0.01 |
| F48 | 1.90 | −1.42 1.21 −0.37 | 0.80 | 0.01 |
| F17 | 1.92 | 0.45 0.69 1.73 | 0.48 | 0.02 |
| F47 | 1.94 | −1.32 −1.23 0.71 | 0.41 | 0.01 |
| F8 | 1.98 | −0.29 −1.02 −1.67 | 0.21 | 0.01 |
| F36 | 1.99 | 1.41 −1.35 0.37 | 0.24 | 0.01 |
| Cr112 | 2.98 | −1.66 −2.28 −0.96 | 0.25 | 2.70 |
| F43 | 3.26 | −2.87 −0.85 −1.28 | 0.44 | 0.01 |
| F15 | 3.33 | 3.07 1.24 0.36 | 0.63 | 0.00 |
| S73 | 3.47 | 0.12 3.43 0.45 | 0.35 | −0.02 |
| F27 | 3.53 | −0.27 −3.50 −0.42 | 0.29 | 0.02 |
| F24 | 3.57 | 0.39 −1.64 3.15 | 0.18 | 0.01 |
| Cr106 | 3.64 | 1.61 −3.26 −0.21 | 0.10 | 2.71 |
| F71 | 3.78 | −1.71 1.49 −3.02 | 0.53 | 0.00 |
| F23 | 3.87 | 2.05 0.34 −3.26 | 0.38 | 0.00 |
| Ca89 | 4.18 | 0.01 2.97 −2.94 | 0.49 | 0.00 |
| F22 | 4.36 | 2.03 0.33 3.84 | 0.32 | 0.01 |
| F18 | 4.40 | 2.35 3.14 −1.98 | 0.65 | 0.00 |
| S76 | 4.76 | 1.99 3.26 2.85 | 0.69 | −0.26 |
| S77 | 4.89 | 1.75 4.41 1.17 | 0.31 | −0.10 |
| S81 | 5.04 | −1.40 4.83 0.43 | 0.36 | 0.01 |
| F59 | 5.12 | −3.87 0.01 −3.35 | 0.37 | 0.00 |
| S80 | 5.75 | −2.56 3.83 3.43 | 1.01 | −0.03 |

VASP's levels round the last filled one were these, in eV.

```
 spin component 1
 k-point     1 :       0.1880    0.2700    0.2080
  band No.  band energies     occupation
    456       0.0608      1.00000
    457       0.0637      1.00000
    458       0.0870      1.00000
    459       0.1286      1.00000
    460       0.1624      1.00000
    461       0.2047      1.00000
    462       1.0308      0.00000
    463       1.3662      0.00000
    464       3.0023      0.00000
    465       3.5175      0.00000
    466       3.6153      0.00000
    467       3.6472      0.00000
 spin component 2
 k-point     1 :       0.1880    0.2700    0.2080
  band No.  band energies     occupation
    430      -0.7955      1.00000
    431      -0.5469      1.00000
    432      -0.4177      1.00000
    433      -0.1140      1.00000
    434       0.0728      1.00000
    435       0.4601      1.00000
    436       1.0005      0.00000
    437       2.9846      0.00000
    438       3.4482      0.00000
    439       3.5447      0.00000
    440       3.9091      0.00000
    441       4.3663      0.00000
```

The mean potential at the atoms differs from the perfect cell's so that −0.031 eV is added to each, and the perfect cell's highest filled level, 1.258 eV, is taken away. The shares are from VASP's projections on the atoms.

| Spin | Band | Level (eV) | Filling | Atoms spanned | Largest shares |
|---|---|---|---|---|---|
| up | 461 | −1.08 | 1.00 | 13.1 | Cr111 19%, S75 13%, S79 7% |
| up | 462 | −0.26 | 0.00 | 7.1 | S82 26%, S80 18%, S83 16% |
| up | 464 | 1.71 | 0.00 | 4.9 | S84 32%, S83 21%, S80 18% |
| up | 465 | 2.23 | 0.00 | 11.8 | S79 15%, S77 10%, S74 10% |
| up | 466 | 2.33 | 0.00 | 5.2 | Cr104 40%, Cr106 11%, S77 6% |
| up | 467 | 2.36 | 0.00 | 5.1 | Cr104 41%, Cr106 11%, S77 7% |
| down | 435 | −0.83 | 1.00 | 7.8 | S76 23%, S77 17%, S74 16% |
| down | 436 | −0.29 | 0.00 | 7.6 | S82 23%, S83 18%, S80 17% |
| down | 437 | 1.70 | 0.00 | 4.8 | S84 32%, S83 22%, S80 18% |
| down | 438 | 2.16 | 0.00 | 10.6 | S77 14%, S74 12%, S78 12% |
| down | 439 | 2.26 | 0.00 | 9.5 | S77 16%, S76 14%, S74 14% |

The defect, or an ion beside it, has taken one or more electrons from the host, each of which leaves a hole. The orbital that holds the hole, or part of it, spans 7.6 atoms and lies near the valence band's edge, so the hole has gone to the band. From this start the defect doesn't localise that carrier, so this isn't counted as a charge state of its own. The carrier is taken as free, which leaves out any weaker binding.

##### Charge +3

VASP printed this energy after each step of the relaxation, in eV, and then these last iterations.

```
   1 F= -.96330446E+03 E0= -.96330011E+03  d E =-.871383E-02  mag=    27.0000
   1 F= -.96542507E+03 E0= -.96542084E+03  d E =-.965425E+03  mag=    27.0000
   2 F= -.96611951E+03 E0= -.96611951E+03  d E =-.966120E+03  mag=    27.0000
   3 F= -.96677296E+03 E0= -.96677296E+03  d E =-.966773E+03  mag=    27.0000
   4 F= -.96710236E+03 E0= -.96710236E+03  d E =-.967102E+03  mag=    27.0000
   5 F= -.96746237E+03 E0= -.96746237E+03  d E =-.967462E+03  mag=    27.0000
   6 F= -.96728202E+03 E0= -.96728202E+03  d E =-.967282E+03  mag=    27.0000
   7 F= -.96770961E+03 E0= -.96770961E+03  d E =-.967710E+03  mag=    27.0000
   8 F= -.96768028E+03 E0= -.96768028E+03  d E =-.967680E+03  mag=    27.0000
   9 F= -.96778237E+03 E0= -.96778237E+03  d E =-.967782E+03  mag=    27.0000
  10 F= -.96783430E+03 E0= -.96783430E+03  d E =-.967834E+03  mag=    27.0000
  11 F= -.96784786E+03 E0= -.96784786E+03  d E =-.967848E+03  mag=    27.0000
  12 F= -.96788798E+03 E0= -.96788798E+03  d E =-.967888E+03  mag=    27.0000
  13 F= -.96790422E+03 E0= -.96790422E+03  d E =-.967904E+03  mag=    27.0000
  14 F= -.96794929E+03 E0= -.96794929E+03  d E =-.967949E+03  mag=    27.0000
  15 F= -.96796638E+03 E0= -.96796638E+03  d E =-.967966E+03  mag=    27.0000
  16 F= -.96801131E+03 E0= -.96801131E+03  d E =-.968011E+03  mag=    27.0000
  17 F= -.96803051E+03 E0= -.96803051E+03  d E =-.968031E+03  mag=    27.0000
  18 F= -.96807322E+03 E0= -.96807322E+03  d E =-.968073E+03  mag=    27.0000
  19 F= -.96806905E+03 E0= -.96806905E+03  d E =-.968069E+03  mag=    27.0000
  20 F= -.96810824E+03 E0= -.96810824E+03  d E =-.968108E+03  mag=    27.0000
  21 F= -.96811729E+03 E0= -.96811729E+03  d E =-.968117E+03  mag=    27.0000
  22 F= -.96814317E+03 E0= -.96814317E+03  d E =-.968143E+03  mag=    27.0000
  23 F= -.96814496E+03 E0= -.96814496E+03  d E =-.968145E+03  mag=    27.0000
  24 F= -.96816060E+03 E0= -.96816060E+03  d E =-.968161E+03  mag=    27.0000
  25 F= -.96803642E+03 E0= -.96803642E+03  d E =-.968036E+03  mag=    27.0000
  26 F= -.96817102E+03 E0= -.96817102E+03  d E =-.968171E+03  mag=    27.0000
  27 F= -.96813889E+03 E0= -.96813889E+03  d E =-.968139E+03  mag=    27.0000
  28 F= -.96818714E+03 E0= -.96818714E+03  d E =-.968187E+03  mag=    27.0000
  29 F= -.96819021E+03 E0= -.96819021E+03  d E =-.968190E+03  mag=    27.0000
  30 F= -.96820155E+03 E0= -.96820155E+03  d E =-.968202E+03  mag=    27.0000
   1 F= -.96820258E+03 E0= -.96820258E+03  d E =-.979375E-46  mag=    27.0000

       N       E                     dE             d eps       ncg     rms          rms(c)
DAV:   1    -0.968202571523E+03   -0.96820E+03   -0.87103E-05  1016   0.225E-02    0.223E-02
DAV:   2    -0.968202581117E+03   -0.95940E-05   -0.31386E-05  1016   0.280E-02    0.169E-02
DAV:   3    -0.968202582641E+03   -0.15234E-05   -0.17523E-05  1016   0.146E-02
   1 F= -.96820258E+03 E0= -.96820258E+03  d E =-.979375E-46  mag=    27.0000

  free  energy   TOTEN  =      -968.20258264 eV
  energy  without entropy=     -968.20258264  energy(sigma->0) =     -968.20258264
```

It started from the perfect crystal's positions, with the bonds round one or two ions bent to hold the extra charge, slightly shaken. In 32 steps F fell by 4.90 eV, E0 ended at −968.2026 eV, and the largest force ended at 0.096 eV/Å. The cell's moment is 27.00 μB, against 24.00 without the defect. The relaxation and the second sampling of k took 416 min of wall time on 16 CPU cores.

Its atoms are F 1 to 72, S 73 to 84, Ca 85 to 95, Sc 96 to 103 and Cr 104 to 112. These are the relaxed atoms nearest to the defect, and any others that moved far, with the moments that VASP found in their spheres.

| Atom | From the defect (Å) | Offset x, y, z (Å) | Moved (Å) | Moment (μB) |
|---|---|---|---|---|
| Cr104 (the defect's) | 0.00 | 0.00 0.00 0.00 | 0.56 | 2.71 |
| F48 | 1.90 | −1.43 1.18 −0.41 | 0.72 | 0.01 |
| F19 | 1.90 | 1.00 1.10 −1.19 | 0.82 | 0.01 |
| F17 | 1.92 | 0.44 0.66 1.75 | 0.49 | 0.02 |
| F47 | 1.93 | −1.34 −1.20 0.71 | 0.36 | 0.01 |
| F8 | 1.98 | −0.28 −1.06 −1.65 | 0.16 | 0.01 |
| F36 | 1.99 | 1.41 −1.35 0.39 | 0.23 | 0.01 |
| Cr112 | 2.97 | −1.65 −2.29 −0.93 | 0.22 | 2.70 |
| F15 | 3.20 | 2.96 1.15 0.33 | 0.50 | 0.00 |
| F43 | 3.28 | −2.84 −0.88 −1.37 | 0.29 | 0.01 |
| S73 | 3.40 | 0.08 3.37 0.38 | 0.30 | 0.00 |
| F27 | 3.51 | −0.26 −3.49 −0.32 | 0.25 | 0.02 |
| F24 | 3.62 | 0.44 −1.67 3.18 | 0.15 | 0.01 |
| Cr106 | 3.66 | 1.63 −3.27 −0.17 | 0.06 | 2.71 |
| F71 | 3.81 | −1.77 1.47 −3.04 | 0.44 | 0.00 |
| Ca89 | 4.11 | −0.04 2.97 −2.83 | 0.45 | 0.00 |
| F18 | 4.37 | 2.35 3.12 −1.97 | 0.64 | 0.00 |
| F22 | 4.40 | 2.03 0.32 3.89 | 0.32 | 0.01 |

VASP's levels round the last filled one were these, in eV.

```
 spin component 1
 k-point     1 :       0.1880    0.2700    0.2080
  band No.  band energies     occupation
    457       0.0541      1.00000
    458       0.0956      1.00000
    459       0.1350      1.00000
    460       0.2056      1.00000
    461       0.3450      1.00000
    462       0.3739      1.00000
    463       1.0461      0.00000
    464       3.4478      0.00000
    465       3.6389      0.00000
    466       3.8116      0.00000
    467       3.9566      0.00000
    468       4.0600      0.00000
 spin component 2
 k-point     1 :       0.1880    0.2700    0.2080
  band No.  band energies     occupation
    430      -0.3297      1.00000
    431      -0.1182      1.00000
    432      -0.0797      1.00000
    433       0.1501      1.00000
    434       0.3071      1.00000
    435       0.3592      1.00000
    436       1.0426      0.00000
    437       3.8136      0.00000
    438       4.0546      0.00000
    439       4.2306      0.00000
    440       4.3543      0.00000
    441       4.5010      0.00000
```

The mean potential at the atoms differs from the perfect cell's so that −0.019 eV is added to each, and the perfect cell's highest filled level, 1.258 eV, is taken away. The shares are from VASP's projections on the atoms.

| Spin | Band | Level (eV) | Filling | Atoms spanned | Largest shares |
|---|---|---|---|---|---|
| up | 462 | −0.90 | 1.00 | 11.3 | S74 18%, S73 14%, S80 9% |
| up | 463 | −0.23 | 0.00 | 11 | S82 12%, S84 12%, S81 11% |
| up | 464 | 2.17 | 0.00 | 1.9 | Cr104 72%, Cr106 8%, Cr107 4% |
| up | 465 | 2.36 | 0.00 | 2.2 | Cr104 65%, Cr106 13%, F47 4% |
| up | 466 | 2.54 | 0.00 | 12.9 | S79 11%, S73 10%, S75 10% |
| down | 435 | −0.92 | 1.00 | 9.7 | S74 20%, S73 15%, S80 10% |
| down | 436 | −0.23 | 0.00 | 10.7 | S82 12%, S84 12%, S81 11% |
| down | 437 | 2.54 | 0.00 | 12 | S79 12%, S73 11%, S80 10% |

The defect, or an ion beside it, has taken one or more electrons from the host, each of which leaves a hole. The orbital that holds the hole, or part of it, spans 10.7 atoms and lies near the valence band's edge, so the hole has gone to the band. From this start the defect doesn't localise that carrier, so this isn't counted as a charge state of its own. The carrier is taken as free, which leaves out any weaker binding.

##### Charge +2

VASP printed this energy after each step of the relaxation, in eV, and then these last iterations.

```
   1 F= -.96246643E+03 E0= -.96246643E+03  d E =-.482422E-05  mag=    26.0008
   1 F= -.96502528E+03 E0= -.96502528E+03  d E =-.965025E+03  mag=    20.0132
   1 F= -.96553719E+03 E0= -.96553711E+03  d E =-.175130E-03  mag=    20.0000
   1 F= -.96441240E+03 E0= -.96441240E+03  d E =-.506299E-11  mag=    18.0000
   1 F= -.96613444E+03 E0= -.96613444E+03  d E =-.104477E-17  mag=    26.0000
   1 F= -.96651507E+03 E0= -.96651507E+03  d E =-.163256E-24  mag=    27.9968
   1 F= -.96657421E+03 E0= -.96657421E+03  d E =-.503151E-22  mag=    27.9995
   1 F= -.96666495E+03 E0= -.96666495E+03  d E =-.326786E-21  mag=    28.0000
   1 F= -.96670693E+03 E0= -.96670693E+03  d E =-.338679E-35  mag=    28.0000
   1 F= -.96673611E+03 E0= -.96673611E+03  d E =-.154872E-28  mag=    28.0000
   1 F= -.96675989E+03 E0= -.96675989E+03  d E =-.201446E-20  mag=    28.0000
   1 F= -.96678584E+03 E0= -.96678584E+03  d E =-.279064E-20  mag=    28.0000
   1 F= -.96683658E+03 E0= -.96683658E+03  d E =-.130958E-34  mag=    28.0000
   1 F= -.96690596E+03 E0= -.96690596E+03  d E =-.471670E-33  mag=    28.0000
   1 F= -.96700284E+03 E0= -.96700284E+03  d E =-.374134E-23  mag=    28.0000
   1 F= -.96704968E+03 E0= -.96704968E+03  d E =-.343854E-31  mag=    28.0000
   1 F= -.96708353E+03 E0= -.96708353E+03  d E =-.212785E-33  mag=    28.0000
   1 F= -.96708653E+03 E0= -.96708653E+03  d E =-.200419E-22  mag=    28.0000
   1 F= -.96711543E+03 E0= -.96711543E+03  d E =-.679492E-27  mag=    28.0000
   1 F= -.96708357E+03 E0= -.96708357E+03  d E =-.211620E-31  mag=    28.0000
   1 F= -.96712677E+03 E0= -.96712677E+03  d E =-.666647E-18  mag=    28.0000
   1 F= -.96712939E+03 E0= -.96712939E+03  d E =-.104177E-34  mag=    28.0000
   1 F= -.96713323E+03 E0= -.96713323E+03  d E =-.687540E-35  mag=    28.0000

       N       E                     dE             d eps       ncg     rms          rms(c)
...
DAV:   9    -0.967134705544E+03    0.26794E-02   -0.75365E-03  3040   0.399E-01    0.163E-01
DAV:  10    -0.967134098146E+03    0.60740E-03   -0.44669E-03  2488   0.198E-01    0.144E-01
DAV:  11    -0.967133728595E+03    0.36955E-03   -0.56327E-04  1328   0.978E-02    0.115E-01
DAV:  12    -0.967133410434E+03    0.31816E-03   -0.25603E-03  2160   0.145E-01    0.125E-01
DAV:  13    -0.967133153868E+03    0.25657E-03   -0.75248E-04  1352   0.162E-01    0.108E-01
DAV:  14    -0.967133234600E+03   -0.80732E-04   -0.18829E-03  2000   0.101E-01
   1 F= -.96713323E+03 E0= -.96713323E+03  d E =-.687540E-35  mag=    28.0000

  free  energy   TOTEN  =      -967.13323460 eV
  energy  without entropy=     -967.13323460  energy(sigma->0) =     -967.13323460
```

It started from the perfect crystal's positions, with the bonds round one or two ions bent to hold the extra charge, slightly shaken. In 23 steps F fell by 4.67 eV, E0 ended at −967.1332 eV, and the largest force ended at 0.103 eV/Å. The cell's moment is 28.00 μB, against 24.00 without the defect. The relaxation and the second sampling of k took 206 min of wall time on 16 CPU cores.

Its atoms are F 1 to 72, S 73 to 84, Ca 85 to 95, Sc 96 to 103 and Cr 104 to 112. These are the relaxed atoms nearest to the defect, and any others that moved far, with the moments that VASP found in their spheres.

| Atom | From the defect (Å) | Offset x, y, z (Å) | Moved (Å) | Moment (μB) |
|---|---|---|---|---|
| Cr104 (the defect's) | 0.00 | 0.00 0.00 0.00 | 0.56 | 2.71 |
| F48 | 1.90 | −1.43 1.17 −0.41 | 0.74 | 0.01 |
| F19 | 1.91 | 0.99 1.08 −1.22 | 0.81 | 0.01 |
| F17 | 1.93 | 0.45 0.64 1.76 | 0.47 | 0.02 |
| F47 | 1.94 | −1.33 −1.21 0.73 | 0.40 | 0.01 |
| F8 | 1.98 | −0.30 −1.06 −1.65 | 0.17 | 0.01 |
| F36 | 1.98 | 1.42 −1.33 0.38 | 0.23 | 0.01 |
| Cr112 | 2.98 | −1.66 −2.29 −0.91 | 0.23 | 2.70 |
| F15 | 3.19 | 2.95 1.17 0.30 | 0.49 | 0.00 |
| F43 | 3.28 | −2.86 −0.89 −1.33 | 0.33 | 0.01 |
| S73 | 3.41 | 0.18 3.39 0.35 | 0.21 | 0.03 |
| F27 | 3.51 | −0.26 −3.49 −0.34 | 0.26 | 0.02 |
| F24 | 3.63 | 0.42 −1.68 3.19 | 0.15 | 0.01 |
| Cr106 | 3.64 | 1.63 −3.26 −0.17 | 0.06 | 2.71 |
| F71 | 3.80 | −1.79 1.45 −3.03 | 0.45 | 0.00 |
| Ca89 | 4.07 | −0.08 2.99 −2.77 | 0.40 | 0.00 |
| F18 | 4.38 | 2.34 3.11 −2.00 | 0.65 | 0.00 |

VASP's levels round the last filled one were these, in eV.

```
 spin component 1
 k-point     1 :       0.1880    0.2700    0.2080
  band No.  band energies     occupation
    458       0.3191      1.00000
    459       0.5133      1.00000
    460       0.5571      1.00000
    461       0.6241      1.00000
    462       0.8295      1.00000
    463       1.1306      1.00000
    464       3.3256      0.00000
    465       3.5157      0.00000
    466       3.8649      0.00000
    467       4.0595      0.00000
    468       4.1239      0.00000
    469       4.2198      0.00000
 spin component 2
 k-point     1 :       0.1880    0.2700    0.2080
  band No.  band energies     occupation
    430       0.3092      1.00000
    431       0.4336      1.00000
    432       0.5840      1.00000
    433       0.6741      1.00000
    434       0.8291      1.00000
    435       0.9313      1.00000
    436       1.4812      0.00000
    437       4.2656      0.00000
    438       4.5459      0.00000
    439       4.5770      0.00000
    440       4.6244      0.00000
    441       4.7025      0.00000
```

The mean potential at the atoms differs from the perfect cell's so that −0.001 eV is added to each, and the perfect cell's highest filled level, 1.258 eV, is taken away. The shares are from VASP's projections on the atoms.

| Spin | Band | Level (eV) | Filling | Atoms spanned | Largest shares |
|---|---|---|---|---|---|
| up | 463 | −0.13 | 1.00 | 11.2 | S81 12%, S82 11%, S75 11% |
| up | 464 | 2.07 | 0.00 | 1.8 | Cr104 74%, Cr106 5%, Cr107 4% |
| up | 465 | 2.26 | 0.00 | 2.3 | Cr104 64%, Cr106 16%, F47 4% |
| down | 435 | −0.33 | 1.00 | 11.3 | S82 13%, S74 12%, S80 12% |
| down | 436 | 0.22 | 0.00 | 10.6 | S82 13%, S81 13%, S76 12% |

The defect, or an ion beside it, has taken one or more electrons from the host, each of which leaves a hole. The orbital that holds the hole, or part of it, spans 10.6 atoms and lies near the valence band's edge, so the hole has gone to the band. From this start the defect doesn't localise that carrier, so this isn't counted as a charge state of its own. The carrier is taken as free, which leaves out any weaker binding.

##### Charge +1

VASP printed this energy after each step of the relaxation, in eV, and then these last iterations.

```
   1 F= -.96160890E+03 E0= -.96160890E+03  d E =-.112843E-06  mag=    26.9995
   1 F= -.96395361E+03 E0= -.96395255E+03  d E =-.211690E-02  mag=    13.1233
   1 F= -.96413724E+03 E0= -.96413719E+03  d E =-.958207E-04  mag=    27.0000
   1 F= -.96457114E+03 E0= -.96457114E+03  d E =-.139864E-09  mag=    27.0000
   1 F= -.96470673E+03 E0= -.96470673E+03  d E =-.282674E-09  mag=    27.0000
   1 F= -.96478183E+03 E0= -.96478183E+03  d E =-.387669E-12  mag=    27.0001
   1 F= -.96481816E+03 E0= -.96481816E+03  d E =-.407537E-19  mag=    27.0001
   1 F= -.96488175E+03 E0= -.96488175E+03  d E =-.404137E-28  mag=    26.9999
   1 F= -.96490159E+03 E0= -.96490159E+03  d E =-.149841E-19  mag=    26.9969
   1 F= -.96494630E+03 E0= -.96494630E+03  d E =-.955521E-24  mag=    27.0000
   1 F= -.96502100E+03 E0= -.96502100E+03  d E =-.286043E-18  mag=    27.0000
   1 F= -.96514280E+03 E0= -.96514280E+03  d E =-.417072E-24  mag=    27.0002
   1 F= -.96522857E+03 E0= -.96522857E+03  d E =-.475966E-16  mag=    27.0000
   1 F= -.96525328E+03 E0= -.96525328E+03  d E =-.317487E-64  mag=    27.0000
   1 F= -.96529007E+03 E0= -.96529007E+03  d E =-.582836-108  mag=    27.0000
   1 F= -.96531290E+03 E0= -.96531290E+03  d E =-.669600-109  mag=    27.0000
   1 F= -.96532771E+03 E0= -.96532771E+03  d E =-.238632E-80  mag=    27.0000
   1 F= -.96533529E+03 E0= -.96533529E+03  d E =-.875482E-92  mag=    27.0000
   1 F= -.96534411E+03 E0= -.96534411E+03  d E =-.450230E-87  mag=    27.0000
   1 F= -.96534218E+03 E0= -.96534218E+03  d E =-.209464E-81  mag=    27.0000
   1 F= -.96535083E+03 E0= -.96535083E+03  d E =-.409910E-90  mag=    27.0000
   1 F= -.96535133E+03 E0= -.96535133E+03  d E =-.398252E-91  mag=    27.0000
   1 F= -.96535714E+03 E0= -.96535714E+03  d E =-.848040E-85  mag=    27.0000
   1 F= -.96536022E+03 E0= -.96536022E+03  d E =-.196763E-87  mag=    27.0000
   1 F= -.96536360E+03 E0= -.96536360E+03  d E =-.142466E-90  mag=    27.0000
   1 F= -.96537008E+03 E0= -.96537008E+03  d E =-.412122E-93  mag=    27.0000

       N       E                     dE             d eps       ncg     rms          rms(c)
...
DAV:   6    -0.965375662804E+03    0.77381E-02   -0.48762E-02  3168   0.656E-01    0.698E-01
DAV:   7    -0.965372438394E+03    0.32244E-02   -0.30165E-02  3056   0.526E-01    0.427E-01
DAV:   8    -0.965371196908E+03    0.12415E-02   -0.62647E-03  2864   0.258E-01    0.271E-01
DAV:   9    -0.965370337841E+03    0.85907E-03   -0.27114E-03  2336   0.250E-01    0.135E-01
DAV:  10    -0.965370217298E+03    0.12054E-03   -0.35218E-03  2464   0.200E-01    0.104E-01
DAV:  11    -0.965370082040E+03    0.13526E-03   -0.76787E-04  1464   0.114E-01
   1 F= -.96537008E+03 E0= -.96537008E+03  d E =-.412122E-93  mag=    27.0000

  free  energy   TOTEN  =      -965.37008204 eV
  energy  without entropy=     -965.37008204  energy(sigma->0) =     -965.37008204
```

It has 3 electrons more than the nominal charges would give. It started from the perfect crystal's positions, with the bonds round one or two ions bent to hold the extra charge, slightly shaken. In 26 steps F fell by 3.76 eV, E0 ended at −965.3701 eV, and the largest force ended at 0.123 eV/Å. The cell's moment is 27.00 μB, against 24.00 without the defect. The relaxation and the second sampling of k took 307 min of wall time on 16 CPU cores.

Its atoms are F 1 to 72, S 73 to 84, Ca 85 to 95, Sc 96 to 103 and Cr 104 to 112. These are the relaxed atoms nearest to the defect, and any others that moved far, with the moments that VASP found in their spheres.

| Atom | From the defect (Å) | Offset x, y, z (Å) | Moved (Å) | Moment (μB) |
|---|---|---|---|---|
| Cr104 (the defect's) | 0.00 | 0.00 0.00 0.00 | 0.48 | 2.72 |
| F17 | 1.90 | 0.26 0.57 1.79 | 0.35 | 0.02 |
| F48 | 1.93 | −1.37 1.19 −0.65 | 0.69 | 0.02 |
| F47 | 1.94 | −1.50 −1.09 0.56 | 0.28 | 0.01 |
| F8 | 1.98 | −0.27 −1.02 −1.68 | 0.19 | 0.01 |
| F36 | 1.99 | 1.21 −1.52 0.46 | 0.19 | 0.01 |
| F15 | 1.99 | 1.83 0.78 −0.13 | 0.54 | 0.00 |
| F19 | 2.84 | 0.81 1.51 −2.26 | 0.27 | 0.00 |
| Cr112 | 3.02 | −1.74 −2.24 −1.04 | 0.12 | 2.70 |
| Ca88 | 3.41 | 2.87 −0.26 1.82 | 0.08 | 0.00 |
| S73 | 3.42 | 0.14 3.41 0.19 | 0.09 | 0.00 |
| F43 | 3.43 | −2.92 −0.88 −1.58 | 0.18 | 0.01 |
| F27 | 3.54 | −0.46 −3.50 −0.35 | 0.18 | 0.02 |
| F24 | 3.62 | 0.21 −1.78 3.14 | 0.09 | 0.01 |
| F54 | 4.95 | −3.39 3.13 −1.80 | 0.34 | 0.00 |

VASP's levels round the last filled one were these, in eV.

```
 spin component 1
 k-point     1 :       0.1880    0.2700    0.2080
  band No.  band energies     occupation
    458       0.7244      1.00000
    459       1.0056      1.00000
    460       1.1162      1.00000
    461       1.1281      1.00000
    462       1.3592      1.00000
    463       1.4703      1.00000
    464       3.0311      0.00000
    465       3.0998      0.00000
    466       3.7257      0.00000
    467       3.9167      0.00000
    468       4.0419      0.00000
    469       4.2655      0.00000
 spin component 2
 k-point     1 :       0.1880    0.2700    0.2080
  band No.  band energies     occupation
    431       0.7145      1.00000
    432       0.9973      1.00000
    433       1.1099      1.00000
    434       1.1234      1.00000
    435       1.3556      1.00000
    436       1.4654      1.00000
    437       4.2761      0.00000
    438       4.4355      0.00000
    439       4.4625      0.00000
    440       4.5079      0.00000
    441       4.5478      0.00000
    442       4.6094      0.00000
```

The mean potential at the atoms differs from the perfect cell's so that +0.020 eV is added to each, and the perfect cell's highest filled level, 1.258 eV, is taken away. The shares are from VASP's projections on the atoms.

| Spin | Band | Level (eV) | Filling | Atoms spanned | Largest shares |
|---|---|---|---|---|---|
| up | 462 | 0.12 | 1.00 | 10.9 | S80 13%, S73 13%, S81 12% |
| up | 463 | 0.23 | 1.00 | 10.5 | S82 14%, S81 14%, S76 14% |
| up | 464 | 1.79 | 0.00 | 1.7 | Cr104 77%, Cr106 6%, F47 5% |
| up | 465 | 1.86 | 0.00 | 1.7 | Cr104 76%, F17 4%, F8 4% |
| up | 466 | 2.49 | 0.00 | 4.1 | Cr112 41%, Cr106 23%, Cr108 11% |
| down | 435 | 0.12 | 1.00 | 10.8 | S80 14%, S73 13%, S81 12% |
| down | 436 | 0.23 | 1.00 | 10.3 | S81 14%, S76 14%, S82 14% |
| down | 437 | 3.04 | 0.00 | 1.3 | Cr104 87%, Cr112 4% |

VASP's potentials at the atoms were these, in eV.

```
       1 -81.6515       2 -81.6470       3 -81.2852       4 -82.2185       5 -82.5060
       6 -81.7567       7 -82.2627       8 -83.5621       9 -81.5365      10 -81.3604
      11 -82.2257      12 -81.6369      13 -81.7388      14 -81.8434      15 -82.8244
      16 -81.7331      17 -83.0087      18 -82.0018      19 -81.4605      20 -81.8877
      21 -81.7839      22 -81.8291      23 -82.2233      24 -81.8044      25 -81.7482
      26 -81.4662      27 -82.7332      28 -81.8683      29 -81.6334      30 -82.7032
      31 -81.6202      32 -82.2771      33 -81.5495      34 -81.5084      35 -81.7660
      36 -83.2224      37 -81.7296      38 -81.5478      39 -81.1683      40 -82.4752
      41 -82.2631      42 -81.9288      43 -82.4963      44 -82.7885      45 -81.5894
      46 -81.2802      47 -83.2123      48 -82.0815      49 -81.4580      50 -81.8784
      51 -82.1103      52 -81.6635      53 -82.0366      54 -82.3013      55 -82.0347
      56 -81.9386      57 -81.7746      58 -81.7053      59 -82.3811      60 -81.6737
      61 -81.7676      62 -81.4395      63 -82.4335      64 -81.8202      65 -81.7203
      66 -82.7462      67 -81.5229      68 -82.1087      69 -81.5692      70 -81.6208
      71 -81.8845      72 -82.0622      73 -92.9576      74 -93.0313      75 -93.0158
      76 -92.9054      77 -92.9859      78 -93.0282      79 -93.1857      80 -92.9889
      81 -92.8911      82 -92.9418      83 -93.1086      84 -92.9207      85 -49.8468
      86 -49.8259      87 -49.5994      88 -50.8101      89 -50.1419      90 -49.8478
      91 -49.7734      92 -49.7562      93 -50.3528      94 -50.3942      95 -50.1753
      96 -53.5101      97 -53.2821      98 -53.5463      99 -53.5835     100 -53.4642
     101 -53.4654     102 -53.4890     103 -53.8635     104-161.6273     105-159.9970
     106-160.9422     107-160.1115     108-160.5549     109-160.0560     110-160.6112
     111-159.9005     112-160.8435
```

The point-charge model gives +0.273 eV for the images. Beyond 6.26 Å the 43 far atoms' potentials differ from the model's by +0.019 V, with a scatter of 0.064 V. So E_corr = 0.273 − (+1)(0.019) = +0.253 eV.

E_defect − E_perfect = −965.3701 − (−961.1503) = −4.220 eV.

With the second sampling of k the same atoms gave this.

```
   1 F= -.96534077E+03 E0= -.96534077E+03  d E =-.380873E-32  mag=    26.9999
```

There the difference is −965.3408 − (−961.1209) = −4.220 eV. The error bar is √(0.000² + 0.064² + 0.013²), which is rounded to 0.07 eV.

Against the pure elements, with E_F = 0, E_f = −4.220 + (0.253) + (−6.749) − (−11.787) + (+1)(1.318) = 2.39 ± 0.07 eV. It becomes 2.39 + (−8.35) − (−7.71) = 1.76 eV when F-rich and 2.39 + (−5.88) − (−4.02) = 0.53 eV when F-poor.

##### Charge 0

VASP printed this energy after each step of the relaxation, in eV, and then these last iterations.

```
   1 F= -.95796048E+03 E0= -.95796048E+03  d E =-.274507E-05  mag=    27.9906
   1 F= -.96168523E+03 E0= -.96168523E+03  d E =-.961685E+03  mag=    27.9962
   2 F= -.96280382E+03 E0= -.96280382E+03  d E =-.962804E+03  mag=    28.0041
   3 F= -.96310126E+03 E0= -.96310126E+03  d E =-.963101E+03  mag=    27.9998
   4 F= -.96299715E+03 E0= -.96299715E+03  d E =-.962997E+03  mag=    28.0004
   5 F= -.96323491E+03 E0= -.96323491E+03  d E =-.963235E+03  mag=    28.0000
   6 F= -.96325612E+03 E0= -.96325612E+03  d E =-.963256E+03  mag=    27.9995
   7 F= -.96327391E+03 E0= -.96327391E+03  d E =-.963274E+03  mag=    27.9990
   8 F= -.96327492E+03 E0= -.96327492E+03  d E =-.963275E+03  mag=    27.9999
   9 F= -.96327910E+03 E0= -.96327910E+03  d E =-.963279E+03  mag=    28.0000
  10 F= -.96328138E+03 E0= -.96328138E+03  d E =-.963281E+03  mag=    27.9995
  11 F= -.96328366E+03 E0= -.96328366E+03  d E =-.963284E+03  mag=    28.0000
  12 F= -.96328313E+03 E0= -.96328313E+03  d E =-.963283E+03  mag=    28.0001
  13 F= -.96328360E+03 E0= -.96328360E+03  d E =-.963284E+03  mag=    28.0002
  14 F= -.96328490E+03 E0= -.96328490E+03  d E =-.963285E+03  mag=    28.0002
  15 F= -.96328535E+03 E0= -.96328535E+03  d E =-.963285E+03  mag=    27.9999
  16 F= -.96328572E+03 E0= -.96328572E+03  d E =-.963286E+03  mag=    27.9998
  17 F= -.96328562E+03 E0= -.96328562E+03  d E =-.963286E+03  mag=    28.0000
   1 F= -.96328587E+03 E0= -.96328587E+03  d E =-.150925E-64  mag=    28.0000

       N       E                     dE             d eps       ncg     rms          rms(c)
...
DAV:   3    -0.963298946799E+03    0.40350E-01   -0.40365E-02  2840   0.107E+00    0.849E-01
DAV:   4    -0.963284864617E+03    0.14082E-01   -0.67627E-02  2712   0.112E+00    0.290E-01
DAV:   5    -0.963286732227E+03   -0.18676E-02   -0.21080E-02  2856   0.398E-01    0.304E-01
DAV:   6    -0.963286506082E+03    0.22615E-03   -0.19258E-03  2248   0.142E-01    0.234E-01
DAV:   7    -0.963285947058E+03    0.55902E-03   -0.24297E-03  2448   0.174E-01    0.125E-01
DAV:   8    -0.963285870062E+03    0.76995E-04   -0.64816E-04  1328   0.984E-02
   1 F= -.96328587E+03 E0= -.96328587E+03  d E =-.150925E-64  mag=    28.0000

  free  energy   TOTEN  =      -963.28587006 eV
  energy  without entropy=     -963.28587006  energy(sigma->0) =     -963.28587006
```

It has 4 electrons more than the nominal charges would give. It started from PET-MAD's structure, with the bonds round one or two ions bent to hold the extra charge, slightly shaken. In 19 steps F fell by 5.33 eV, E0 ended at −963.2859 eV, and the largest force ended at 0.036 eV/Å. The cell's moment is 28.00 μB, against 24.00 without the defect. The relaxation and the second sampling of k took 114 min of wall time on 16 CPU cores.

Its atoms are F 1 to 72, S 73 to 84, Ca 85 to 95, Sc 96 to 103 and Cr 104 to 112. These are the relaxed atoms nearest to the defect, and any others that moved far, with the moments that VASP found in their spheres.

| Atom | From the defect (Å) | Offset x, y, z (Å) | Moved (Å) | Moment (μB) |
|---|---|---|---|---|
| Cr104 (the defect's) | 0.00 | 0.00 0.00 0.00 | 0.25 | 3.50 |
| F48 | 2.02 | −1.50 1.14 −0.73 | 0.26 | 0.00 |
| F19 | 2.05 | 0.92 0.93 −1.58 | 0.37 | 0.00 |
| F47 | 2.08 | −1.50 −1.29 0.66 | 0.11 | 0.01 |
| F36 | 2.19 | 1.40 −1.63 0.41 | 0.24 | 0.01 |
| F17 | 2.19 | 0.60 0.25 2.09 | 0.15 | 0.02 |
| F8 | 2.34 | −0.35 −1.44 −1.82 | 0.24 | 0.02 |
| F15 | 2.76 | 2.64 0.78 0.25 | 0.20 | 0.01 |
| S73 | 3.09 | 0.24 3.06 0.40 | 0.15 | 0.00 |
| Cr112 | 3.14 | −1.68 −2.50 −0.90 | 0.11 | 2.71 |
| F43 | 3.47 | −2.91 −1.17 −1.49 | 0.13 | 0.01 |
| Sc99 | 3.59 | 3.03 0.88 −1.71 | 0.05 | 0.00 |
| Ca88 | 3.59 | 2.92 −0.53 2.02 | 0.06 | 0.00 |
| Ca89 | 3.70 | −0.39 2.62 −2.58 | 0.16 | 0.00 |

VASP's levels round the last filled one were these, in eV.

```
 spin component 1
 k-point     1 :       0.1880    0.2700    0.2080
  band No.  band energies     occupation
    459       1.0201      1.00000
    460       1.0435      1.00000
    461       1.2117      1.00000
    462       1.3391      1.00000
    463       1.4534      1.00000
    464       1.9283      1.00000
    465       3.9203      0.00000
    466       4.0678      0.00000
    467       4.1521      0.00000
    468       4.2813      0.00000
    469       4.4262      0.00000
    470       4.4727      0.00000
 spin component 2
 k-point     1 :       0.1880    0.2700    0.2080
  band No.  band energies     occupation
    431       0.5918      1.00000
    432       0.8970      1.00000
    433       0.9603      1.00000
    434       1.0389      1.00000
    435       1.2475      1.00000
    436       1.3472      1.00000
    437       4.4703      0.00000
    438       4.7403      0.00000
    439       4.8944      0.00000
    440       4.9449      0.00000
    441       5.0096      0.00000
    442       5.0841      0.00000
```

The mean potential at the atoms differs from the perfect cell's so that −0.018 eV is added to each, and the perfect cell's highest filled level, 1.258 eV, is taken away. The shares are from VASP's projections on the atoms.

| Spin | Band | Level (eV) | Filling | Atoms spanned | Largest shares |
|---|---|---|---|---|---|
| up | 463 | 0.18 | 1.00 | 2.5 | Cr104 62%, S81 10%, S73 8% |
| up | 464 | 0.65 | 1.00 | 1.3 | Cr104 87%, F17 3%, F8 3% |
| up | 465 | 2.64 | 0.00 | 4.5 | Cr106 36%, Cr108 23%, Cr112 18% |
| down | 436 | 0.07 | 1.00 | 9.9 | S76 16%, S82 16%, S81 11% |
| down | 437 | 3.19 | 0.00 | 12.2 | S79 14%, S73 10%, S83 10% |

E_defect − E_perfect = −963.2859 − (−961.1503) = −2.136 eV.

With the second sampling of k the same atoms gave this.

```
   1 F= -.96325560E+03 E0= -.96325560E+03  d E =-.153395E-30  mag=    27.9999
```

There the difference is −963.2556 − (−961.1209) = −2.135 eV. The error bar is √(0.001² + 0.002²), which is rounded to 0.01 eV.

Against the pure elements, with E_F = 0, E_f = −2.136 + (−6.749) − (−11.787) = 2.90 ± 0.01 eV. It becomes 2.90 + (−8.35) − (−7.71) = 2.27 eV when F-rich and 2.90 + (−5.88) − (−4.02) = 1.04 eV when F-poor.

##### Its transition levels

Its lowest states cross where E_F = (2.90 − (2.39))/1 = 0.51 eV, from +1 to 0. This leaves out charge −1, for which no run reached a usable energy, and which could add a level or replace one.

#### The Cr-on-Sc antisite, on site Sc1

##### Charge +3

VASP printed this energy after each step of the relaxation, in eV, and then these last iterations.

```
   1 F= -.95963848E+03 E0= -.95963309E+03  d E =-.107738E-01  mag=    27.9990
   1 F= -.95940246E+03 E0= -.95940218E+03  d E =-.959402E+03  mag=    27.7723
   1 F= -.96082722E+03 E0= -.96082592E+03  d E =-.261193E-02  mag=    24.0000
   1 F= -.96131447E+03 E0= -.96131447E+03  d E =-.334065E-12  mag=    24.0000
   1 F= -.96142064E+03 E0= -.96142064E+03  d E =-.199548E-16  mag=    24.0000
   1 F= -.96147597E+03 E0= -.96147597E+03  d E =-.405401E-14  mag=    23.9989
   1 F= -.96150248E+03 E0= -.96150248E+03  d E =-.110116E-17  mag=    24.0003
   1 F= -.96151305E+03 E0= -.96151305E+03  d E =-.978029E-16  mag=    24.0000
   1 F= -.96152625E+03 E0= -.96152625E+03  d E =-.211843E-16  mag=    24.0000
   1 F= -.96132630E+03 E0= -.96132630E+03  d E =-.423692E-10  mag=    25.9984
   1 F= -.96152039E+03 E0= -.96152039E+03  d E =-.192620E-07  mag=    25.9987
   1 F= -.96156624E+03 E0= -.96156624E+03  d E =-.381206E-21  mag=    25.9990
   1 F= -.96161859E+03 E0= -.96161859E+03  d E =-.564291E-18  mag=    25.9993
   1 F= -.96171890E+03 E0= -.96171890E+03  d E =-.227191E-24  mag=    25.9987
   1 F= -.96173646E+03 E0= -.96173646E+03  d E =-.909692E-56  mag=    28.0019
   1 F= -.96176113E+03 E0= -.96176113E+03  d E =-.530321E-71  mag=    28.0000
   1 F= -.96181896E+03 E0= -.96181896E+03  d E =-.134359E-15  mag=    27.9986
   1 F= -.96185701E+03 E0= -.96185701E+03  d E =-.584403E-62  mag=    27.9998
   1 F= -.96187672E+03 E0= -.96187672E+03  d E =-.248169E-58  mag=    28.0000
   1 F= -.96189059E+03 E0= -.96189059E+03  d E =-.206316E-76  mag=    28.0000
   1 F= -.96192152E+03 E0= -.96192152E+03  d E =-.172200E-76  mag=    28.0000
   1 F= -.96191872E+03 E0= -.96191872E+03  d E =-.354843E-70  mag=    28.0000
   1 F= -.96193733E+03 E0= -.96193733E+03  d E =-.258317E-75  mag=    28.0000
   1 F= -.96194054E+03 E0= -.96194054E+03  d E =-.770653E-77  mag=    28.0000
   1 F= -.96194500E+03 E0= -.96194500E+03  d E =-.776884E-78  mag=    28.0000
   1 F= -.96191816E+03 E0= -.96191816E+03  d E =-.575851E-78  mag=    28.0000
   1 F= -.96194810E+03 E0= -.96194810E+03  d E =-.239022E-78  mag=    27.9994
   1 F= -.96194250E+03 E0= -.96194250E+03  d E =-.860343E-76  mag=    28.0000
   1 F= -.96194902E+03 E0= -.96194902E+03  d E =-.308664E-80  mag=    28.0000

       N       E                     dE             d eps       ncg     rms          rms(c)
...
DAV:   9    -0.961950742322E+03    0.89182E-03   -0.14808E-02  3144   0.366E-01    0.335E-01
DAV:  10    -0.961950291371E+03    0.45095E-03   -0.29355E-03  2560   0.150E-01    0.271E-01
DAV:  11    -0.961949746763E+03    0.54461E-03   -0.41541E-04  1128   0.110E-01    0.202E-01
DAV:  12    -0.961948735292E+03    0.10115E-02   -0.59534E-03  2720   0.299E-01    0.118E-01
DAV:  13    -0.961949055967E+03   -0.32067E-03   -0.32823E-03  2344   0.133E-01    0.114E-01
DAV:  14    -0.961949017190E+03    0.38777E-04   -0.25580E-04  1080   0.789E-02
   1 F= -.96194902E+03 E0= -.96194902E+03  d E =-.308664E-80  mag=    28.0000

  free  energy   TOTEN  =      -961.94901719 eV
  energy  without entropy=     -961.94901719  energy(sigma->0) =     -961.94901719
```

It started from the perfect crystal's positions, slightly shaken. In 29 steps F fell by 2.31 eV, E0 ended at −961.9490 eV, and the largest force ended at 0.071 eV/Å. The cell's moment is 28.00 μB, against 24.00 without the defect. The relaxation and the second sampling of k took 346 min of wall time on 16 CPU cores.

Its atoms are F 1 to 72, S 73 to 84, Ca 85 to 96, Sc 97 to 103 and Cr 104 to 112. These are the relaxed atoms nearest to the defect, and any others that moved far, with the moments that VASP found in their spheres.

| Atom | From the defect (Å) | Offset x, y, z (Å) | Moved (Å) | Moment (μB) |
|---|---|---|---|---|
| Cr104 (the defect's) | 0.00 | 0.00 0.00 0.00 | 0.12 | 2.72 |
| F26 | 1.90 | 1.47 1.11 −0.43 | 0.07 | 0.01 |
| F69 | 1.90 | 0.12 0.76 1.74 | 0.10 | 0.01 |
| F24 | 1.95 | −1.14 1.52 −0.44 | 0.06 | 0.01 |
| F65 | 1.99 | 1.44 −1.24 0.59 | 0.22 | 0.01 |
| F61 | 1.99 | −1.60 −1.16 0.25 | 0.15 | 0.01 |
| F32 | 2.00 | 0.02 −0.62 −1.90 | 0.12 | 0.02 |
| F31 | 3.39 | −2.91 0.62 1.63 | 0.06 | 0.01 |
| F9 | 3.43 | −1.54 −1.25 2.80 | 0.07 | 0.01 |
| Ca93 | 3.48 | 2.01 2.31 1.65 | 0.05 | 0.00 |
| F22 | 3.57 | 0.46 3.52 0.42 | 0.09 | 0.01 |
| F36 | 3.66 | −0.06 1.76 −3.20 | 0.07 | 0.01 |
| Ca88 | 3.66 | 1.41 2.87 −1.79 | 0.16 | 0.00 |
| Cr109 | 3.67 | −3.04 −1.25 1.64 | 0.06 | 2.71 |
| S82 | 4.67 | −0.41 −4.59 −0.73 | 0.60 | 0.28 |
| S78 | 4.95 | −4.04 −2.52 −1.36 | 0.97 | 0.00 |
| S81 | 5.17 | 2.77 −3.10 −3.06 | 0.40 | 0.01 |
| S80 | 5.21 | 1.58 −4.93 −0.52 | 0.35 | 0.14 |
| S75 | 5.87 | −3.77 −3.10 −3.26 | 0.38 | −0.01 |
| S74 | 6.37 | −4.89 −4.08 −0.25 | 1.03 | 0.02 |
| S76 | 6.59 | 0.55 6.48 −1.05 | 0.92 | 0.06 |
| S77 | 7.37 | 5.93 −3.48 −2.65 | 0.46 | 0.02 |

VASP's levels round the last filled one were these, in eV.

```
 spin component 1
 k-point     1 :       0.1880    0.2700    0.2080
  band No.  band energies     occupation
    457       0.0024      1.00000
    458       0.0535      1.00000
    459       0.0745      1.00000
    460       0.0926      1.00000
    461       0.1294      1.00000
    462       0.2362      1.00000
    463       0.7774      0.00000
    464       2.7711      0.00000
    465       3.1907      0.00000
    466       3.3165      0.00000
    467       3.6689      0.00000
    468       4.1140      0.00000
 spin component 2
 k-point     1 :       0.1880    0.2700    0.2080
  band No.  band energies     occupation
    429      -1.0941      1.00000
    430      -0.8270      1.00000
    431      -0.6729      1.00000
    432      -0.5386      1.00000
    433      -0.1738      1.00000
    434      -0.0594      1.00000
    435       0.7984      0.00000
    436       1.1095      0.00000
    437       2.7909      0.00000
    438       3.2579      0.00000
    439       3.4167      0.00000
    440       3.7714      0.00000
```

The mean potential at the atoms differs from the perfect cell's so that −0.066 eV is added to each, and the perfect cell's highest filled level, 1.258 eV, is taken away. The shares are from VASP's projections on the atoms.

| Spin | Band | Level (eV) | Filling | Atoms spanned | Largest shares |
|---|---|---|---|---|---|
| up | 462 | −1.09 | 1.00 | 11.7 | S82 17%, S83 13%, S80 12% |
| up | 463 | −0.55 | 0.00 | 7.9 | S76 22%, S74 18%, S77 17% |
| up | 464 | 1.45 | 0.00 | 4.8 | S78 33%, S77 21%, S74 18% |
| up | 465 | 1.87 | 0.00 | 11.6 | S73 14%, S83 11%, S80 10% |
| up | 466 | 1.99 | 0.00 | 9 | S83 17%, S84 16%, S82 13% |
| up | 467 | 2.35 | 0.00 | 11 | S80 14%, S73 13%, S74 13% |
| down | 434 | −1.38 | 1.00 | 8.5 | S81 21%, S84 18%, S73 13% |
| down | 435 | −0.53 | 0.00 | 7 | S76 26%, S74 17%, S77 16% |
| down | 437 | 1.47 | 0.00 | 4.7 | S78 33%, S77 21%, S74 18% |
| down | 438 | 1.93 | 0.00 | 10.8 | S73 18%, S74 12%, S77 10% |
| down | 439 | 2.09 | 0.00 | 7.7 | S84 20%, S83 18%, S82 15% |
| down | 440 | 2.45 | 0.00 | 11 | S73 14%, S80 12%, S74 11% |

The defect, or an ion beside it, has taken one or more electrons from the host, each of which leaves a hole. The orbital that holds the hole, or part of it, spans 7.9 atoms and lies near the valence band's edge, so the hole has gone to the band. From this start the defect doesn't localise that carrier, so this isn't counted as a charge state of its own. The carrier is taken as free, which leaves out any weaker binding.

##### Charge +2

VASP printed this energy after each step of the relaxation, in eV, and then these last iterations.

```
   1 F= -.95802306E+03 E0= -.95802306E+03  d E =-.682745E-05  mag=    24.9999
   1 F= -.96041339E+03 E0= -.96041339E+03  d E =-.960413E+03  mag=    28.9763
   2 F= -.96051451E+03 E0= -.96051451E+03  d E =-.960515E+03  mag=    28.9795
   3 F= -.96078303E+03 E0= -.96078303E+03  d E =-.960783E+03  mag=    28.9715
   4 F= -.96084391E+03 E0= -.96084391E+03  d E =-.960844E+03  mag=    28.9981
   5 F= -.96090714E+03 E0= -.96090714E+03  d E =-.960907E+03  mag=    29.0001
   6 F= -.96097785E+03 E0= -.96097785E+03  d E =-.960978E+03  mag=    29.0019
   7 F= -.96100772E+03 E0= -.96100772E+03  d E =-.961008E+03  mag=    28.9978
   8 F= -.96106363E+03 E0= -.96106363E+03  d E =-.961064E+03  mag=    28.9981
   9 F= -.96107720E+03 E0= -.96107720E+03  d E =-.961077E+03  mag=    28.9991
  10 F= -.96111493E+03 E0= -.96111493E+03  d E =-.961115E+03  mag=    29.0009
  11 F= -.96114699E+03 E0= -.96114699E+03  d E =-.961147E+03  mag=    29.0011
  12 F= -.96116141E+03 E0= -.96116141E+03  d E =-.961161E+03  mag=    28.9997
  13 F= -.96117227E+03 E0= -.96117227E+03  d E =-.961172E+03  mag=    29.0000
  14 F= -.96118340E+03 E0= -.96118340E+03  d E =-.961183E+03  mag=    29.0005
  15 F= -.96119276E+03 E0= -.96119276E+03  d E =-.961193E+03  mag=    29.0003
  16 F= -.96119715E+03 E0= -.96119715E+03  d E =-.961197E+03  mag=    28.9998
  17 F= -.96120028E+03 E0= -.96120028E+03  d E =-.961200E+03  mag=    29.0006
  18 F= -.96120255E+03 E0= -.96120255E+03  d E =-.961203E+03  mag=    29.0005
   1 F= -.96120567E+03 E0= -.96120567E+03  d E =-.361559E-36  mag=    29.0000
   1 F= -.96114881E+03 E0= -.96114881E+03  d E =-.429897E-14  mag=    28.9987
   1 F= -.96124822E+03 E0= -.96124822E+03  d E =-.596875E-53  mag=    27.0002
   1 F= -.96121199E+03 E0= -.96121199E+03  d E =-.330982E-50  mag=    25.0000
   1 F= -.96121909E+03 E0= -.96121909E+03  d E =-.111536E-51  mag=    25.0000
   1 F= -.96113287E+03 E0= -.96113287E+03  d E =-.457325E-24  mag=    24.9997
   1 F= -.96121341E+03 E0= -.96121341E+03  d E =-.500789E-36  mag=    25.0000
   1 F= -.96120942E+03 E0= -.96120942E+03  d E =-.532294E-16  mag=    25.0000
   1 F= -.96120707E+03 E0= -.96120707E+03  d E =-.105120E-17  mag=    25.0000
   1 F= -.96121822E+03 E0= -.96121822E+03  d E =-.877074E-15  mag=    25.0000
   1 F= -.96121566E+03 E0= -.96121566E+03  d E =-.728395E-33  mag=    25.0000
   1 F= -.96124800E+03 E0= -.96124800E+03  d E =-.443625E-25  mag=    27.0000
   1 F= -.96125285E+03 E0= -.96125285E+03  d E =-.961253E+03  mag=    27.0000
   2 F= -.96125538E+03 E0= -.96125538E+03  d E =-.961255E+03  mag=    27.0000
   3 F= -.96125697E+03 E0= -.96125697E+03  d E =-.961257E+03  mag=    27.0000
   4 F= -.96125793E+03 E0= -.96125793E+03  d E =-.961258E+03  mag=    27.0000
   1 F= -.96125766E+03 E0= -.96125766E+03  d E =-.695803E-46  mag=    27.0000
   1 F= -.96125773E+03 E0= -.96125773E+03  d E =-.227738E-48  mag=    27.0000

       N       E                     dE             d eps       ncg     rms          rms(c)
...
DAV:   4    -0.961259074505E+03    0.10966E-01   -0.64591E-02  2720   0.870E-01    0.342E-01
DAV:   5    -0.961260041001E+03   -0.96650E-03   -0.16323E-02  2800   0.311E-01    0.374E-01
DAV:   6    -0.961259392290E+03    0.64871E-03   -0.17832E-03  2072   0.137E-01    0.283E-01
DAV:   7    -0.961258366054E+03    0.10262E-02   -0.24074E-03  2320   0.149E-01    0.182E-01
DAV:   8    -0.961257734031E+03    0.63202E-03   -0.17538E-03  1784   0.148E-01    0.825E-02
DAV:   9    -0.961257727066E+03    0.69651E-05   -0.10099E-03  1568   0.121E-01
   1 F= -.96125773E+03 E0= -.96125773E+03  d E =-.227738E-48  mag=    27.0000

  free  energy   TOTEN  =      -961.25772707 eV
  energy  without entropy=     -961.25772707  energy(sigma->0) =     -961.25772707
```

It started from the perfect crystal's positions, with the bonds round one or two ions bent to hold the extra charge, slightly shaken. In 37 steps F fell by 3.23 eV, E0 ended at −961.2577 eV, and the largest force ended at 0.038 eV/Å. The cell's moment is 27.00 μB, against 24.00 without the defect. The last 7 of those steps, a run of their own, and the second sampling of k took 31 min of wall time on 16 CPU cores.

Its atoms are F 1 to 72, S 73 to 84, Ca 85 to 96, Sc 97 to 103 and Cr 104 to 112. These are the relaxed atoms nearest to the defect, and any others that moved far, with the moments that VASP found in their spheres.

| Atom | From the defect (Å) | Offset x, y, z (Å) | Moved (Å) | Moment (μB) |
|---|---|---|---|---|
| Cr104 (the defect's) | 0.00 | 0.00 0.00 0.00 | 0.14 | 2.72 |
| F26 | 1.90 | 1.46 1.14 −0.42 | 0.05 | 0.01 |
| F69 | 1.90 | 0.12 0.75 1.74 | 0.10 | 0.01 |
| F24 | 1.94 | −1.15 1.51 −0.43 | 0.06 | 0.01 |
| F61 | 1.98 | −1.59 −1.16 0.25 | 0.18 | 0.01 |
| F65 | 1.99 | 1.46 −1.21 0.60 | 0.18 | 0.02 |
| F32 | 1.99 | 0.02 −0.57 −1.91 | 0.10 | 0.02 |
| F31 | 3.39 | −2.90 0.61 1.63 | 0.05 | 0.01 |
| F9 | 3.44 | −1.55 −1.25 2.81 | 0.09 | 0.01 |
| Ca93 | 3.47 | 2.00 2.30 1.67 | 0.05 | 0.00 |
| F22 | 3.58 | 0.44 3.52 0.45 | 0.07 | 0.01 |
| Cr109 | 3.67 | −3.04 −1.26 1.63 | 0.07 | 2.71 |
| Cr107 | 3.68 | −1.46 3.37 0.16 | 0.04 | 2.71 |
| F36 | 3.68 | −0.06 1.79 −3.21 | 0.03 | 0.01 |
| S82 | 4.65 | −0.56 −4.55 −0.79 | 0.55 | −0.25 |
| S78 | 5.18 | −4.00 −3.08 −1.18 | 0.40 | 0.00 |
| S76 | 6.62 | 0.26 6.57 −0.81 | 0.61 | 0.25 |
| S74 | 6.76 | 2.27 6.35 −0.48 | 0.38 | 0.13 |

VASP's levels round the last filled one were these, in eV.

```
 spin component 1
 k-point     1 :       0.1880    0.2700    0.2080
  band No.  band energies     occupation
    457      -0.0043      1.00000
    458       0.0270      1.00000
    459       0.0633      1.00000
    460       0.1216      1.00000
    461       0.2555      1.00000
    462       0.5428      1.00000
    463       1.3116      0.00000
    464       3.4980      0.00000
    465       3.6277      0.00000
    466       3.7725      0.00000
    467       4.0032      0.00000
    468       4.1009      0.00000
 spin component 2
 k-point     1 :       0.1880    0.2700    0.2080
  band No.  band energies     occupation
    430      -0.4924      1.00000
    431      -0.2936      1.00000
    432      -0.1222      1.00000
    433       0.0838      1.00000
    434       0.2018      1.00000
    435       0.5326      1.00000
    436       1.2955      0.00000
    437       3.5597      0.00000
    438       3.6077      0.00000
    439       3.7775      0.00000
    440       3.9915      0.00000
    441       4.5029      0.00000
```

The mean potential at the atoms differs from the perfect cell's so that −0.055 eV is added to each, and the perfect cell's highest filled level, 1.258 eV, is taken away. The shares are from VASP's projections on the atoms.

| Spin | Band | Level (eV) | Filling | Atoms spanned | Largest shares |
|---|---|---|---|---|---|
| up | 462 | −0.77 | 1.00 | 9.6 | S76 17%, S77 16%, S74 13% |
| up | 463 | 0.00 | 0.00 | 4.7 | S82 36%, S80 20%, S83 16% |
| up | 464 | 2.18 | 0.00 | 5.8 | S78 25%, S77 22%, S74 17% |
| up | 465 | 2.31 | 0.00 | 10.3 | S84 15%, S80 12%, S73 11% |
| up | 466 | 2.46 | 0.00 | 11.1 | S84 13%, S74 12%, S76 11% |
| down | 435 | −0.78 | 1.00 | 8.3 | S82 19%, S83 16%, S79 15% |
| down | 436 | −0.02 | 0.00 | 4.7 | S76 36%, S74 20%, S77 18% |
| down | 437 | 2.25 | 0.00 | 10.8 | S78 14%, S77 13%, S74 11% |
| down | 438 | 2.29 | 0.00 | 10.1 | S84 15%, S83 13%, S78 11% |
| down | 439 | 2.46 | 0.00 | 10.9 | S82 14%, S79 12%, S83 12% |

The defect, or an ion beside it, has taken one or more electrons from the host, each of which leaves a hole. The orbital that holds the hole, or part of it, spans 4.7 atoms and lies near the valence band's edge, so the hole has gone to the band. From this start the defect doesn't localise that carrier, so this isn't counted as a charge state of its own. The carrier is taken as free, which leaves out any weaker binding.

##### Charge +1

VASP printed this energy after each step of the relaxation, in eV, and then these last iterations.

```
   1 F= -.95708591E+03 E0= -.95708591E+03  d E =-.522573E-07  mag=    25.9964
   1 F= -.95843450E+03 E0= -.95843450E+03  d E =-.958434E+03  mag=    23.9999
   2 F= -.95821818E+03 E0= -.95821710E+03  d E =-.958218E+03  mag=    24.0164
   3 F= -.95881927E+03 E0= -.95881927E+03  d E =-.958819E+03  mag=    24.0439
   4 F= -.95876433E+03 E0= -.95876433E+03  d E =-.958764E+03  mag=    24.0053
   5 F= -.95885631E+03 E0= -.95885631E+03  d E =-.958856E+03  mag=    24.0089
   6 F= -.95886298E+03 E0= -.95886298E+03  d E =-.958863E+03  mag=    24.0002
   7 F= -.95887576E+03 E0= -.95887576E+03  d E =-.958876E+03  mag=    24.0013
   8 F= -.95887903E+03 E0= -.95887903E+03  d E =-.958879E+03  mag=    24.0004
   9 F= -.95888098E+03 E0= -.95888098E+03  d E =-.958881E+03  mag=    24.0008
  10 F= -.95888073E+03 E0= -.95888073E+03  d E =-.958881E+03  mag=    24.0007
  11 F= -.95888302E+03 E0= -.95888302E+03  d E =-.958883E+03  mag=    24.0003
  12 F= -.95888422E+03 E0= -.95888422E+03  d E =-.958884E+03  mag=    23.9999
  13 F= -.95888510E+03 E0= -.95888510E+03  d E =-.958885E+03  mag=    23.9992
   1 F= -.95888612E+03 E0= -.95888612E+03  d E =-.726966E-15  mag=    24.0000

       N       E                     dE             d eps       ncg     rms          rms(c)
DAV:   1    -0.958929679098E+03   -0.95893E+03   -0.20570E+00  2288   0.404E+00    0.145E+00
DAV:   2    -0.958919972340E+03    0.97068E-02   -0.16589E-01  2760   0.141E+00    0.111E+00
DAV:   3    -0.958897451378E+03    0.22521E-01   -0.19092E-02  2720   0.672E-01    0.668E-01
DAV:   4    -0.958885215107E+03    0.12236E-01   -0.42332E-02  2648   0.842E-01    0.203E-01
DAV:   5    -0.958886172945E+03   -0.95784E-03   -0.14334E-02  2816   0.320E-01    0.254E-01
DAV:   6    -0.958886120530E+03    0.52415E-04   -0.93283E-04  1496   0.115E-01
   1 F= -.95888612E+03 E0= -.95888612E+03  d E =-.726966E-15  mag=    24.0000

  free  energy   TOTEN  =      -958.88612053 eV
  energy  without entropy=     -958.88612053  energy(sigma->0) =     -958.88612053
```

It started from the perfect crystal's positions, with the bonds round one or two ions bent to hold the extra charge, slightly shaken. In 15 steps F fell by 1.80 eV, E0 ended at −958.8861 eV, and the largest force ended at 0.040 eV/Å. The cell's moment is 24.00 μB, against 24.00 without the defect. The relaxation and the second sampling of k took 124 min of wall time on 16 CPU cores.

Its atoms are F 1 to 72, S 73 to 84, Ca 85 to 96, Sc 97 to 103 and Cr 104 to 112. These are the relaxed atoms nearest to the defect, and any others that moved far, with the moments that VASP found in their spheres.

| Atom | From the defect (Å) | Offset x, y, z (Å) | Moved (Å) | Moment (μB) |
|---|---|---|---|---|
| Cr104 (the defect's) | 0.00 | 0.00 0.00 0.00 | 0.15 | 2.72 |
| F26 | 1.89 | 1.44 1.15 −0.43 | 0.02 | 0.01 |
| F69 | 1.90 | 0.11 0.73 1.75 | 0.09 | 0.01 |
| F24 | 1.94 | −1.16 1.50 −0.42 | 0.07 | 0.01 |
| F32 | 1.98 | 0.02 −0.58 −1.90 | 0.09 | 0.02 |
| F65 | 1.99 | 1.48 −1.20 0.57 | 0.14 | 0.02 |
| F61 | 1.99 | −1.60 −1.16 0.27 | 0.21 | 0.01 |
| F31 | 3.39 | −2.90 0.61 1.65 | 0.06 | 0.01 |
| Ca93 | 3.46 | 1.99 2.28 1.68 | 0.04 | 0.00 |
| F9 | 3.49 | −1.57 −1.25 2.85 | 0.09 | 0.01 |
| F22 | 3.55 | 0.43 3.49 0.49 | 0.03 | 0.01 |
| F36 | 3.65 | −0.07 1.79 −3.18 | 0.02 | 0.01 |
| Cr107 | 3.67 | −1.46 3.36 0.18 | 0.02 | 2.71 |
| Cr109 | 3.68 | −3.05 −1.26 1.64 | 0.10 | 2.71 |

VASP's levels round the last filled one were these, in eV.

```
 spin component 1
 k-point     1 :       0.1880    0.2700    0.2080
  band No.  band energies     occupation
    456       0.3283      1.00000
    457       0.3758      1.00000
    458       0.4117      1.00000
    459       0.5002      1.00000
    460       0.6400      1.00000
    461       0.6842      1.00000
    462       1.2196      0.00000
    463       3.9886      0.00000
    464       4.0305      0.00000
    465       4.0701      0.00000
    466       4.1555      0.00000
    467       4.2128      0.00000
 spin component 2
 k-point     1 :       0.1880    0.2700    0.2080
  band No.  band energies     occupation
    432       0.2429      1.00000
    433       0.2895      1.00000
    434       0.3710      1.00000
    435       0.5680      1.00000
    436       0.8552      1.00000
    437       0.9490      1.00000
    438       3.9992      0.00000
    439       4.2508      0.00000
    440       4.4476      0.00000
    441       4.4721      0.00000
    442       4.5834      0.00000
    443       4.8581      0.00000
```

The mean potential at the atoms differs from the perfect cell's so that −0.037 eV is added to each, and the perfect cell's highest filled level, 1.258 eV, is taken away. The shares are from VASP's projections on the atoms.

| Spin | Band | Level (eV) | Filling | Atoms spanned | Largest shares |
|---|---|---|---|---|---|
| up | 461 | −0.61 | 1.00 | 12.2 | S75 12%, S79 12%, S74 11% |
| up | 462 | −0.08 | 0.00 | 10.8 | S82 16%, S76 12%, S84 11% |
| down | 437 | −0.35 | 1.00 | 1.4 | Cr111 85%, F34 5%, F58 3% |
| down | 438 | 2.70 | 0.00 | 12.6 | S73 11%, S79 11%, S74 10% |

The defect, or an ion beside it, has taken one or more electrons from the host, each of which leaves a hole. The orbital that holds the hole, or part of it, spans 10.8 atoms and lies near the valence band's edge, so the hole has gone to the band. From this start the defect doesn't localise that carrier, so this isn't counted as a charge state of its own. The carrier is taken as free, which leaves out any weaker binding.

##### Charge 0

VASP printed this energy after each step of the relaxation, in eV, and then these last iterations.

```
   1 F= -.95649555E+03 E0= -.95649555E+03  d E =-.154309E-97  mag=    26.9994
   1 F= -.95873237E+03 E0= -.95873237E+03  d E =-.958732E+03  mag=    27.0004
   2 F= -.95885461E+03 E0= -.95885461E+03  d E =-.958855E+03  mag=    27.0000
   3 F= -.95883271E+03 E0= -.95883271E+03  d E =-.958833E+03  mag=    27.0029
   4 F= -.95891989E+03 E0= -.95891989E+03  d E =-.958920E+03  mag=    27.0017
   5 F= -.95891888E+03 E0= -.95891888E+03  d E =-.958919E+03  mag=    26.9998
   6 F= -.95892922E+03 E0= -.95892922E+03  d E =-.958929E+03  mag=    26.9993
   7 F= -.95892825E+03 E0= -.95892825E+03  d E =-.958928E+03  mag=    26.9993
   8 F= -.95893168E+03 E0= -.95893168E+03  d E =-.958932E+03  mag=    27.0006
   9 F= -.95893270E+03 E0= -.95893270E+03  d E =-.958933E+03  mag=    27.0010
  10 F= -.95893391E+03 E0= -.95893391E+03  d E =-.958934E+03  mag=    27.0001
  11 F= -.95893317E+03 E0= -.95893317E+03  d E =-.958933E+03  mag=    26.9998
  12 F= -.95893388E+03 E0= -.95893388E+03  d E =-.958934E+03  mag=    27.0001
   1 F= -.95893474E+03 E0= -.95893474E+03  d E =-.588517E-82  mag=    27.0000

       N       E                     dE             d eps       ncg     rms          rms(c)
...
DAV:   4    -0.958932971328E+03    0.41271E-01   -0.15528E-01  2680   0.163E+00    0.343E-01
DAV:   5    -0.958937397558E+03   -0.44262E-02   -0.54971E-02  2840   0.606E-01    0.431E-01
DAV:   6    -0.958937243603E+03    0.15395E-03   -0.55633E-03  3016   0.211E-01    0.393E-01
DAV:   7    -0.958936585949E+03    0.65765E-03   -0.67542E-04  1336   0.961E-02    0.345E-01
DAV:   8    -0.958934846086E+03    0.17399E-02   -0.97329E-03  2428   0.271E-01    0.149E-01
DAV:   9    -0.958934741931E+03    0.10416E-03   -0.20253E-03  2128   0.142E-01
   1 F= -.95893474E+03 E0= -.95893474E+03  d E =-.588517E-82  mag=    27.0000

  free  energy   TOTEN  =      -958.93474193 eV
  energy  without entropy=     -958.93474193  energy(sigma->0) =     -958.93474193
```

It has 3 electrons more than the nominal charges would give. It started from PET-MAD's structure, with the bonds round one or two ions bent to hold the extra charge, slightly shaken. In 14 steps F fell by 2.44 eV, E0 ended at −958.9347 eV, and the largest force ended at 0.050 eV/Å. The cell's moment is 27.00 μB, against 24.00 without the defect. The relaxation and the second sampling of k took 83 min of wall time on 16 CPU cores.

Its atoms are F 1 to 72, S 73 to 84, Ca 85 to 96, Sc 97 to 103 and Cr 104 to 112. These are the relaxed atoms nearest to the defect, and any others that moved far, with the moments that VASP found in their spheres.

| Atom | From the defect (Å) | Offset x, y, z (Å) | Moved (Å) | Moment (μB) |
|---|---|---|---|---|
| Cr104 (the defect's) | 0.00 | 0.00 0.00 0.00 | 0.15 | 2.72 |
| F26 | 1.90 | 1.42 1.17 −0.44 | 0.02 | 0.01 |
| F69 | 1.90 | 0.11 0.73 1.75 | 0.08 | 0.01 |
| F24 | 1.94 | −1.18 1.48 −0.41 | 0.06 | 0.01 |
| F32 | 1.97 | 0.01 −0.55 −1.90 | 0.10 | 0.02 |
| F61 | 1.98 | −1.59 −1.14 0.28 | 0.24 | 0.02 |
| F65 | 1.98 | 1.49 −1.18 0.57 | 0.13 | 0.02 |
| F31 | 3.39 | −2.90 0.62 1.65 | 0.06 | 0.01 |
| Ca93 | 3.46 | 1.98 2.28 1.69 | 0.04 | 0.00 |
| F9 | 3.50 | −1.58 −1.24 2.87 | 0.11 | 0.01 |
| F22 | 3.55 | 0.41 3.49 0.51 | 0.01 | 0.01 |
| F36 | 3.65 | −0.07 1.81 −3.17 | 0.03 | 0.01 |
| Cr107 | 3.66 | −1.47 3.34 0.19 | 0.02 | 2.71 |
| Cr109 | 3.68 | −3.05 −1.25 1.64 | 0.11 | 2.71 |

VASP's levels round the last filled one were these, in eV.

```
 spin component 1
 k-point     1 :       0.1880    0.2700    0.2080
  band No.  band energies     occupation
    458       0.5565      1.00000
    459       0.8598      1.00000
    460       0.9309      1.00000
    461       0.9821      1.00000
    462       1.1964      1.00000
    463       1.2981      1.00000
    464       3.9080      0.00000
    465       3.9928      0.00000
    466       4.0722      0.00000
    467       4.1254      0.00000
    468       4.3189      0.00000
    469       4.3747      0.00000
 spin component 2
 k-point     1 :       0.1880    0.2700    0.2080
  band No.  band energies     occupation
    431       0.5381      1.00000
    432       0.8497      1.00000
    433       0.9242      1.00000
    434       0.9750      1.00000
    435       1.1945      1.00000
    436       1.2916      1.00000
    437       4.4087      0.00000
    438       4.6677      0.00000
    439       4.8236      0.00000
    440       4.8929      0.00000
    441       5.0275      0.00000
    442       5.0711      0.00000
```

The mean potential at the atoms differs from the perfect cell's so that −0.018 eV is added to each, and the perfect cell's highest filled level, 1.258 eV, is taken away. The shares are from VASP's projections on the atoms.

| Spin | Band | Level (eV) | Filling | Atoms spanned | Largest shares |
|---|---|---|---|---|---|
| up | 463 | 0.02 | 1.00 | 9 | S82 23%, S76 13%, S84 10% |
| up | 464 | 2.63 | 0.00 | 4.9 | Cr106 37%, Cr104 19%, Cr108 13% |
| down | 436 | 0.02 | 1.00 | 8.8 | S82 23%, S76 13%, S84 10% |
| down | 437 | 3.13 | 0.00 | 12.4 | S73 13%, S79 11%, S77 10% |

E_defect − E_perfect = −958.9347 − (−961.1503) = 2.216 eV.

With the second sampling of k the same atoms gave this.

```
   1 F= -.95890403E+03 E0= -.95890403E+03  d E =-.381788E-20  mag=    27.0000
```

There the difference is −958.9040 − (−961.1209) = 2.217 eV. The error bar is √(0.001² + 0.001²), which is rounded to 0.01 eV.

Against the pure elements, with E_F = 0, E_f = 2.216 + (−11.084) − (−11.787) = 2.92 ± 0.01 eV. It becomes 2.92 + (−10.33) − (−7.71) = 0.30 eV when F-rich and 2.92 + (−6.64) − (−4.02) = 0.30 eV when F-poor.

##### Charge −1

VASP printed this energy after each step of the relaxation, in eV, and then these last iterations.

```
   1 F= -.95316564E+03 E0= -.95316564E+03  d E =-.223729E-24  mag=    28.0022
   1 F= -.95502090E+03 E0= -.95502090E+03  d E =-.955021E+03  mag=    28.0105
   2 F= -.95509872E+03 E0= -.95509872E+03  d E =-.955099E+03  mag=    27.9987
   3 F= -.95509238E+03 E0= -.95509238E+03  d E =-.955092E+03  mag=    28.0015
   4 F= -.95512845E+03 E0= -.95512845E+03  d E =-.955128E+03  mag=    28.0005
   5 F= -.95512776E+03 E0= -.95512776E+03  d E =-.955128E+03  mag=    28.0004
   6 F= -.95513899E+03 E0= -.95513899E+03  d E =-.955139E+03  mag=    28.0020
   7 F= -.95514350E+03 E0= -.95514350E+03  d E =-.955143E+03  mag=    28.0007
   8 F= -.95514784E+03 E0= -.95514784E+03  d E =-.955148E+03  mag=    28.0003
   9 F= -.95514619E+03 E0= -.95514619E+03  d E =-.955146E+03  mag=    28.0004
  10 F= -.95514614E+03 E0= -.95514614E+03  d E =-.955146E+03  mag=    28.0002
  11 F= -.95514671E+03 E0= -.95514671E+03  d E =-.955147E+03  mag=    27.9998
  12 F= -.95515233E+03 E0= -.95515233E+03  d E =-.955152E+03  mag=    28.0000
  13 F= -.95515241E+03 E0= -.95515241E+03  d E =-.955152E+03  mag=    28.0000
  14 F= -.95515802E+03 E0= -.95515802E+03  d E =-.955158E+03  mag=    27.9998
  15 F= -.95516623E+03 E0= -.95516623E+03  d E =-.955166E+03  mag=    28.0000
  16 F= -.95521730E+03 E0= -.95521730E+03  d E =-.955217E+03  mag=    28.0000
  17 F= -.95523872E+03 E0= -.95523872E+03  d E =-.955239E+03  mag=    28.0000
  18 F= -.95527990E+03 E0= -.95527990E+03  d E =-.955280E+03  mag=    28.0000
  19 F= -.95531481E+03 E0= -.95531481E+03  d E =-.955315E+03  mag=    28.0000
  20 F= -.95533694E+03 E0= -.95533694E+03  d E =-.955337E+03  mag=    28.0000
  21 F= -.95535018E+03 E0= -.95535018E+03  d E =-.955350E+03  mag=    28.0000
  22 F= -.95535773E+03 E0= -.95535773E+03  d E =-.955358E+03  mag=    28.0000
  23 F= -.95536173E+03 E0= -.95536173E+03  d E =-.955362E+03  mag=    28.0000
  24 F= -.95536308E+03 E0= -.95536308E+03  d E =-.955363E+03  mag=    28.0000
   1 F= -.95536416E+03 E0= -.95536416E+03  d E =-.472197E-20  mag=    28.0000

       N       E                     dE             d eps       ncg     rms          rms(c)
...
DAV:   6    -0.955366771722E+03    0.47511E-03   -0.54880E-03  2944   0.213E-01    0.314E-01
DAV:   7    -0.955365627457E+03    0.11443E-02   -0.20764E-03  2184   0.165E-01    0.209E-01
DAV:   8    -0.955364968271E+03    0.65919E-03   -0.16680E-03  2128   0.133E-01    0.129E-01
DAV:   9    -0.955364553009E+03    0.41526E-03   -0.51628E-04  1288   0.122E-01    0.788E-02
DAV:  10    -0.955364247512E+03    0.30550E-03   -0.80397E-04  1432   0.124E-01    0.495E-02
DAV:  11    -0.955364162838E+03    0.84673E-04   -0.73081E-04  1304   0.105E-01
   1 F= -.95536416E+03 E0= -.95536416E+03  d E =-.472197E-20  mag=    28.0000

  free  energy   TOTEN  =      -955.36416284 eV
  energy  without entropy=     -955.36416284  energy(sigma->0) =     -955.36416284
```

It has 4 electrons more than the nominal charges would give. It started from the perfect crystal's positions, with the bonds round one or two ions bent to hold the extra charge, slightly shaken. In 26 steps F fell by 2.20 eV, E0 ended at −955.3642 eV, and the largest force ended at 0.030 eV/Å. The cell's moment is 28.00 μB, against 24.00 without the defect. The relaxation and the second sampling of k took 117 min of wall time on 16 CPU cores.

Its atoms are F 1 to 72, S 73 to 84, Ca 85 to 96, Sc 97 to 103 and Cr 104 to 112. These are the relaxed atoms nearest to the defect, and any others that moved far, with the moments that VASP found in their spheres.

| Atom | From the defect (Å) | Offset x, y, z (Å) | Moved (Å) | Moment (μB) |
|---|---|---|---|---|
| Cr104 (the defect's) | 0.00 | 0.00 0.00 0.00 | 0.08 | 3.48 |
| F26 | 2.01 | 1.52 1.26 −0.41 | 0.07 | 0.00 |
| F69 | 2.03 | 0.19 0.83 1.85 | 0.07 | 0.00 |
| F32 | 2.05 | 0.03 −0.45 −2.00 | 0.09 | 0.02 |
| F61 | 2.07 | −1.74 −1.10 0.24 | 0.06 | 0.01 |
| F24 | 2.22 | −1.14 1.86 −0.43 | 0.21 | 0.03 |
| F65 | 2.31 | 1.91 −1.08 0.74 | 0.22 | 0.03 |
| F31 | 3.39 | −2.84 0.74 1.69 | 0.03 | 0.01 |
| F9 | 3.45 | −1.53 −1.17 2.87 | 0.03 | 0.01 |
| Ca93 | 3.48 | 2.02 2.29 1.67 | 0.15 | 0.00 |
| Cr109 | 3.63 | −3.02 −1.13 1.67 | 0.02 | 2.71 |
| F36 | 3.74 | −0.02 1.98 −3.18 | 0.06 | 0.01 |
| Ca88 | 3.75 | 1.39 3.07 −1.64 | 0.13 | 0.00 |
| F22 | 3.75 | 0.52 3.67 0.55 | 0.02 | 0.01 |

VASP's levels round the last filled one were these, in eV.

```
 spin component 1
 k-point     1 :       0.1880    0.2700    0.2080
  band No.  band energies     occupation
    459       1.1357      1.00000
    460       1.2616      1.00000
    461       1.4682      1.00000
    462       2.1183      1.00000
    463       2.2141      1.00000
    464       3.2666      1.00000
    465       3.8886      0.00000
    466       4.0733      0.00000
    467       4.2070      0.00000
    468       4.3386      0.00000
    469       4.3841      0.00000
    470       4.4235      0.00000
 spin component 2
 k-point     1 :       0.1880    0.2700    0.2080
  band No.  band energies     occupation
    431       0.5191      1.00000
    432       0.7844      1.00000
    433       0.8856      1.00000
    434       0.9453      1.00000
    435       1.1337      1.00000
    436       1.2553      1.00000
    437       4.3611      0.00000
    438       4.6319      0.00000
    439       4.8185      0.00000
    440       4.8427      0.00000
    441       4.9617      0.00000
    442       5.0080      0.00000
```

The mean potential at the atoms differs from the perfect cell's so that −0.038 eV is added to each, and the perfect cell's highest filled level, 1.258 eV, is taken away. The shares are from VASP's projections on the atoms.

| Spin | Band | Level (eV) | Filling | Atoms spanned | Largest shares |
|---|---|---|---|---|---|
| up | 461 | 0.17 | 1.00 | 1.3 | Cr104 87%, F32 3%, F69 3% |
| up | 462 | 0.82 | 1.00 | 1.2 | Cr104 91% |
| up | 463 | 0.92 | 1.00 | 1.2 | Cr104 90% |
| up | 464 | 1.97 | 1.00 | 1.4 | Cr104 83%, F24 4%, Cr105 3% |
| up | 465 | 2.59 | 0.00 | 4.7 | Cr110 28%, Cr112 27%, Cr108 24% |
| down | 436 | −0.04 | 1.00 | 9.3 | S82 19%, S76 16%, S84 10% |
| down | 437 | 3.06 | 0.00 | 12.1 | S73 14%, S79 11%, S77 11% |

VASP's potentials at the atoms were these, in eV.

```
       1 -81.7537       2 -81.7310       3 -81.0669       4 -82.3917       5 -82.2862
       6 -81.8456       7 -82.3382       8 -82.8983       9 -81.6447      10 -81.3962
      11 -82.0676      12 -81.8477      13 -81.5770      14 -82.0045      15 -81.9673
      16 -81.7981      17 -81.9046      18 -82.2057      19 -82.0841      20 -81.7676
      21 -81.9083      22 -81.5210      23 -82.3008      24 -80.7249      25 -81.8480
      26 -80.8848      27 -82.4936      28 -81.9489      29 -81.8706      30 -82.5748
      31 -81.6029      32 -81.6294      33 -81.6246      34 -81.5338      35 -81.8725
      36 -82.0921      37 -81.7469      38 -81.7240      39 -81.3466      40 -82.2948
      41 -82.4258      42 -81.8316      43 -82.4240      44 -82.8255      45 -81.4712
      46 -81.2215      47 -82.1886      48 -81.8594      49 -81.4332      50 -81.9777
      51 -82.0411      52 -81.7527      53 -82.1177      54 -82.2285      55 -82.1213
      56 -81.7494      57 -81.9164      58 -81.7165      59 -82.2808      60 -81.8850
      61 -81.2575      62 -81.5631      63 -82.5472      64 -81.8315      65 -80.5340
      66 -82.7092      67 -81.5311      68 -82.2816      69 -80.8122      70 -81.4990
      71 -81.9044      72 -82.1982      73 -93.3346      74 -93.2112      75 -93.1944
      76 -93.1398      77 -93.3179      78 -93.2069      79 -93.3344      80 -93.1697
      81 -93.1815      82 -93.1112      83 -93.2725      84 -93.1748      85 -49.8164
      86 -49.8883      87 -49.7113      88 -50.2096      89 -50.4400      90 -50.1911
      91 -49.9722      92 -49.7789      93 -49.6131      94 -50.3892      95 -50.3996
      96 -50.1918      97 -53.4299      98 -53.5847      99 -53.6680     100 -53.4921
     101 -53.4273     102 -53.5560     103 -53.7119     104-156.3722     105-159.5827
     106-160.4695     107-159.5656     108-160.5656     109-159.9557     110-160.7390
     111-159.9723     112-160.6316
```

The point-charge model gives +0.273 eV for the images. Beyond 6.26 Å the 44 far atoms' potentials differ from the model's by −0.037 V, with a scatter of 0.037 V. So E_corr = 0.273 − (−1)(−0.037) = +0.236 eV.

E_defect − E_perfect = −955.3642 − (−961.1503) = 5.786 eV.

With the second sampling of k the same atoms gave this.

```
   1 F= -.95533426E+03 E0= -.95533426E+03  d E =-.125703E-19  mag=    28.0000
```

There the difference is −955.3343 − (−961.1209) = 5.787 eV. The error bar is √(0.000² + 0.037² + 0.003²), which is rounded to 0.04 eV.

Against the pure elements, with E_F = 0, E_f = 5.786 + (0.236) + (−11.084) − (−11.787) + (−1)(1.318) = 5.41 ± 0.04 eV. It becomes 5.41 + (−10.33) − (−7.71) = 2.79 eV when F-rich and 5.41 + (−6.64) − (−4.02) = 2.79 eV when F-poor.

##### Its transition levels

Its lowest states cross where E_F = (5.41 − (2.92))/1 = 2.49 eV, from 0 to −1.

#### The S vacancy, on site S6

##### Charge +2

VASP printed this energy after each step of the relaxation, in eV, and then these last iterations.

```
   1 F= -.95251967E+03 E0= -.95251966E+03  d E =-.120420E-04  mag=    24.0000
   1 F= -.95371246E+03 E0= -.95371246E+03  d E =-.953712E+03  mag=    23.9994
   2 F= -.95428088E+03 E0= -.95428088E+03  d E =-.954281E+03  mag=    24.0026
   3 F= -.95460120E+03 E0= -.95460120E+03  d E =-.954601E+03  mag=    23.9999
   4 F= -.95468836E+03 E0= -.95468836E+03  d E =-.954688E+03  mag=    23.9999
   5 F= -.95484636E+03 E0= -.95484636E+03  d E =-.954846E+03  mag=    23.9997
   6 F= -.95499479E+03 E0= -.95499479E+03  d E =-.954995E+03  mag=    23.9994
   7 F= -.95492312E+03 E0= -.95492312E+03  d E =-.954923E+03  mag=    23.9994
   8 F= -.95511026E+03 E0= -.95511026E+03  d E =-.955110E+03  mag=    23.9989
   9 F= -.95514337E+03 E0= -.95514337E+03  d E =-.955143E+03  mag=    24.0005
  10 F= -.95518244E+03 E0= -.95518244E+03  d E =-.955182E+03  mag=    24.0016
  11 F= -.95520064E+03 E0= -.95520064E+03  d E =-.955201E+03  mag=    23.9976
  12 F= -.95525232E+03 E0= -.95525232E+03  d E =-.955252E+03  mag=    23.9996
  13 F= -.95528484E+03 E0= -.95528484E+03  d E =-.955285E+03  mag=    24.0006
  14 F= -.95529367E+03 E0= -.95529367E+03  d E =-.955294E+03  mag=    24.0008
  15 F= -.95529890E+03 E0= -.95529890E+03  d E =-.955299E+03  mag=    24.0008
  16 F= -.95531772E+03 E0= -.95531772E+03  d E =-.955318E+03  mag=    24.0002
  17 F= -.95532584E+03 E0= -.95532584E+03  d E =-.955326E+03  mag=    24.0003
  18 F= -.95533456E+03 E0= -.95533456E+03  d E =-.955335E+03  mag=    24.0002
  19 F= -.95533812E+03 E0= -.95533812E+03  d E =-.955338E+03  mag=    24.0001
  20 F= -.95534046E+03 E0= -.95534046E+03  d E =-.955340E+03  mag=    24.0002
  21 F= -.95534448E+03 E0= -.95534448E+03  d E =-.955344E+03  mag=    24.0003
  22 F= -.95534619E+03 E0= -.95534619E+03  d E =-.955346E+03  mag=    23.9997
  23 F= -.95534802E+03 E0= -.95534802E+03  d E =-.955348E+03  mag=    23.9997
  24 F= -.95534737E+03 E0= -.95534737E+03  d E =-.955347E+03  mag=    24.0001
   1 F= -.95534983E+03 E0= -.95534983E+03  d E =-.746419E-15  mag=    24.0000
   1 F= -.95397848E+03 E0= -.95397848E+03  d E =-.774840E-18  mag=    22.0036
   1 F= -.95405644E+03 E0= -.95405644E+03  d E =-.500423E-13  mag=    22.0000
   1 F= -.95406134E+03 E0= -.95406134E+03  d E =-.464789E-38  mag=    22.0000
   1 F= -.95405770E+03 E0= -.95405770E+03  d E =-.136907E-38  mag=    22.0000
   1 F= -.95534892E+03 E0= -.95534892E+03  d E =-.165094E-48  mag=    24.0019
   1 F= -.95534990E+03 E0= -.95534990E+03  d E =-.955350E+03  mag=    24.0000
   2 F= -.95535073E+03 E0= -.95535073E+03  d E =-.955351E+03  mag=    24.0000
   1 F= -.95535213E+03 E0= -.95535213E+03  d E =-.256772E-20  mag=    24.0000
   1 F= -.95534531E+03 E0= -.95534531E+03  d E =-.491754E-72  mag=    24.0000
   1 F= -.95535204E+03 E0= -.95535204E+03  d E =-.107300E-86  mag=    24.0000

       N       E                     dE             d eps       ncg     rms          rms(c)
...
DAV:   9    -0.955356562938E+03    0.43735E-02   -0.12864E-02  2848   0.400E-01    0.335E-01
DAV:  10    -0.955355422091E+03    0.11408E-02   -0.84623E-03  2296   0.222E-01    0.193E-01
DAV:  11    -0.955354323994E+03    0.10981E-02   -0.18205E-03  2120   0.141E-01    0.217E-01
DAV:  12    -0.955352356905E+03    0.19671E-02   -0.44623E-03  2496   0.293E-01    0.238E-01
DAV:  13    -0.955351960660E+03    0.39624E-03   -0.56252E-03  2544   0.182E-01    0.158E-01
DAV:  14    -0.955352040898E+03   -0.80238E-04   -0.48725E-04  1208   0.786E-02
   1 F= -.95535204E+03 E0= -.95535204E+03  d E =-.107300E-86  mag=    24.0000

  free  energy   TOTEN  =      -955.35204090 eV
  energy  without entropy=     -955.35204090  energy(sigma->0) =     -955.35204090
```

It started from the perfect crystal's positions, slightly shaken. In 36 steps F fell by 2.83 eV, E0 ended at −955.3520 eV, and the largest force ended at 0.044 eV/Å. The cell's moment is 24.00 μB, against 24.00 without the defect. The last 6 of those steps, a run of their own, and the second sampling of k took 63 min of wall time on 16 CPU cores.

Its atoms are F 1 to 72, S 73 to 83, Ca 84 to 95, Sc 96 to 103 and Cr 104 to 111. These are the relaxed atoms nearest to the defect, and any others that moved far, with the moments that VASP found in their spheres.

| Atom | From the defect (Å) | Offset x, y, z (Å) | Moved (Å) | Moment (μB) |
|---|---|---|---|---|
| S75 | 0.76 | −0.27 0.21 −0.68 | 1.40 | 0.00 |
| S74 | 1.67 | −1.09 −1.08 0.65 | 0.51 | 0.00 |
| S78 | 2.07 | 1.29 −1.00 −1.27 | 1.28 | 0.00 |
| F10 | 2.64 | 0.71 0.22 2.53 | 0.15 | 0.02 |
| F29 | 2.81 | −0.86 2.16 1.59 | 0.18 | 0.01 |
| S82 | 3.12 | 2.93 0.13 −1.06 | 0.37 | 0.00 |
| S76 | 3.25 | −3.04 −1.15 0.08 | 0.73 | 0.00 |
| F39 | 3.27 | 1.41 −2.45 1.64 | 0.11 | 0.01 |
| F61 | 3.33 | 2.19 2.20 1.21 | 0.11 | 0.00 |
| S77 | 3.39 | −3.00 0.06 −1.56 | 0.38 | 0.00 |
| Cr108 | 3.49 | 0.84 2.12 2.65 | 0.11 | 2.71 |
| S81 | 3.77 | 3.67 −0.34 0.82 | 0.47 | 0.00 |
| F68 | 3.84 | −2.45 2.81 −0.92 | 0.10 | 0.01 |
| Ca90 | 4.13 | 0.79 −1.71 3.67 | 0.09 | 0.00 |
| S83 | 6.19 | −6.19 0.22 0.03 | 0.31 | 0.00 |
| S80 | 6.44 | −6.12 0.46 −1.96 | 0.47 | 0.00 |

VASP's levels round the last filled one were these, in eV.

```
 spin component 1
 k-point     1 :       0.1880    0.2700    0.2080
  band No.  band energies     occupation
    451      -0.1415      1.00000
    452      -0.1151      1.00000
    453      -0.0961      1.00000
    454      -0.0078      1.00000
    455       0.1375      1.00000
    456       0.3388      1.00000
    457       0.9964      0.00000
    458       2.8725      0.00000
    459       3.2922      0.00000
    460       3.7004      0.00000
    461       3.9697      0.00000
    462       4.0032      0.00000
 spin component 2
 k-point     1 :       0.1880    0.2700    0.2080
  band No.  band energies     occupation
    427      -0.9626      1.00000
    428      -0.6713      1.00000
    429      -0.3499      1.00000
    430      -0.0804      1.00000
    431       0.0824      1.00000
    432       0.3201      1.00000
    433       0.9914      0.00000
    434       2.8752      0.00000
    435       3.2970      0.00000
    436       3.7052      0.00000
    437       3.9931      0.00000
    438       4.2040      0.00000
```

The mean potential at the atoms differs from the perfect cell's so that +0.081 eV is added to each, and the perfect cell's highest filled level, 1.258 eV, is taken away. The shares are from VASP's projections on the atoms.

| Spin | Band | Level (eV) | Filling | Atoms spanned | Largest shares |
|---|---|---|---|---|---|
| up | 456 | −0.84 | 1.00 | 6 | S81 36%, S83 11%, S78 8% |
| up | 457 | −0.18 | 0.00 | 7.5 | S76 23%, S74 18%, S77 13% |
| up | 458 | 1.70 | 0.00 | 4.9 | S75 28%, S77 24%, S74 19% |
| up | 459 | 2.12 | 0.00 | 6.8 | S78 25%, S75 19%, S73 16% |
| up | 460 | 2.52 | 0.00 | 5.4 | S74 30%, S76 26%, S73 13% |
| down | 432 | −0.86 | 1.00 | 5.3 | S81 39%, S83 12%, S78 9% |
| down | 433 | −0.19 | 0.00 | 7.6 | S76 23%, S74 17%, S77 13% |
| down | 434 | 1.70 | 0.00 | 4.9 | S75 28%, S77 24%, S74 19% |
| down | 435 | 2.12 | 0.00 | 6.7 | S78 25%, S75 19%, S73 16% |
| down | 436 | 2.53 | 0.00 | 5.3 | S74 30%, S76 26%, S73 13% |

The defect, or an ion beside it, has taken one or more electrons from the host, each of which leaves a hole. The orbital that holds the hole, or part of it, spans 7.6 atoms and lies near the valence band's edge, so the hole has gone to the band. From this start the defect doesn't localise that carrier, so this isn't counted as a charge state of its own. The carrier is taken as free, which leaves out any weaker binding.

##### Charge +1

VASP printed this energy after each step of the relaxation, in eV, and then these last iterations.

```
   1 F= -.95153064E+03 E0= -.95153064E+03  d E =-.107054E-36  mag=    22.9994
   1 F= -.95318462E+03 E0= -.95318462E+03  d E =-.953185E+03  mag=    23.0552
   2 F= -.95363914E+03 E0= -.95363914E+03  d E =-.953639E+03  mag=    22.9983
   3 F= -.95398222E+03 E0= -.95398222E+03  d E =-.953982E+03  mag=    23.0065
   4 F= -.95393704E+03 E0= -.95393704E+03  d E =-.953937E+03  mag=    22.9993
   5 F= -.95420560E+03 E0= -.95420560E+03  d E =-.954206E+03  mag=    22.9991
   6 F= -.95424188E+03 E0= -.95424188E+03  d E =-.954242E+03  mag=    23.0019
   7 F= -.95417740E+03 E0= -.95417740E+03  d E =-.954177E+03  mag=    23.0015
   8 F= -.95437406E+03 E0= -.95437406E+03  d E =-.954374E+03  mag=    22.9989
   9 F= -.95438011E+03 E0= -.95438011E+03  d E =-.954380E+03  mag=    23.0003
  10 F= -.95439600E+03 E0= -.95439600E+03  d E =-.954396E+03  mag=    23.0005
  11 F= -.95440129E+03 E0= -.95440129E+03  d E =-.954401E+03  mag=    23.0001
  12 F= -.95440697E+03 E0= -.95440697E+03  d E =-.954407E+03  mag=    22.9998
  13 F= -.95440766E+03 E0= -.95440766E+03  d E =-.954408E+03  mag=    23.0004
  14 F= -.95440954E+03 E0= -.95440954E+03  d E =-.954410E+03  mag=    23.0002
  15 F= -.95440941E+03 E0= -.95440941E+03  d E =-.954409E+03  mag=    23.0005
  16 F= -.95441065E+03 E0= -.95441065E+03  d E =-.954411E+03  mag=    23.0000
   1 F= -.95441039E+03 E0= -.95441039E+03  d E =-.142017E-18  mag=    23.0000

       N       E                     dE             d eps       ncg     rms          rms(c)
...
DAV:   4    -0.954410514523E+03    0.25251E-01   -0.10050E-01  2564   0.113E+00    0.336E-01
DAV:   5    -0.954412364979E+03   -0.18505E-02   -0.29399E-02  2808   0.438E-01    0.401E-01
DAV:   6    -0.954411747186E+03    0.61779E-03   -0.31982E-03  2412   0.178E-01    0.302E-01
DAV:   7    -0.954411168269E+03    0.57892E-03   -0.79172E-04  1360   0.115E-01    0.247E-01
DAV:   8    -0.954410377497E+03    0.79077E-03   -0.47147E-03  2464   0.206E-01    0.962E-02
DAV:   9    -0.954410386275E+03   -0.87781E-05   -0.87957E-04  1360   0.991E-02
   1 F= -.95441039E+03 E0= -.95441039E+03  d E =-.142017E-18  mag=    23.0000

  free  energy   TOTEN  =      -954.41038628 eV
  energy  without entropy=     -954.41038628  energy(sigma->0) =     -954.41038628
```

It has 1 electron more than the nominal charges would give. It started from the perfect crystal's positions, with the bonds round one or two ions bent to hold the extra charge, slightly shaken. In 18 steps F fell by 2.88 eV, E0 ended at −954.4104 eV, and the largest force ended at 0.044 eV/Å. The cell's moment is 23.00 μB, against 24.00 without the defect. The relaxation and the second sampling of k took 108 min of wall time on 16 CPU cores.

Its atoms are F 1 to 72, S 73 to 83, Ca 84 to 95, Sc 96 to 103 and Cr 104 to 111. These are the relaxed atoms nearest to the defect, and any others that moved far, with the moments that VASP found in their spheres.

| Atom | From the defect (Å) | Offset x, y, z (Å) | Moved (Å) | Moment (μB) |
|---|---|---|---|---|
| S75 | 1.39 | −0.19 −0.08 −1.37 | 0.71 | −0.14 |
| S74 | 1.60 | −0.83 −1.37 0.10 | 0.63 | −0.23 |
| S78 | 2.64 | 1.59 −0.94 −1.88 | 0.59 | 0.00 |
| F10 | 2.67 | 0.72 0.26 2.56 | 0.11 | 0.02 |
| F29 | 2.83 | −0.81 2.19 1.60 | 0.14 | 0.01 |
| S76 | 2.96 | −2.82 −0.87 0.29 | 0.45 | −0.14 |
| S82 | 3.15 | 2.98 0.27 −0.98 | 0.38 | −0.02 |
| F39 | 3.34 | 1.41 −2.52 1.69 | 0.05 | 0.01 |
| F61 | 3.41 | 2.23 2.25 1.27 | 0.04 | 0.01 |
| S77 | 3.52 | −3.22 0.20 −1.41 | 0.16 | −0.04 |
| Cr108 | 3.53 | 0.86 2.15 2.68 | 0.07 | 2.71 |
| S81 | 3.56 | 3.43 −0.44 0.87 | 0.33 | −0.02 |
| F68 | 3.85 | −2.41 2.86 −0.93 | 0.04 | 0.01 |
| Ca90 | 4.08 | 0.76 −1.67 3.65 | 0.05 | 0.00 |

VASP's levels round the last filled one were these, in eV.

```
 spin component 1
 k-point     1 :       0.1880    0.2700    0.2080
  band No.  band energies     occupation
    451      -0.1326      1.00000
    452      -0.1170      1.00000
    453       0.1026      1.00000
    454       0.3753      1.00000
    455       0.5575      1.00000
    456       0.6482      1.00000
    457       1.4184      0.00000
    458       3.3977      0.00000
    459       3.6545      0.00000
    460       3.9319      0.00000
    461       4.0785      0.00000
    462       4.1072      0.00000
 spin component 2
 k-point     1 :       0.1880    0.2700    0.2080
  band No.  band energies     occupation
    428      -0.4296      1.00000
    429       0.0090      1.00000
    430       0.2544      1.00000
    431       0.4577      1.00000
    432       0.5193      1.00000
    433       0.8088      1.00000
    434       3.2782      0.00000
    435       3.5714      0.00000
    436       4.0025      0.00000
    437       4.3773      0.00000
    438       4.5776      0.00000
    439       4.7811      0.00000
```

The mean potential at the atoms differs from the perfect cell's so that +0.098 eV is added to each, and the perfect cell's highest filled level, 1.258 eV, is taken away. The shares are from VASP's projections on the atoms.

| Spin | Band | Level (eV) | Filling | Atoms spanned | Largest shares |
|---|---|---|---|---|---|
| up | 456 | −0.51 | 1.00 | 6.3 | S81 31%, S83 18%, S80 9% |
| up | 457 | 0.26 | 0.00 | 5 | S74 33%, S76 21%, S75 20% |
| up | 458 | 2.24 | 0.00 | 5.1 | S75 29%, S77 22%, S74 21% |
| up | 459 | 2.49 | 0.00 | 6.5 | S78 26%, S76 18%, S75 18% |
| down | 433 | −0.35 | 1.00 | 10 | S81 16%, S75 14%, S74 13% |
| down | 434 | 2.12 | 0.00 | 5 | S75 30%, S77 22%, S74 21% |
| down | 435 | 2.41 | 0.00 | 6.1 | S78 25%, S76 22%, S75 16% |

But the nominal charges don't describe this state. The lowest empty orbital is led by S74, where an electron's potential energy has changed by −1.5 eV, so that ion has been oxidised.

VASP's potentials at the atoms were these, in eV.

```
       1 -81.6797       2 -81.6908       3 -81.3428       4 -82.4308       5 -82.2766
       6 -81.9582       7 -82.2897       8 -82.8184       9 -81.6677      10 -81.3840
      11 -82.1334      12 -81.8224      13 -81.4358      14 -81.9724      15 -81.9925
      16 -81.7128      17 -82.0951      18 -82.1691      19 -82.0709      20 -81.8496
      21 -81.8185      22 -81.7070      23 -82.1803      24 -81.8184      25 -81.9177
      26 -81.5703      27 -82.4319      28 -81.8707      29 -81.8132      30 -82.5896
      31 -81.5819      32 -82.2071      33 -81.6186      34 -81.6144      35 -81.8337
      36 -82.1481      37 -81.6728      38 -81.7253      39 -81.3324      40 -82.2403
      41 -82.3054      42 -81.8157      43 -82.2204      44 -82.8151      45 -81.6627
      46 -81.4880      47 -82.0825      48 -81.8173      49 -81.4746      50 -81.9517
      51 -81.9484      52 -81.6871      53 -82.0977      54 -82.1239      55 -82.0218
      56 -81.8517      57 -81.8620      58 -81.6823      59 -82.2012      60 -81.8338
      61 -81.8906      62 -81.5506      63 -82.4884      64 -81.8841      65 -81.7585
      66 -82.6089      67 -81.6314      68 -82.2707      69 -81.6165      70 -81.6244
      71 -81.9037      72 -82.1591      73 -94.0099      74 -94.8322      75 -94.7034
      76 -94.5873      77 -94.2698      78 -94.2788      79 -93.5861      80 -93.5800
      81 -93.6148      82 -93.7519      83 -93.5075      84 -49.9048      85 -49.8752
      86 -49.6556      87 -50.3424      88 -50.3923      89 -50.1758      90 -49.9560
      91 -49.8737      92 -49.7198      93 -50.3266      94 -50.3635      95 -50.1865
      96 -53.5870      97 -53.4265      98 -53.5243      99 -53.6474     100 -53.5553
     101 -53.4069     102 -53.4855     103 -53.6333     104-160.1630     105-160.6446
     106-160.0134     107-160.5457     108-160.1547     109-160.6726     110-160.0089
     111-160.5410
```

The point-charge model gives +0.273 eV for the images. Beyond 6.26 Å the 46 far atoms' potentials differ from the model's by +0.120 V, with a scatter of 0.071 V. So E_corr = 0.273 − (+1)(0.120) = +0.153 eV.

E_defect − E_perfect = −954.4104 − (−961.1503) = 6.740 eV.

With the second sampling of k the same atoms gave this.

```
   1 F= -.95437540E+03 E0= -.95437540E+03  d E =-.298041E-33  mag=    22.9996
```

There the difference is −954.3754 − (−961.1209) = 6.745 eV. The error bar is √(0.006² + 0.071² + 0.001²), which is rounded to 0.07 eV.

Against the pure elements, with E_F = 0, E_f = 6.740 + (0.153) + (−7.878) + (+1)(1.318) = 0.33 ± 0.07 eV. It becomes 0.33 + (0.06) = 0.39 eV when F-rich and 0.33 + (0.06) = 0.39 eV when F-poor.

##### Charge 0

VASP printed this energy after each step of the relaxation, in eV, and then these last iterations.

```
   1 F= -.95129689E+03 E0= -.95129689E+03  d E =-.436444E-57  mag=    23.9989
   1 F= -.95287282E+03 E0= -.95287282E+03  d E =-.952873E+03  mag=    23.9988
   2 F= -.95294825E+03 E0= -.95294825E+03  d E =-.952948E+03  mag=    24.0008
   3 F= -.95300898E+03 E0= -.95300898E+03  d E =-.953009E+03  mag=    24.0028
   4 F= -.95304354E+03 E0= -.95304354E+03  d E =-.953044E+03  mag=    24.0004
   5 F= -.95304983E+03 E0= -.95304983E+03  d E =-.953050E+03  mag=    23.9991
   6 F= -.95305686E+03 E0= -.95305686E+03  d E =-.953057E+03  mag=    23.9997
   7 F= -.95305947E+03 E0= -.95305947E+03  d E =-.953059E+03  mag=    24.0004
   8 F= -.95306375E+03 E0= -.95306375E+03  d E =-.953064E+03  mag=    23.9999
   9 F= -.95306830E+03 E0= -.95306830E+03  d E =-.953068E+03  mag=    23.9992
  10 F= -.95306923E+03 E0= -.95306923E+03  d E =-.953069E+03  mag=    23.9995
  11 F= -.95307029E+03 E0= -.95307029E+03  d E =-.953070E+03  mag=    24.0003
  12 F= -.95307127E+03 E0= -.95307127E+03  d E =-.953071E+03  mag=    24.0003
  13 F= -.95307307E+03 E0= -.95307307E+03  d E =-.953073E+03  mag=    24.0000
  14 F= -.95307432E+03 E0= -.95307432E+03  d E =-.953074E+03  mag=    23.9999
  15 F= -.95307397E+03 E0= -.95307397E+03  d E =-.953074E+03  mag=    23.9999
  16 F= -.95307417E+03 E0= -.95307417E+03  d E =-.953074E+03  mag=    24.0001
   1 F= -.95307535E+03 E0= -.95307535E+03  d E =-.412830E-15  mag=    24.0000

       N       E                     dE             d eps       ncg     rms          rms(c)
...
DAV:   4    -0.953074937836E+03    0.26635E-01   -0.18930E-01  2560   0.133E+00    0.500E-01
DAV:   5    -0.953078582919E+03   -0.36451E-02   -0.48559E-02  2816   0.528E-01    0.527E-01
DAV:   6    -0.953077492972E+03    0.10899E-02   -0.51570E-03  2480   0.200E-01    0.344E-01
DAV:   7    -0.953075918795E+03    0.15742E-02   -0.49455E-03  2512   0.228E-01    0.278E-01
DAV:   8    -0.953075527120E+03    0.39168E-03   -0.44157E-03  2288   0.178E-01    0.112E-01
DAV:   9    -0.953075347580E+03    0.17954E-03   -0.78842E-04  1296   0.113E-01
   1 F= -.95307535E+03 E0= -.95307535E+03  d E =-.412830E-15  mag=    24.0000

  free  energy   TOTEN  =      -953.07534758 eV
  energy  without entropy=     -953.07534758  energy(sigma->0) =     -953.07534758
```

It has 2 electrons more than the nominal charges would give. It started from PET-MAD's structure, with the bonds round one or two ions bent to hold the extra charge, slightly shaken. In 18 steps F fell by 1.78 eV, E0 ended at −953.0753 eV, and the largest force ended at 0.046 eV/Å. The cell's moment is 24.00 μB, against 24.00 without the defect. The relaxation and the second sampling of k took 57 min of wall time on 16 CPU cores.

Its atoms are F 1 to 72, S 73 to 83, Ca 84 to 95, Sc 96 to 103 and Cr 104 to 111. These are the relaxed atoms nearest to the defect, and any others that moved far, with the moments that VASP found in their spheres.

| Atom | From the defect (Å) | Offset x, y, z (Å) | Moved (Å) | Moment (μB) |
|---|---|---|---|---|
| S75 | 1.46 | −0.22 −0.26 −1.42 | 0.73 | 0.00 |
| S74 | 1.89 | −1.05 −1.56 0.04 | 0.55 | 0.00 |
| S78 | 2.62 | 1.60 −0.98 −1.83 | 0.63 | 0.00 |
| F10 | 2.69 | 0.77 0.29 2.56 | 0.11 | 0.02 |
| S76 | 2.81 | −2.75 −0.45 0.39 | 0.40 | 0.00 |
| F29 | 2.86 | −0.74 2.23 1.62 | 0.12 | 0.01 |
| S82 | 3.09 | 2.97 0.19 −0.81 | 0.51 | 0.00 |
| F39 | 3.39 | 1.41 −2.57 1.70 | 0.04 | 0.01 |
| F61 | 3.47 | 2.27 2.27 1.31 | 0.06 | 0.01 |
| Cr108 | 3.57 | 0.91 2.16 2.70 | 0.03 | 2.71 |
| S81 | 3.61 | 3.42 −0.54 1.01 | 0.43 | 0.00 |
| S77 | 3.65 | −3.35 0.25 −1.42 | 0.23 | 0.00 |
| F68 | 3.86 | −2.39 2.88 −0.93 | 0.02 | 0.01 |
| Ca90 | 4.03 | 0.72 −1.66 3.60 | 0.04 | 0.00 |

VASP's levels round the last filled one were these, in eV.

```
 spin component 1
 k-point     1 :       0.1880    0.2700    0.2080
  band No.  band energies     occupation
    452       0.1348      1.00000
    453       0.3593      1.00000
    454       0.6436      1.00000
    455       0.8190      1.00000
    456       0.9872      1.00000
    457       1.3714      1.00000
    458       3.8274      0.00000
    459       3.9804      0.00000
    460       4.0405      0.00000
    461       4.1707      0.00000
    462       4.2068      0.00000
    463       4.2408      0.00000
 spin component 2
 k-point     1 :       0.1880    0.2700    0.2080
  band No.  band energies     occupation
    428       0.1191      1.00000
    429       0.3417      1.00000
    430       0.6352      1.00000
    431       0.8100      1.00000
    432       0.9826      1.00000
    433       1.3689      1.00000
    434       4.0503      0.00000
    435       4.2056      0.00000
    436       4.5269      0.00000
    437       4.7582      0.00000
    438       4.8601      0.00000
    439       4.9074      0.00000
```

The mean potential at the atoms differs from the perfect cell's so that +0.123 eV is added to each, and the perfect cell's highest filled level, 1.258 eV, is taken away. The shares are from VASP's projections on the atoms.

| Spin | Band | Level (eV) | Filling | Atoms spanned | Largest shares |
|---|---|---|---|---|---|
| up | 457 | 0.24 | 1.00 | 5.4 | S74 29%, S75 28%, S81 10% |
| up | 458 | 2.69 | 0.00 | 5.1 | Cr111 27%, Cr107 25%, Cr105 18% |
| down | 433 | 0.23 | 1.00 | 5.3 | S74 29%, S75 28%, S81 10% |
| down | 434 | 2.92 | 0.00 | 5.7 | S75 27%, S74 26%, S77 13% |

E_defect − E_perfect = −953.0753 − (−961.1503) = 8.075 eV.

With the second sampling of k the same atoms gave this.

```
   1 F= -.95303660E+03 E0= -.95303660E+03  d E =-.437253E-54  mag=    23.9999
```

There the difference is −953.0366 − (−961.1209) = 8.084 eV. The error bar is √(0.009² + 0.001²), which is rounded to 0.01 eV.

Against the pure elements, with E_F = 0, E_f = 8.075 + (−7.878) = 0.20 ± 0.01 eV. It becomes 0.20 + (0.06) = 0.25 eV when F-rich and 0.20 + (0.06) = 0.25 eV when F-poor.

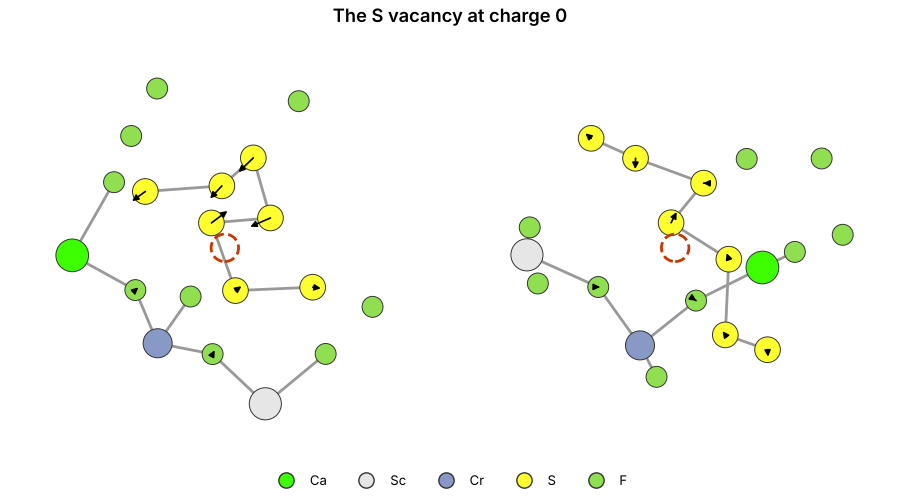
The relaxed atoms within 4.6 Å of the S vacancy at charge 0, in two views. The dashed ring is the site that was emptied. An arrow starts at an atom's new place and shows the move that brought it there, at true scale, where that is over 0.1 Å.

##### Charge −1

VASP printed this energy after each step of the relaxation, in eV, and then these last iterations.

```
   1 F= -.94642624E+03 E0= -.94642265E+03  d E =-.716882E-02  mag=    23.0000
   1 F= -.94922527E+03 E0= -.94922527E+03  d E =-.949225E+03  mag=    23.0000
   2 F= -.94947672E+03 E0= -.94947672E+03  d E =-.949477E+03  mag=    23.0000
   3 F= -.94970082E+03 E0= -.94970082E+03  d E =-.949701E+03  mag=    23.0000
   4 F= -.94969202E+03 E0= -.94969202E+03  d E =-.949692E+03  mag=    23.0000
   5 F= -.94978440E+03 E0= -.94978440E+03  d E =-.949784E+03  mag=    23.0000
   6 F= -.94978277E+03 E0= -.94978277E+03  d E =-.949783E+03  mag=    23.0000
   7 F= -.94980621E+03 E0= -.94980621E+03  d E =-.949806E+03  mag=    23.0000
   8 F= -.94980511E+03 E0= -.94980511E+03  d E =-.949805E+03  mag=    23.0000
   9 F= -.94981991E+03 E0= -.94981991E+03  d E =-.949820E+03  mag=    23.0000
  10 F= -.94980625E+03 E0= -.94980625E+03  d E =-.949806E+03  mag=    23.0000
  11 F= -.94982584E+03 E0= -.94982584E+03  d E =-.949826E+03  mag=    23.0000
  12 F= -.94956769E+03 E0= -.94956769E+03  d E =-.949568E+03  mag=    23.0000
  13 F= -.94982989E+03 E0= -.94982989E+03  d E =-.949830E+03  mag=    23.0000
  14 F= -.94979505E+03 E0= -.94979505E+03  d E =-.949795E+03  mag=    23.0000
  15 F= -.94983135E+03 E0= -.94983135E+03  d E =-.949831E+03  mag=    23.0000
  16 F= -.94982965E+03 E0= -.94982965E+03  d E =-.949830E+03  mag=    23.0000
  17 F= -.94983629E+03 E0= -.94983629E+03  d E =-.949836E+03  mag=    23.0000
  18 F= -.94982708E+03 E0= -.94982708E+03  d E =-.949827E+03  mag=    23.0000
  19 F= -.94915984E+03 E0= -.94915984E+03  d E =-.949160E+03  mag=    23.0000
  20 F= -.94980132E+03 E0= -.94980132E+03  d E =-.949801E+03  mag=    23.0000
  21 F= -.94980467E+03 E0= -.94980467E+03  d E =-.949805E+03  mag=    23.0000
  22 F= -.94979890E+03 E0= -.94979890E+03  d E =-.949799E+03  mag=    23.0000
   1 F= -.94980166E+03 E0= -.94980166E+03  d E =-.135786E-73  mag=    23.0000
   1 F= -.94983688E+03 E0= -.94983688E+03  d E =-.117858E-67  mag=    23.0000

       N       E                     dE             d eps       ncg     rms          rms(c)
DAV:   1    -0.949836838678E+03   -0.94984E+03   -0.25201E-03  1224   0.121E-01    0.502E-02
DAV:   2    -0.949836866716E+03   -0.28038E-04   -0.34678E-04  1080   0.899E-02    0.479E-02
DAV:   3    -0.949836883967E+03   -0.17251E-04   -0.16507E-04  1032   0.528E-02
   1 F= -.94983688E+03 E0= -.94983688E+03  d E =-.117858E-67  mag=    23.0000

  free  energy   TOTEN  =      -949.83688397 eV
  energy  without entropy=     -949.83688397  energy(sigma->0) =     -949.83688397
```

It has 3 electrons more than the nominal charges would give. It started from the perfect crystal's positions, with the bonds round one or two ions bent to hold the extra charge, slightly shaken. In 25 steps F fell by 3.41 eV, E0 ended at −949.8369 eV, and the largest force ended at 0.071 eV/Å. The cell's moment is 23.00 μB, against 24.00 without the defect. The relaxation and the second sampling of k took 299 min of wall time on 16 CPU cores.

Its atoms are F 1 to 72, S 73 to 83, Ca 84 to 95, Sc 96 to 103 and Cr 104 to 111. These are the relaxed atoms nearest to the defect, and any others that moved far, with the moments that VASP found in their spheres.

| Atom | From the defect (Å) | Offset x, y, z (Å) | Moved (Å) | Moment (μB) |
|---|---|---|---|---|
| S75 | 1.74 | −0.11 −0.14 −1.73 | 0.39 | −0.34 |
| S74 | 2.09 | −1.07 −1.76 0.38 | 0.30 | −0.22 |
| F10 | 2.72 | 0.87 0.30 2.56 | 0.18 | 0.02 |
| S78 | 2.82 | 1.67 −0.92 −2.08 | 0.38 | −0.04 |
| F29 | 2.85 | −0.72 2.22 1.65 | 0.12 | 0.01 |
| S76 | 2.87 | −2.75 −0.63 0.53 | 0.31 | −0.01 |
| S82 | 3.31 | 3.11 0.22 −1.10 | 0.18 | 0.01 |
| S77 | 3.43 | −3.18 0.19 −1.26 | 0.03 | −0.02 |
| F61 | 3.48 | 2.28 2.29 1.29 | 0.07 | 0.01 |
| F39 | 3.49 | 1.57 −2.61 1.72 | 0.15 | 0.02 |
| S81 | 3.52 | 3.41 −0.47 0.77 | 0.24 | −0.01 |
| Cr108 | 3.58 | 0.94 2.17 2.70 | 0.06 | 2.71 |
| F68 | 3.87 | −2.39 2.91 −0.93 | 0.02 | 0.01 |
| Ca90 | 3.92 | 0.67 −1.66 3.49 | 0.14 | 0.00 |

VASP's levels round the last filled one were these, in eV.

```
 spin component 1
 k-point     1 :       0.1880    0.2700    0.2080
  band No.  band energies     occupation
    452       0.7788      1.00000
    453       0.8699      1.00000
    454       1.0455      1.00000
    455       1.1482      1.00000
    456       1.6406      1.00000
    457       2.0294      1.00000
    458       3.6314      0.00000
    459       3.7266      0.00000
    460       3.8829      0.00000
    461       4.1076      0.00000
    462       4.1131      0.00000
    463       4.2056      0.00000
 spin component 2
 k-point     1 :       0.1880    0.2700    0.2080
  band No.  band energies     occupation
    429       0.7975      1.00000
    430       0.9011      1.00000
    431       1.0716      1.00000
    432       1.4802      1.00000
    433       1.7780      1.00000
    434       2.5660      1.00000
    435       4.4420      0.00000
    436       4.6901      0.00000
    437       4.7906      0.00000
    438       4.8664      0.00000
    439       4.9013      0.00000
    440       4.9366      0.00000
```

The mean potential at the atoms differs from the perfect cell's so that +0.150 eV is added to each, and the perfect cell's highest filled level, 1.258 eV, is taken away. The shares are from VASP's projections on the atoms.

| Spin | Band | Level (eV) | Filling | Atoms spanned | Largest shares |
|---|---|---|---|---|---|
| up | 456 | 0.53 | 1.00 | 4.3 | S75 44%, S81 12%, S82 9% |
| up | 457 | 0.92 | 1.00 | 4.3 | S74 36%, S76 28%, S75 11% |
| up | 458 | 2.52 | 0.00 | 3.3 | S75 46%, S74 30%, S78 6% |
| down | 432 | 0.37 | 1.00 | 5.4 | S75 37%, S81 14%, S82 8% |
| down | 433 | 0.67 | 1.00 | 4.6 | S74 35%, S76 25%, S75 15% |
| down | 434 | 1.46 | 1.00 | 3.5 | S75 38%, S74 37%, S78 8% |
| down | 435 | 3.33 | 0.00 | 10.6 | S73 15%, S79 13%, S80 12% |

VASP's potentials at the atoms were these, in eV.

```
       1 -81.9815       2 -81.9715       3 -81.4181       4 -82.5372       5 -82.5347
       6 -82.1093       7 -82.5219       8 -83.0594       9 -81.8869      10 -81.5100
      11 -82.2305      12 -81.9445      13 -81.7466      14 -82.1750      15 -82.1365
      16 -81.9228      17 -82.2401      18 -82.4188      19 -82.2049      20 -81.9918
      21 -82.0504      22 -81.8035      23 -82.4794      24 -81.9546      25 -82.0875
      26 -81.6904      27 -82.6787      28 -82.1170      29 -82.0251      30 -82.8018
      31 -81.9105      32 -82.4059      33 -81.7970      34 -81.7900      35 -81.9528
      36 -82.1273      37 -81.9348      38 -81.9148      39 -81.3583      40 -82.4573
      41 -82.5749      42 -82.0618      43 -82.5019      44 -83.0002      45 -81.8649
      46 -81.6615      47 -82.3897      48 -82.0031      49 -81.7290      50 -82.2217
      51 -82.1153      52 -81.9269      53 -82.2745      54 -82.3892      55 -82.1784
      56 -82.0657      57 -82.1097      58 -81.9426      59 -82.4248      60 -81.9851
      61 -82.0555      62 -81.6849      63 -82.7078      64 -82.0902      65 -81.9994
      66 -82.8305      67 -81.9193      68 -82.4394      69 -81.8031      70 -81.8669
      71 -81.9676      72 -82.3158      73 -93.1886      74 -91.5629      75 -91.8106
      76 -92.8470      77 -92.9493      78 -93.1739      79 -93.2659      80 -93.2024
      81 -93.1116      82 -92.9767      83 -93.1807      84 -50.1147      85 -50.1038
      86 -49.8937      87 -50.3324      88 -50.5755      89 -50.3234      90 -50.1160
      91 -50.1543      92 -49.8903      93 -50.5356      94 -50.5495      95 -50.3128
      96 -53.6926      97 -53.6376      98 -53.7898      99 -53.7622     100 -53.7461
     101 -53.6794     102 -53.7531     103 -53.8177     104-160.3402     105-160.8272
     106-160.1226     107-160.7487     108-160.2888     109-160.8512     110-160.0784
     111-160.7993
```

The point-charge model gives +0.273 eV for the images. Beyond 6.26 Å the 46 far atoms' potentials differ from the model's by +0.121 V, with a scatter of 0.047 V. So E_corr = 0.273 − (−1)(0.121) = +0.393 eV.

E_defect − E_perfect = −949.8369 − (−961.1503) = 11.313 eV.

With the second sampling of k the same atoms gave this.

```
   1 F= -.94980095E+03 E0= -.94980095E+03  d E =-.860384E-44  mag=    23.0000
```

There the difference is −949.8009 − (−961.1209) = 11.320 eV. The error bar is √(0.006² + 0.047² + 0.005²), which is rounded to 0.05 eV.

Against the pure elements, with E_F = 0, E_f = 11.313 + (0.393) + (−7.878) + (−1)(1.318) = 2.51 ± 0.05 eV. It becomes 2.51 + (0.06) = 2.57 eV when F-rich and 2.51 + (0.06) = 2.57 eV when F-poor.

##### Its transition levels

Its lowest states cross where E_F = (2.51 − (0.20))/1 = 2.31 eV, from 0 to −1.

#### The S interstitial, from void 6

##### Charge +1

VASP printed this energy after each step of the relaxation, in eV, and then these last iterations.

```
   1 F= -.96829729E+03 E0= -.96829729E+03  d E =-.331147E-09  mag=    25.0004
   1 F= -.96788336E+03 E0= -.96788272E+03  d E =-.967883E+03  mag=    21.0204
   2 F= -.96774265E+03 E0= -.96773986E+03  d E =-.967743E+03  mag=    21.1952
   3 F= -.96810207E+03 E0= -.96809971E+03  d E =-.968102E+03  mag=    21.2460
   4 F= -.96827698E+03 E0= -.96827316E+03  d E =-.968277E+03  mag=    21.3041
   5 F= -.96821739E+03 E0= -.96821342E+03  d E =-.968217E+03  mag=    21.2705
   6 F= -.96836246E+03 E0= -.96835875E+03  d E =-.968362E+03  mag=    21.2439
   7 F= -.96827486E+03 E0= -.96827111E+03  d E =-.968275E+03  mag=    21.2755
   8 F= -.96841690E+03 E0= -.96841330E+03  d E =-.968417E+03  mag=    21.2933
   9 F= -.96840849E+03 E0= -.96840449E+03  d E =-.968408E+03  mag=    21.3061
  10 F= -.96844524E+03 E0= -.96844153E+03  d E =-.968445E+03  mag=    21.3212
  11 F= -.96845752E+03 E0= -.96845419E+03  d E =-.968458E+03  mag=    21.3154
  12 F= -.96848747E+03 E0= -.96848747E+03  d E =-.968487E+03  mag=    21.3750
  13 F= -.96843161E+03 E0= -.96843161E+03  d E =-.968432E+03  mag=    21.4861
  14 F= -.96840922E+03 E0= -.96840435E+03  d E =-.968409E+03  mag=    21.2710
  15 F= -.96849902E+03 E0= -.96849538E+03  d E =-.968499E+03  mag=    21.3761
  16 F= -.96847443E+03 E0= -.96847442E+03  d E =-.968474E+03  mag=    21.3004
  17 F= -.96855548E+03 E0= -.96855548E+03  d E =-.968555E+03  mag=    21.3062
  18 F= -.96857205E+03 E0= -.96857205E+03  d E =-.968572E+03  mag=    21.3033
  19 F= -.96852632E+03 E0= -.96852632E+03  d E =-.968526E+03  mag=    20.9984
  20 F= -.96855249E+03 E0= -.96855249E+03  d E =-.968552E+03  mag=    20.9999
  21 F= -.96859403E+03 E0= -.96859403E+03  d E =-.968594E+03  mag=    21.0002
  22 F= -.96859857E+03 E0= -.96859857E+03  d E =-.968599E+03  mag=    21.0001
  23 F= -.96861270E+03 E0= -.96861270E+03  d E =-.968613E+03  mag=    20.9999
  24 F= -.96861740E+03 E0= -.96861740E+03  d E =-.968617E+03  mag=    20.9999
  25 F= -.96862111E+03 E0= -.96862111E+03  d E =-.968621E+03  mag=    20.9999
  26 F= -.96862120E+03 E0= -.96862120E+03  d E =-.968621E+03  mag=    20.9997
   1 F= -.96862409E+03 E0= -.96862409E+03  d E =-.959191E-35  mag=    21.0000
   1 F= -.96848416E+03 E0= -.96848416E+03  d E =-.800817E-12  mag=    21.0000
   1 F= -.96991467E+03 E0= -.96991467E+03  d E =-.221157E-15  mag=    25.0020

       N       E                     dE             d eps       ncg     rms          rms(c)
...
DAV:  17    -0.969916207918E+03    0.12229E-02   -0.35432E-03  2448   0.219E-01    0.380E-01
DAV:  18    -0.969916068440E+03    0.13948E-03   -0.30230E-03  2744   0.143E-01    0.300E-01
DAV:  19    -0.969915633545E+03    0.43489E-03   -0.33720E-04  1216   0.106E-01    0.230E-01
DAV:  20    -0.969914885953E+03    0.74759E-03   -0.12695E-03  1896   0.176E-01    0.149E-01
DAV:  21    -0.969914686731E+03    0.19922E-03   -0.24175E-03  2304   0.156E-01    0.753E-02
DAV:  22    -0.969914670523E+03    0.16207E-04   -0.58856E-04  1360   0.748E-02
   1 F= -.96991467E+03 E0= -.96991467E+03  d E =-.221157E-15  mag=    25.0020

  free  energy   TOTEN  =      -969.91467052 eV
  energy  without entropy=     -969.91467052  energy(sigma->0) =     -969.91467052
```

It started from PET-MAD's structure, with the bonds round one or two ions bent to hold the extra charge, slightly shaken. In 30 steps F fell by 1.62 eV, E0 ended at −969.9147 eV, and the largest force ended at 0.108 eV/Å. The cell's moment is 25.00 μB, against 24.00 without the defect. The relaxation and the second sampling of k took 201 min of wall time on 16 CPU cores.

Its atoms are F 1 to 72, S 73 to 85, Ca 86 to 97, Sc 98 to 105 and Cr 106 to 113. These are the relaxed atoms nearest to the defect, and any others that moved far, with the moments that VASP found in their spheres.

| Atom | From the defect (Å) | Offset x, y, z (Å) | Moved (Å) | Moment (μB) |
|---|---|---|---|---|
| S85 (the defect's) | 0.00 | 0.00 0.00 0.00 |  | 0.06 |
| S74 | 1.92 | −0.64 0.55 1.72 | 0.38 | 0.19 |
| S75 | 2.44 | 0.71 2.01 −1.19 | 0.07 | 0.02 |
| F15 | 2.89 | −1.65 −1.61 −1.74 | 0.15 | 0.01 |
| F12 | 2.90 | 0.76 −0.73 −2.71 | 0.12 | 0.00 |
| F20 | 3.08 | 0.57 −2.55 1.63 | 0.03 | 0.01 |
| Ca89 | 3.11 | −1.14 −2.89 0.14 | 0.16 | 0.00 |
| S76 | 3.29 | −2.46 1.62 1.48 | 0.30 | 0.14 |
| F39 | 3.29 | 2.03 −0.57 2.53 | 0.08 | 0.01 |
| S77 | 3.32 | −2.47 2.16 −0.46 | 0.08 | 0.00 |
| S79 | 3.32 | 2.77 1.02 −1.53 | 0.18 | 0.03 |
| S78 | 3.49 | 1.04 3.33 0.07 | 1.62 | 0.10 |
| F53 | 3.53 | 3.00 −1.85 0.31 | 0.04 | 0.01 |
| Ca97 | 3.67 | 2.47 −2.01 −1.81 | 0.03 | 0.00 |

VASP's levels round the last filled one were these, in eV.

```
 spin component 1
 k-point     1 :       0.1880    0.2700    0.2080
  band No.  band energies     occupation
    458       0.2966      1.00000
    459       0.4765      1.00000
    460       0.6475      1.00000
    461       0.7473      1.00000
    462       0.9389      1.00000
    463       1.1267      1.00000
    464       3.1020      0.00000
    465       4.0034      0.00000
    466       4.1468      0.00000
    467       4.2191      0.00000
    468       4.3046      0.00000
    469       4.4065      0.00000
 spin component 2
 k-point     1 :       0.1880    0.2700    0.2080
  band No.  band energies     occupation
    433       0.2235      1.00000
    434       0.3549      1.00000
    435       0.5215      1.00000
    436       0.6985      1.00000
    437       0.8595      1.00000
    438       1.0655      1.00000
    439       1.5677      0.00000
    440       3.3554      0.00000
    441       4.0435      0.00000
    442       4.2946      0.00000
    443       4.4972      0.00000
    444       4.7377      0.00000
```

The mean potential at the atoms differs from the perfect cell's so that −0.145 eV is added to each, and the perfect cell's highest filled level, 1.258 eV, is taken away. The shares are from VASP's projections on the atoms.

| Spin | Band | Level (eV) | Filling | Atoms spanned | Largest shares |
|---|---|---|---|---|---|
| up | 463 | −0.28 | 1.00 | 8.8 | S82 24%, S84 13%, S80 9% |
| up | 464 | 1.70 | 0.00 | 4 | S75 36%, S85 27%, S78 18% |
| down | 438 | −0.34 | 1.00 | 5.1 | S82 38%, S80 15%, S84 15% |
| down | 439 | 0.17 | 0.00 | 7.4 | S74 23%, S76 20%, S78 12% |
| down | 440 | 1.95 | 0.00 | 4.4 | S75 33%, S85 25%, S78 19% |

The orbital that holds the hole, or part of it, spans 7.4 atoms and lies near the valence band's edge, so the hole has gone to the band. From this start the defect doesn't localise that carrier, so this isn't counted as a charge state of its own. The carrier is taken as free, which leaves out any weaker binding.

##### Charge 0

VASP printed this energy after each step of the relaxation, in eV, and then these last iterations.

```
   1 F= -.96747962E+03 E0= -.96747962E+03  d E =-.274482E-28  mag=    24.0009
   1 F= -.96787910E+03 E0= -.96787910E+03  d E =-.967879E+03  mag=    24.0000
   2 F= -.96810827E+03 E0= -.96810827E+03  d E =-.968108E+03  mag=    24.0000
   3 F= -.96797834E+03 E0= -.96797834E+03  d E =-.967978E+03  mag=    24.0000
   4 F= -.96833448E+03 E0= -.96833448E+03  d E =-.968334E+03  mag=    24.0000
   5 F= -.96816484E+03 E0= -.96816484E+03  d E =-.968165E+03  mag=    24.0000
   6 F= -.96841944E+03 E0= -.96841944E+03  d E =-.968419E+03  mag=    24.0000
   7 F= -.96841069E+03 E0= -.96841069E+03  d E =-.968411E+03  mag=    24.0000
   8 F= -.96844982E+03 E0= -.96844982E+03  d E =-.968450E+03  mag=    24.0000
   9 F= -.96845159E+03 E0= -.96845159E+03  d E =-.968452E+03  mag=    24.0000
  10 F= -.96846541E+03 E0= -.96846541E+03  d E =-.968465E+03  mag=    24.0000
  11 F= -.96846721E+03 E0= -.96846721E+03  d E =-.968467E+03  mag=    24.0000
  12 F= -.96847106E+03 E0= -.96847106E+03  d E =-.968471E+03  mag=    24.0000
  13 F= -.96847322E+03 E0= -.96847322E+03  d E =-.968473E+03  mag=    24.0000
  14 F= -.96847549E+03 E0= -.96847549E+03  d E =-.968475E+03  mag=    24.0000
  15 F= -.96847465E+03 E0= -.96847465E+03  d E =-.968475E+03  mag=    24.0000
  16 F= -.96847666E+03 E0= -.96847666E+03  d E =-.968477E+03  mag=    24.0000
  17 F= -.96847668E+03 E0= -.96847668E+03  d E =-.968477E+03  mag=    24.0000
  18 F= -.96847717E+03 E0= -.96847717E+03  d E =-.968477E+03  mag=    24.0000
   1 F= -.96847681E+03 E0= -.96847681E+03  d E =-.178838E-82  mag=    24.0000
   1 F= -.96840706E+03 E0= -.96840706E+03  d E =-.219719E-83  mag=    24.0000
   1 F= -.96847716E+03 E0= -.96847716E+03  d E =-.371729E-71  mag=    24.0000

       N       E                     dE             d eps       ncg     rms          rms(c)
...
DAV:  10    -0.968500833423E+03    0.13182E-01   -0.59571E-02  3064   0.846E-01    0.663E-01
DAV:  11    -0.968487637546E+03    0.13196E-01   -0.17799E-02  3080   0.561E-01    0.510E-01
DAV:  12    -0.968476781973E+03    0.10856E-01   -0.28350E-02  2784   0.747E-01    0.369E-01
DAV:  13    -0.968475307625E+03    0.14743E-02   -0.36893E-02  3088   0.682E-01    0.260E-01
DAV:  14    -0.968477058823E+03   -0.17512E-02   -0.18230E-02  2624   0.302E-01    0.250E-01
DAV:  15    -0.968477163368E+03   -0.10455E-03   -0.22095E-03  2136   0.143E-01
   1 F= -.96847716E+03 E0= -.96847716E+03  d E =-.371729E-71  mag=    24.0000

  free  energy   TOTEN  =      -968.47716337 eV
  energy  without entropy=     -968.47716337  energy(sigma->0) =     -968.47716337
```

It has 2 holes more than the nominal charges would give. It started from PET-MAD's structure, with the bonds round one or two ions bent to hold the extra charge, slightly shaken. In 22 steps F fell by 1.00 eV, E0 ended at −968.4772 eV, and the largest force ended at 0.049 eV/Å. The cell's moment is 24.00 μB, against 24.00 without the defect. The relaxation and the second sampling of k took 107 min of wall time on 16 CPU cores.

Its atoms are F 1 to 72, S 73 to 85, Ca 86 to 97, Sc 98 to 105 and Cr 106 to 113. These are the relaxed atoms nearest to the defect, and any others that moved far, with the moments that VASP found in their spheres.

| Atom | From the defect (Å) | Offset x, y, z (Å) | Moved (Å) | Moment (μB) |
|---|---|---|---|---|
| S85 (the defect's) | 0.00 | 0.00 0.00 0.00 |  | 0.00 |
| S74 | 1.91 | −0.19 0.93 1.66 | 0.58 | 0.00 |
| S75 | 2.53 | 0.86 2.04 −1.21 | 0.14 | 0.00 |
| F15 | 2.84 | −1.54 −1.64 −1.73 | 0.26 | 0.00 |
| Ca89 | 2.94 | −1.01 −2.75 0.25 | 0.07 | 0.00 |
| F12 | 2.95 | 0.88 −0.71 −2.72 | 0.11 | 0.00 |
| F20 | 3.16 | 0.72 −2.54 1.73 | 0.05 | 0.01 |
| S76 | 3.25 | −2.20 1.77 1.60 | 0.41 | 0.00 |
| S78 | 3.30 | 1.01 3.13 0.30 | 1.31 | 0.00 |
| S77 | 3.34 | −2.40 2.31 −0.31 | 0.12 | 0.00 |
| F39 | 3.47 | 2.18 −0.56 2.64 | 0.05 | 0.01 |
| S79 | 3.48 | 2.91 1.12 −1.54 | 0.23 | 0.00 |
| F11 | 3.61 | 0.84 −3.31 −1.16 | 0.08 | 0.01 |
| Ca97 | 3.61 | 2.58 −1.88 −1.69 | 0.08 | 0.00 |

VASP's levels round the last filled one were these, in eV.

```
 spin component 1
 k-point     1 :       0.1880    0.2700    0.2080
  band No.  band energies     occupation
    458       0.6979      1.00000
    459       0.8794      1.00000
    460       0.9959      1.00000
    461       1.1600      1.00000
    462       1.2296      1.00000
    463       1.3871      1.00000
    464       3.9646      0.00000
    465       4.0541      0.00000
    466       4.2199      0.00000
    467       4.3830      0.00000
    468       4.4509      0.00000
    469       4.4867      0.00000
 spin component 2
 k-point     1 :       0.1880    0.2700    0.2080
  band No.  band energies     occupation
    434       0.6830      1.00000
    435       0.8735      1.00000
    436       0.9881      1.00000
    437       1.1546      1.00000
    438       1.2215      1.00000
    439       1.3827      1.00000
    440       3.9666      0.00000
    441       4.4508      0.00000
    442       4.6049      0.00000
    443       4.8441      0.00000
    444       4.8889      0.00000
    445       5.0821      0.00000
```

The mean potential at the atoms differs from the perfect cell's so that −0.118 eV is added to each, and the perfect cell's highest filled level, 1.258 eV, is taken away. The shares are from VASP's projections on the atoms.

| Spin | Band | Level (eV) | Filling | Atoms spanned | Largest shares |
|---|---|---|---|---|---|
| up | 463 | 0.01 | 1.00 | 10.5 | S82 17%, S76 14%, S74 10% |
| up | 464 | 2.59 | 0.00 | 4.9 | S75 28%, S78 23%, S85 22% |
| down | 439 | 0.01 | 1.00 | 10.3 | S82 17%, S76 14%, S74 10% |
| down | 440 | 2.59 | 0.00 | 4.5 | S75 29%, S78 24%, S85 23% |

E_defect − E_perfect = −968.4772 − (−961.1503) = −7.327 eV.

With the second sampling of k the same atoms gave this.

```
   1 F= -.96844370E+03 E0= -.96844370E+03  d E =-.278342E-32  mag=    23.9999
```

There the difference is −968.4437 − (−961.1209) = −7.323 eV. The error bar is √(0.004² + 0.004²), which is rounded to 0.01 eV.

Against the pure elements, with E_F = 0, E_f = −7.327 − (−7.878) = 0.55 ± 0.01 eV. It becomes 0.55 − (0.06) = 0.50 eV when F-rich and 0.55 − (0.06) = 0.50 eV when F-poor.

##### Charge −1

VASP printed this energy after each step of the relaxation, in eV, and then these last iterations.

```
   1 F= -.96386309E+03 E0= -.96385809E+03  d E =-.999257E-02  mag=    23.6295
   1 F= -.96447521E+03 E0= -.96447063E+03  d E =-.917498E-02  mag=    23.1062
   1 F= -.96468640E+03 E0= -.96468640E+03  d E =-.135077E-78  mag=    23.0016
   1 F= -.96476515E+03 E0= -.96476515E+03  d E =-.103436E-22  mag=    22.9999
   1 F= -.96478071E+03 E0= -.96478071E+03  d E =-.100011E-65  mag=    23.0000
   1 F= -.96482405E+03 E0= -.96482405E+03  d E =-.426733E-83  mag=    23.0000
   1 F= -.96483873E+03 E0= -.96483873E+03  d E =-.636152E-99  mag=    23.0000
   1 F= -.96484867E+03 E0= -.96484867E+03  d E =-.366569-102  mag=    23.0000
   1 F= -.96481439E+03 E0= -.96481439E+03  d E =-.519028E-17  mag=    23.0000
   1 F= -.96486174E+03 E0= -.96486174E+03  d E =-.681756E-11  mag=    23.0000
   1 F= -.96486636E+03 E0= -.96486636E+03  d E =-.216840E-11  mag=    23.0000
   1 F= -.96486831E+03 E0= -.96486831E+03  d E =-.431214E-11  mag=    23.0000
   1 F= -.96486809E+03 E0= -.96486809E+03  d E =-.328604E-11  mag=    23.0000

       N       E                     dE             d eps       ncg     rms          rms(c)
...
DAV:   7    -0.964873013663E+03    0.40616E-02   -0.56697E-03  2640   0.251E-01    0.326E-01
DAV:   8    -0.964870053577E+03    0.29601E-02   -0.10750E-02  2656   0.346E-01    0.188E-01
DAV:   9    -0.964869033075E+03    0.10205E-02   -0.38724E-03  2768   0.238E-01    0.141E-01
DAV:  10    -0.964868717111E+03    0.31596E-03   -0.28705E-03  2304   0.143E-01    0.115E-01
DAV:  11    -0.964868298513E+03    0.41860E-03   -0.26780E-04  1072   0.111E-01    0.755E-02
DAV:  12    -0.964868094554E+03    0.20396E-03   -0.13060E-03  1832   0.130E-01
   1 F= -.96486809E+03 E0= -.96486809E+03  d E =-.328604E-11  mag=    23.0000

  free  energy   TOTEN  =      -964.86809455 eV
  energy  without entropy=     -964.86809455  energy(sigma->0) =     -964.86809455
```

It has 1 hole more than the nominal charges would give. It started from PET-MAD's structure, with the bonds round one or two ions bent to hold the extra charge, slightly shaken. In 13 steps F fell by 1.00 eV, E0 ended at −964.8681 eV, and the largest force ended at 0.070 eV/Å. The cell's moment is 23.00 μB, against 24.00 without the defect. The relaxation and the second sampling of k took 137 min of wall time on 16 CPU cores.

Its atoms are F 1 to 72, S 73 to 85, Ca 86 to 97, Sc 98 to 105 and Cr 106 to 113. These are the relaxed atoms nearest to the defect, and any others that moved far, with the moments that VASP found in their spheres.

| Atom | From the defect (Å) | Offset x, y, z (Å) | Moved (Å) | Moment (μB) |
|---|---|---|---|---|
| S85 (the defect's) | 0.00 | 0.00 0.00 0.00 |  | −0.09 |
| S74 | 1.97 | −0.24 0.97 1.70 | 0.54 | −0.10 |
| Ca89 | 2.77 | −1.14 −2.50 0.31 | 0.03 | −0.01 |
| F15 | 2.87 | −1.71 −1.51 −1.73 | 0.31 | 0.00 |
| F12 | 2.92 | 0.71 −0.60 −2.77 | 0.16 | 0.00 |
| S75 | 3.09 | 0.85 2.65 −1.35 | 0.57 | −0.19 |
| F20 | 3.10 | 0.60 −2.42 1.84 | 0.11 | 0.01 |
| S76 | 3.24 | −2.25 1.61 1.68 | 0.22 | 0.00 |
| Ca97 | 3.28 | 2.37 −1.63 −1.59 | 0.21 | 0.00 |
| F11 | 3.42 | 0.69 −3.15 −1.13 | 0.10 | 0.01 |
| S79 | 3.43 | 2.69 1.39 −1.61 | 0.30 | 0.01 |
| S77 | 3.44 | −2.44 2.41 −0.17 | 0.18 | −0.01 |
| F39 | 3.51 | 2.19 −0.42 2.71 | 0.12 | 0.02 |
| F53 | 3.53 | 3.04 −1.72 0.49 | 0.07 | 0.01 |
| S78 | 3.65 | 1.03 3.49 0.35 | 1.53 | −0.26 |

VASP's levels round the last filled one were these, in eV.

```
 spin component 1
 k-point     1 :       0.1880    0.2700    0.2080
  band No.  band energies     occupation
    458       1.1909      1.00000
    459       1.2581      1.00000
    460       1.3440      1.00000
    461       1.5085      1.00000
    462       1.7621      1.00000
    463       2.4336      1.00000
    464       3.9732      0.00000
    465       4.1330      0.00000
    466       4.1748      0.00000
    467       4.3670      0.00000
    468       4.3731      0.00000
    469       4.4715      0.00000
 spin component 2
 k-point     1 :       0.1880    0.2700    0.2080
  band No.  band energies     occupation
    435       1.1876      1.00000
    436       1.3009      1.00000
    437       1.3927      1.00000
    438       1.6685      1.00000
    439       2.0014      1.00000
    440       3.3476      1.00000
    441       4.6767      0.00000
    442       4.8648      0.00000
    443       4.9400      0.00000
    444       4.9727      0.00000
    445       5.0634      0.00000
    446       5.1584      0.00000
```

The mean potential at the atoms differs from the perfect cell's so that −0.090 eV is added to each, and the perfect cell's highest filled level, 1.258 eV, is taken away. The shares are from VASP's projections on the atoms.

| Spin | Band | Level (eV) | Filling | Atoms spanned | Largest shares |
|---|---|---|---|---|---|
| up | 461 | 0.16 | 1.00 | 5.3 | S78 37%, S76 14%, S79 12% |
| up | 462 | 0.41 | 1.00 | 3.3 | S85 52%, S76 14%, S79 6% |
| up | 463 | 1.09 | 1.00 | 5.6 | S85 28%, S74 26%, S78 12% |
| up | 464 | 2.63 | 0.00 | 4.9 | Cr113 32%, Cr107 21%, Cr109 20% |
| down | 438 | 0.32 | 1.00 | 3.5 | S85 49%, S76 19%, S78 6% |
| down | 439 | 0.65 | 1.00 | 7.4 | S85 19%, S75 17%, S74 17% |
| down | 440 | 2.00 | 1.00 | 4.8 | S78 27%, S75 23%, S74 21% |
| down | 441 | 3.33 | 0.00 | 9.8 | S73 17%, S77 14%, S80 14% |

VASP's potentials at the atoms were these, in eV.

```
       1 -81.7127       2 -81.7435       3 -81.2199       4 -82.2247       5 -82.3418
       6 -81.8033       7 -82.1775       8 -82.8215       9 -81.6917      10 -81.3332
      11 -82.0399      12 -81.7157      13 -81.4859      14 -81.9606      15 -81.8646
      16 -81.6802      17 -81.9413      18 -82.1063      19 -81.8605      20 -81.5476
      21 -81.9379      22 -81.5093      23 -82.2458      24 -81.7866      25 -81.7809
      26 -81.4345      27 -82.4355      28 -81.9226      29 -81.7356      30 -82.5322
      31 -81.7006      32 -82.1748      33 -81.5789      34 -81.5460      35 -81.7801
      36 -81.9526      37 -81.6655      38 -81.6609      39 -81.1251      40 -82.4029
      41 -82.3109      42 -81.9634      43 -82.3233      44 -82.6298      45 -81.6827
      46 -81.3833      47 -82.0949      48 -81.7265      49 -81.5096      50 -81.9686
      51 -81.8321      52 -81.7416      53 -81.9464      54 -82.2138      55 -81.9787
      56 -81.7703      57 -81.8446      58 -81.6459      59 -82.1933      60 -81.7128
      61 -81.8917      62 -81.4912      63 -82.4386      64 -81.8241      65 -81.8566
      66 -82.5996      67 -81.6570      68 -82.1148      69 -81.5621      70 -81.5925
      71 -81.6949      72 -81.9153      73 -93.1223      74 -92.5278      75 -92.6069
      76 -92.5808      77 -92.9308      78 -91.4856      79 -92.6351      80 -93.0761
      81 -93.0220      82 -92.8803      83 -93.1256      84 -93.0082      85 -90.9657
      86 -49.8927      87 -49.8031      88 -49.6706      89 -49.7996      90 -50.3229
      91 -49.9882      92 -49.7923      93 -49.8662      94 -49.5514      95 -50.2704
      96 -50.3017      97 -50.1167      98 -53.3863      99 -53.4032     100 -53.5149
     101 -53.4941     102 -53.5574     103 -53.4535     104 -53.5114     105 -53.5629
     106-160.0785     107-160.5895     108-159.8888     109-160.4640     110-160.0931
     111-160.5640     112-159.8132     113-160.5451
```

The point-charge model gives +0.273 eV for the images. Beyond 6.26 Å the 45 far atoms' potentials differ from the model's by −0.107 V, with a scatter of 0.045 V. So E_corr = 0.273 − (−1)(−0.107) = +0.166 eV.

E_defect − E_perfect = −964.8681 − (−961.1503) = −3.718 eV.

With the second sampling of k the same atoms gave this.

```
   1 F= -.96483213E+03 E0= -.96483213E+03  d E =-.928802E-31  mag=    22.9999
```

There the difference is −964.8321 − (−961.1209) = −3.711 eV. The error bar is √(0.007² + 0.045² + 0.003²), which is rounded to 0.05 eV.

Against the pure elements, with E_F = 0, E_f = −3.718 + (0.166) − (−7.878) + (−1)(1.318) = 3.01 ± 0.05 eV. It becomes 3.01 − (0.06) = 2.95 eV when F-rich and 3.01 − (0.06) = 2.95 eV when F-poor.

##### Charge −2

VASP printed this energy after each step of the relaxation, in eV, and then these last iterations.

```
   1 F= -.95972696E+03 E0= -.95972301E+03  d E =-.789533E-02  mag=    24.0000
   1 F= -.96066305E+03 E0= -.96066241E+03  d E =-.960663E+03  mag=    23.9955
   2 F= -.96077655E+03 E0= -.96077654E+03  d E =-.960777E+03  mag=    23.9918
   3 F= -.96089249E+03 E0= -.96089249E+03  d E =-.960892E+03  mag=    24.0005
   4 F= -.96092129E+03 E0= -.96092129E+03  d E =-.960921E+03  mag=    23.9989
   5 F= -.96099832E+03 E0= -.96099832E+03  d E =-.960998E+03  mag=    23.9982
   6 F= -.96101985E+03 E0= -.96101985E+03  d E =-.961020E+03  mag=    23.9930
   7 F= -.96106615E+03 E0= -.96106615E+03  d E =-.961066E+03  mag=    23.9996
   8 F= -.96109719E+03 E0= -.96109719E+03  d E =-.961097E+03  mag=    23.9984
   9 F= -.96111395E+03 E0= -.96111395E+03  d E =-.961114E+03  mag=    23.9993
  10 F= -.96111765E+03 E0= -.96111765E+03  d E =-.961118E+03  mag=    24.0001
  11 F= -.96112325E+03 E0= -.96112325E+03  d E =-.961123E+03  mag=    23.9997
  12 F= -.96112362E+03 E0= -.96112362E+03  d E =-.961124E+03  mag=    24.0003
  13 F= -.96112467E+03 E0= -.96112467E+03  d E =-.961125E+03  mag=    24.0006
  14 F= -.96112574E+03 E0= -.96112574E+03  d E =-.961126E+03  mag=    23.9990
  15 F= -.96112653E+03 E0= -.96112653E+03  d E =-.961127E+03  mag=    23.9993
  16 F= -.96112678E+03 E0= -.96112678E+03  d E =-.961127E+03  mag=    24.0003
  17 F= -.96112669E+03 E0= -.96112669E+03  d E =-.961127E+03  mag=    24.0003
   1 F= -.96112693E+03 E0= -.96112693E+03  d E =-.313617E-77  mag=    24.0000

       N       E                     dE             d eps       ncg     rms          rms(c)
...
DAV:   4    -0.961125931102E+03    0.23399E-01   -0.10228E-01  2712   0.130E+00    0.319E-01
DAV:   5    -0.961128412330E+03   -0.24812E-02   -0.31546E-02  2824   0.480E-01    0.356E-01
DAV:   6    -0.961127960966E+03    0.45136E-03   -0.29173E-03  2544   0.174E-01    0.280E-01
DAV:   7    -0.961127255510E+03    0.70546E-03   -0.19373E-03  2272   0.140E-01    0.180E-01
DAV:   8    -0.961126967206E+03    0.28830E-03   -0.13409E-03  1744   0.127E-01    0.840E-02
DAV:   9    -0.961126928476E+03    0.38730E-04   -0.36108E-04  1152   0.954E-02
   1 F= -.96112693E+03 E0= -.96112693E+03  d E =-.313617E-77  mag=    24.0000

  free  energy   TOTEN  =      -961.12692848 eV
  energy  without entropy=     -961.12692848  energy(sigma->0) =     -961.12692848
```

At this charge every ion could keep its nominal one. It started from PET-MAD's structure, slightly shaken. In 19 steps F fell by 1.40 eV, E0 ended at −961.1269 eV, and the largest force ended at 0.034 eV/Å. The cell's moment is 24.00 μB, against 24.00 without the defect. The relaxation and the second sampling of k took 104 min of wall time on 16 CPU cores.

Its atoms are F 1 to 72, S 73 to 85, Ca 86 to 97, Sc 98 to 105 and Cr 106 to 113. These are the relaxed atoms nearest to the defect, and any others that moved far, with the moments that VASP found in their spheres.

| Atom | From the defect (Å) | Offset x, y, z (Å) | Moved (Å) | Moment (μB) |
|---|---|---|---|---|
| S85 (the defect's) | 0.00 | 0.00 0.00 0.00 |  | −0.08 |
| S74 | 1.97 | −0.22 0.95 1.71 | 0.49 | −0.10 |
| Ca89 | 2.77 | −1.11 −2.52 0.28 | 0.02 | −0.01 |
| F15 | 2.88 | −1.68 −1.53 −1.76 | 0.35 | 0.00 |
| F12 | 2.92 | 0.76 −0.60 −2.76 | 0.13 | 0.00 |
| F20 | 3.09 | 0.65 −2.41 1.82 | 0.11 | 0.01 |
| S75 | 3.10 | 0.89 2.66 −1.33 | 0.55 | −0.19 |
| S76 | 3.24 | −2.23 1.63 1.70 | 0.21 | 0.00 |
| Ca97 | 3.34 | 2.43 −1.64 −1.61 | 0.18 | 0.00 |
| F11 | 3.41 | 0.72 −3.12 −1.15 | 0.12 | 0.01 |
| S77 | 3.41 | −2.41 2.42 −0.16 | 0.18 | −0.01 |
| S79 | 3.45 | 2.72 1.40 −1.59 | 0.26 | 0.01 |
| F39 | 3.50 | 2.20 −0.41 2.69 | 0.08 | 0.02 |
| F53 | 3.56 | 3.09 −1.69 0.48 | 0.07 | 0.01 |
| S78 | 3.65 | 1.06 3.47 0.38 | 1.46 | −0.26 |
| Cr113 | 7.36 | 1.44 6.72 −2.62 | 0.08 | 3.46 |

VASP's levels round the last filled one were these, in eV.

```
 spin component 1
 k-point     1 :       0.1880    0.2700    0.2080
  band No.  band energies     occupation
    459       1.6416      1.00000
    460       1.6568      1.00000
    461       1.8108      1.00000
    462       2.2922      1.00000
    463       2.3639      1.00000
    464       3.5327      1.00000
    465       4.0932      0.00000
    466       4.2917      0.00000
    467       4.4755      0.00000
    468       4.5019      0.00000
    469       4.5429      0.00000
    470       4.5627      0.00000
 spin component 2
 k-point     1 :       0.1880    0.2700    0.2080
  band No.  band energies     occupation
    435       1.0994      1.00000
    436       1.2043      1.00000
    437       1.3132      1.00000
    438       1.5622      1.00000
    439       1.9269      1.00000
    440       3.2733      1.00000
    441       4.6066      0.00000
    442       4.7944      0.00000
    443       4.8728      0.00000
    444       4.9012      0.00000
    445       5.2382      0.00000
    446       5.2885      0.00000
```

The mean potential at the atoms differs from the perfect cell's so that −0.157 eV is added to each, and the perfect cell's highest filled level, 1.258 eV, is taken away. The shares are from VASP's projections on the atoms.

| Spin | Band | Level (eV) | Filling | Atoms spanned | Largest shares |
|---|---|---|---|---|---|
| up | 459 | 0.23 | 1.00 | 1.4 | Cr113 85%, F13 6% |
| up | 460 | 0.24 | 1.00 | 3.9 | S85 47%, S76 13%, S78 7% |
| up | 461 | 0.40 | 1.00 | 1.3 | Cr113 88%, F13 6% |
| up | 462 | 0.88 | 1.00 | 1.2 | Cr113 91% |
| up | 463 | 0.95 | 1.00 | 5.8 | S85 27%, S74 25%, S78 12% |
| up | 464 | 2.12 | 1.00 | 1.5 | Cr113 80%, F66 4%, Cr111 3% |
| up | 465 | 2.68 | 0.00 | 4.2 | S78 36%, S75 27%, S74 13% |
| down | 438 | 0.15 | 1.00 | 3.5 | S85 50%, S76 18%, S78 7% |
| down | 439 | 0.51 | 1.00 | 7.4 | S85 19%, S75 17%, S74 17% |
| down | 440 | 1.86 | 1.00 | 4.8 | S78 27%, S75 23%, S74 21% |
| down | 441 | 3.19 | 0.00 | 9.8 | S73 17%, S80 15%, S77 12% |

But the nominal charges don't describe this state. The highest filled orbital is led by Cr113, where an electron's potential energy has changed by +4.0 eV, so that ion has been reduced.

VASP's potentials at the atoms were these, in eV.

```
       1 -81.5618       2 -81.8056       3 -81.3103       4 -82.2121       5 -82.0816
       6 -81.8825       7 -82.1940       8 -81.8988       9 -81.7794      10 -81.3936
      11 -82.1008      12 -81.7274      13 -80.7443      14 -82.0240      15 -81.8987
      16 -81.5033      17 -81.9522      18 -82.1250      19 -81.8106      20 -81.6091
      21 -81.9892      22 -81.6261      23 -82.1329      24 -81.9159      25 -81.8836
      26 -81.5670      27 -81.5262      28 -81.7961      29 -81.8496      30 -82.4176
      31 -81.7655      32 -82.1661      33 -81.6419      34 -81.6045      35 -81.8152
      36 -81.8243      37 -81.6505      38 -81.7026      39 -81.1704      40 -82.3738
      41 -82.1835      42 -82.0424      43 -81.6682      44 -82.6732      45 -81.7650
      46 -81.4702      47 -81.5421      48 -81.6754      49 -81.5099      50 -82.0343
      51 -81.7544      52 -81.7058      53 -81.9868      54 -82.1898      55 -82.0243
      56 -81.8218      57 -81.9039      58 -81.6530      59 -82.0069      60 -81.8100
      61 -82.0132      62 -81.5449      63 -82.3203      64 -81.9234      65 -81.9826
      66 -81.5426      67 -81.7304      68 -82.1084      69 -81.6726      70 -81.6805
      71 -81.7104      72 -81.8310      73 -93.2006      74 -92.6059      75 -92.6930
      76 -92.6839      77 -93.0368      78 -91.5568      79 -92.7370      80 -93.1671
      81 -93.1206      82 -92.9904      83 -93.2191      84 -93.1197      85 -91.0600
      86 -49.9096      87 -49.6635      88 -49.6883      89 -49.9047      90 -50.2801
      91 -49.8467      92 -49.7990      93 -49.9562      94 -49.6974      95 -50.2225
      96 -50.3747      97 -50.1355      98 -53.4887      99 -53.4381     100 -53.2676
     101 -53.4986     102 -53.6058     103 -53.4534     104 -53.5690     105 -53.3724
     106-160.1757     107-160.1705     108-159.9869     109-160.3891     110-160.1823
     111-160.1407     112-159.8665     113-156.3499
```

Cr113, 7.4 Å away, lies 4.2 V from the far atoms' median, and its moment has gone from 2.71 to 3.46 μB, so it holds a carrier. So the alignment leaves out F8, F13, F27, F43, F47 and Cr113.

The point-charge model gives +1.090 eV for the images. Beyond 6.26 Å the 38 remaining far atoms' potentials differ from the model's by −0.215 V, with a scatter of 0.123 V. So E_corr = 1.090 − (−2)(−0.215) = +0.660 eV.

E_defect − E_perfect = −961.1269 − (−961.1503) = 0.023 eV.

With the second sampling of k the same atoms gave this.

```
   1 F= -.96108989E+03 E0= -.96108989E+03  d E =-.844899E-14  mag=    24.0001
```

There the difference is −961.0899 − (−961.1209) = 0.031 eV. The error bar is √(0.008² + 0.246² + 0.005²), which is rounded to 0.25 eV.

Against the pure elements, with E_F = 0, E_f = 0.023 + (0.660) − (−7.878) + (−2)(1.318) = 5.93 ± 0.25 eV. It becomes 5.93 − (0.06) = 5.87 eV when F-rich and 5.93 − (0.06) = 5.87 eV when F-poor.

##### Charge −2, another start, started in void 4, away from the host's anions

VASP printed this energy after each step of the relaxation, in eV, and then these last iterations.

```
   1 F= -.95682832E+03 E0= -.95682267E+03  d E =-.113118E-01  mag=    23.2048
   1 F= -.95813014E+03 E0= -.95812920E+03  d E =-.958130E+03  mag=    24.0000
   2 F= -.95876004E+03 E0= -.95876004E+03  d E =-.958760E+03  mag=    24.0000
   3 F= -.95903551E+03 E0= -.95903551E+03  d E =-.959036E+03  mag=    24.0000
   4 F= -.95941669E+03 E0= -.95941668E+03  d E =-.959417E+03  mag=    24.0000
   5 F= -.95817713E+03 E0= -.95817713E+03  d E =-.958177E+03  mag=    24.0000
   6 F= -.95965917E+03 E0= -.95965915E+03  d E =-.959659E+03  mag=    24.0000
   7 F= -.95974678E+03 E0= -.95974621E+03  d E =-.959747E+03  mag=    24.0000
   8 F= -.96031308E+03 E0= -.96031276E+03  d E =-.960313E+03  mag=    24.0000
   9 F= -.96045749E+03 E0= -.96045740E+03  d E =-.960457E+03  mag=    24.0000
  10 F= -.96061794E+03 E0= -.96061794E+03  d E =-.960618E+03  mag=    24.0000
  11 F= -.96064730E+03 E0= -.96064730E+03  d E =-.960647E+03  mag=    24.0000
  12 F= -.96076804E+03 E0= -.96076804E+03  d E =-.960768E+03  mag=    24.0000
  13 F= -.96085806E+03 E0= -.96085806E+03  d E =-.960858E+03  mag=    24.0000
  14 F= -.96087859E+03 E0= -.96087859E+03  d E =-.960879E+03  mag=    24.0000
  15 F= -.96089854E+03 E0= -.96089854E+03  d E =-.960899E+03  mag=    24.0000
  16 F= -.96091979E+03 E0= -.96091979E+03  d E =-.960920E+03  mag=    24.0000
  17 F= -.96093202E+03 E0= -.96093202E+03  d E =-.960932E+03  mag=    24.0000
  18 F= -.96094557E+03 E0= -.96094557E+03  d E =-.960946E+03  mag=    24.0000
  19 F= -.96083216E+03 E0= -.96083216E+03  d E =-.960832E+03  mag=    24.0000
  20 F= -.96096474E+03 E0= -.96096474E+03  d E =-.960965E+03  mag=    24.0000
  21 F= -.96093196E+03 E0= -.96093196E+03  d E =-.960932E+03  mag=    24.0000
  22 F= -.96098225E+03 E0= -.96098225E+03  d E =-.960982E+03  mag=    24.0000
  23 F= -.96097637E+03 E0= -.96097637E+03  d E =-.960976E+03  mag=    24.0000
  24 F= -.96099717E+03 E0= -.96099717E+03  d E =-.960997E+03  mag=    24.0000
  25 F= -.96099992E+03 E0= -.96099992E+03  d E =-.961000E+03  mag=    24.0000
  26 F= -.96100494E+03 E0= -.96100494E+03  d E =-.961005E+03  mag=    24.0000
  27 F= -.96099621E+03 E0= -.96099621E+03  d E =-.960996E+03  mag=    24.0000
  28 F= -.96101120E+03 E0= -.96101120E+03  d E =-.961011E+03  mag=    24.0000
  29 F= -.96076550E+03 E0= -.96076550E+03  d E =-.960766E+03  mag=    24.0000
  30 F= -.96101238E+03 E0= -.96101238E+03  d E =-.961012E+03  mag=    24.0000
  31 F= -.96096779E+03 E0= -.96096779E+03  d E =-.960968E+03  mag=    24.0000
  32 F= -.96101136E+03 E0= -.96101136E+03  d E =-.961011E+03  mag=    24.0000
  33 F= -.96100831E+03 E0= -.96100831E+03  d E =-.961008E+03  mag=    24.0000
  34 F= -.96100812E+03 E0= -.96100812E+03  d E =-.961008E+03  mag=    24.0000
  35 F= -.96090015E+03 E0= -.96090015E+03  d E =-.960900E+03  mag=    24.0000
   1 F= -.96100939E+03 E0= -.96100939E+03  d E =-.258742E-44  mag=    24.0000

       N       E                     dE             d eps       ncg     rms          rms(c)
DAV:   1    -0.961009342561E+03   -0.96101E+03   -0.23675E-03  1304   0.134E-01    0.377E-02
DAV:   2    -0.961009375657E+03   -0.33096E-04   -0.34080E-04  1096   0.934E-02    0.301E-02
DAV:   3    -0.961009391837E+03   -0.16180E-04   -0.15764E-04  1048   0.524E-02
   1 F= -.96100939E+03 E0= -.96100939E+03  d E =-.258742E-44  mag=    24.0000

  free  energy   TOTEN  =      -961.00939184 eV
  energy  without entropy=     -961.00939184  energy(sigma->0) =     -961.00939184
```

At this charge every ion could keep its nominal one. It started from the perfect crystal's positions, slightly shaken. In 37 steps F fell by 4.18 eV, E0 ended at −961.0094 eV, and the largest force ended at 0.135 eV/Å. The cell's moment is 24.00 μB, against 24.00 without the defect. The relaxation and the second sampling of k took 230 min of wall time on 16 CPU cores.

Its atoms are F 1 to 72, S 73 to 85, Ca 86 to 97, Sc 98 to 105 and Cr 106 to 113. These are the relaxed atoms nearest to the defect, and any others that moved far, with the moments that VASP found in their spheres.

| Atom | From the defect (Å) | Offset x, y, z (Å) | Moved (Å) | Moment (μB) |
|---|---|---|---|---|
| S85 (the defect's) | 0.00 | 0.00 0.00 0.00 |  | 0.01 |
| S84 | 2.02 | −0.74 −1.88 −0.04 | 1.25 | 0.00 |
| F60 | 2.76 | 1.52 2.09 0.98 | 0.08 | 0.01 |
| F25 | 2.82 | 1.44 −1.06 2.19 | 0.84 | 0.00 |
| Sc102 | 2.86 | 2.57 0.34 1.22 | 0.20 | 0.00 |
| F63 | 2.95 | 0.93 0.48 −2.76 | 0.25 | 0.03 |
| F26 | 3.03 | −2.32 1.69 0.96 | 0.10 | 0.00 |
| F68 | 3.08 | 2.99 −0.11 −0.77 | 0.27 | 0.01 |
| F65 | 3.10 | −2.14 −0.75 2.12 | 0.15 | 0.00 |
| F30 | 3.13 | −1.77 0.54 −2.53 | 0.14 | 0.02 |
| F67 | 3.18 | −0.12 1.06 2.99 | 0.06 | 0.01 |
| Cr106 | 3.20 | −0.34 −0.81 3.08 | 0.10 | 2.70 |
| S81 | 3.32 | −0.97 −2.54 −1.89 | 0.47 | 0.00 |
| F11 | 3.36 | −0.42 2.82 −1.78 | 0.05 | 0.01 |
| S77 | 3.78 | 2.16 −2.87 −1.17 | 0.31 | 0.00 |
| F45 | 4.65 | 0.95 −0.68 4.50 | 0.42 | 0.00 |
| S80 | 5.39 | −2.26 −4.82 0.82 | 0.36 | 0.00 |
| S82 | 5.44 | −3.92 −3.67 0.87 | 0.42 | 0.00 |
| Ca96 | 6.80 | 1.35 −1.46 6.51 | 0.31 | 0.00 |

VASP's levels round the last filled one were these, in eV.

```
 spin component 1
 k-point     1 :       0.1880    0.2700    0.2080
  band No.  band energies     occupation
    459       1.3876      1.00000
    460       1.7541      1.00000
    461       2.0049      1.00000
    462       2.2441      1.00000
    463       2.7053      1.00000
    464       2.8555      1.00000
    465       3.9004      0.00000
    466       4.0812      0.00000
    467       4.2673      0.00000
    468       4.3118      0.00000
    469       4.3827      0.00000
    470       4.4036      0.00000
 spin component 2
 k-point     1 :       0.1880    0.2700    0.2080
  band No.  band energies     occupation
    435       1.3827      1.00000
    436       1.7482      1.00000
    437       2.0047      1.00000
    438       2.2053      1.00000
    439       2.6986      1.00000
    440       2.8576      1.00000
    441       4.6629      0.00000
    442       4.8930      0.00000
    443       4.9774      0.00000
    444       5.0043      0.00000
    445       5.0890      0.00000
    446       5.1143      0.00000
```

The mean potential at the atoms differs from the perfect cell's so that −0.084 eV is added to each, and the perfect cell's highest filled level, 1.258 eV, is taken away. The shares are from VASP's projections on the atoms.

| Spin | Band | Level (eV) | Filling | Atoms spanned | Largest shares |
|---|---|---|---|---|---|
| up | 460 | 0.41 | 1.00 | 3.2 | S80 53%, S83 14%, S81 6% |
| up | 461 | 0.66 | 1.00 | 4.5 | S81 42%, S80 15%, S73 10% |
| up | 462 | 0.90 | 1.00 | 2.3 | S85 65%, S81 9%, F25 4% |
| up | 463 | 1.36 | 1.00 | 5.2 | S85 29%, S80 29%, S82 10% |
| up | 464 | 1.51 | 1.00 | 5.8 | S85 29%, S80 23%, S82 12% |
| up | 465 | 2.56 | 0.00 | 4.9 | Cr109 32%, Cr113 21%, Cr111 18% |
| down | 436 | 0.41 | 1.00 | 3.1 | S80 54%, S83 15%, S81 7% |
| down | 437 | 0.66 | 1.00 | 4.4 | S81 42%, S80 15%, S73 10% |
| down | 438 | 0.86 | 1.00 | 2.3 | S85 65%, S81 9%, F25 5% |
| down | 439 | 1.36 | 1.00 | 5.2 | S80 31%, S85 27%, S82 11% |
| down | 440 | 1.52 | 1.00 | 5.7 | S85 30%, S80 22%, S84 13% |
| down | 441 | 3.32 | 0.00 | 11.5 | S74 14%, S79 13%, S83 11% |

VASP's potentials at the atoms were these, in eV.

```
       1 -81.7431       2 -81.7633       3 -81.1409       4 -82.4099       5 -82.4195
       6 -81.9102       7 -82.4537       8 -82.8304       9 -81.6798      10 -81.4614
      11 -82.1928      12 -81.8113      13 -81.5956      14 -81.9710      15 -81.9607
      16 -81.7961      17 -82.1080      18 -82.3581      19 -82.1390      20 -81.8782
      21 -81.7213      22 -81.6815      23 -82.1963      24 -81.6916      25 -81.3085
      26 -81.4524      27 -82.5473      28 -81.8365      29 -81.3470      30 -82.6301
      31 -81.7394      32 -82.1427      33 -81.1647      34 -81.6571      35 -81.6256
      36 -82.0358      37 -81.8077      38 -81.8297      39 -81.2776      40 -82.3285
      41 -82.3052      42 -81.9150      43 -82.3765      44 -82.8959      45 -81.7578
      46 -81.3163      47 -82.0531      48 -81.8020      49 -81.6209      50 -82.0431
      51 -82.0179      52 -81.6693      53 -82.0383      54 -82.2641      55 -82.0209
      56 -81.7597      57 -81.9936      58 -81.5280      59 -82.3266      60 -81.7464
      61 -81.7977      62 -80.9832      63 -82.4418      64 -81.9616      65 -81.5077
      66 -82.6271      67 -81.7165      68 -81.9026      69 -81.5217      70 -81.5376
      71 -81.9307      72 -81.9584      73 -92.7959      74 -93.0470      75 -93.0041
      76 -92.8727      77 -93.0966      78 -92.9512      79 -92.8769      80 -90.4840
      81 -92.1674      82 -92.3583      83 -92.5073      84 -92.3165      85 -90.2511
      86 -49.8388      87 -49.8702      88 -49.5950      89 -50.3697      90 -50.4101
      91 -50.2314      92 -49.9788      93 -49.8652      94 -49.7505      95 -50.0240
      96 -50.3327      97 -50.1529      98 -53.4608      99 -53.4979     100 -53.6066
     101 -53.6381     102 -53.1401     103 -53.4643     104 -53.5581     105 -53.6842
     106-160.1587     107-160.6309     108-159.8327     109-160.6130     110-160.1029
     111-160.5689     112-159.8605     113-160.5829
```

The point-charge model gives +1.090 eV for the images. Beyond 6.26 Å the 45 far atoms' potentials differ from the model's by −0.177 V, with a scatter of 0.102 V. So E_corr = 1.090 − (−2)(−0.177) = +0.736 eV.

E_defect − E_perfect = −961.0094 − (−961.1503) = 0.141 eV.

With the second sampling of k the same atoms gave this.

```
   1 F= -.96098076E+03 E0= -.96098076E+03  d E =-.293986E-26  mag=    24.0000
```

There the difference is −960.9808 − (−961.1209) = 0.140 eV. The error bar is √(0.001² + 0.204² + 0.009²), which is rounded to 0.21 eV.

Against the pure elements, with E_F = 0, E_f = 0.141 + (0.736) − (−7.878) + (−2)(1.318) = 6.12 ± 0.21 eV. It becomes 6.12 − (0.06) = 6.06 eV when F-rich and 6.12 − (0.06) = 6.06 eV when F-poor. The first start shown for this charge has a formation energy lower by 0.194 eV, and that one counts.

##### Its transition levels

Its lowest states cross where E_F = (3.01 − (0.55))/1 = 2.46 eV, from 0 to −1.

#### The S-on-F antisite, on site F27

##### Charge +1

VASP printed this energy after each step of the relaxation, in eV, and then these last iterations.

```
   1 F= -.96039251E+03 E0= -.96038753E+03  d E =-.996687E-02  mag=    23.3155
   1 F= -.96185192E+03 E0= -.96185192E+03  d E =-.961852E+03  mag=    22.0002
   2 F= -.96242758E+03 E0= -.96242758E+03  d E =-.962428E+03  mag=    21.9985
   3 F= -.96238484E+03 E0= -.96238484E+03  d E =-.962385E+03  mag=    22.0002
   4 F= -.96252154E+03 E0= -.96252154E+03  d E =-.962522E+03  mag=    21.9987
   5 F= -.96252158E+03 E0= -.96252158E+03  d E =-.962522E+03  mag=    21.9995
   6 F= -.96255754E+03 E0= -.96255754E+03  d E =-.962558E+03  mag=    21.9995
   7 F= -.96255376E+03 E0= -.96255376E+03  d E =-.962554E+03  mag=    21.9998
   8 F= -.96256813E+03 E0= -.96256813E+03  d E =-.962568E+03  mag=    21.9992
   9 F= -.96257131E+03 E0= -.96257131E+03  d E =-.962571E+03  mag=    21.9995
  10 F= -.96257634E+03 E0= -.96257634E+03  d E =-.962576E+03  mag=    21.9995
  11 F= -.96257817E+03 E0= -.96257817E+03  d E =-.962578E+03  mag=    21.9999
  12 F= -.96258052E+03 E0= -.96258052E+03  d E =-.962581E+03  mag=    22.0002
  13 F= -.96258349E+03 E0= -.96258349E+03  d E =-.962583E+03  mag=    22.0007
  14 F= -.96258506E+03 E0= -.96258506E+03  d E =-.962585E+03  mag=    22.0000
  15 F= -.96258593E+03 E0= -.96258593E+03  d E =-.962586E+03  mag=    21.9999
  16 F= -.96258673E+03 E0= -.96258673E+03  d E =-.962587E+03  mag=    22.0001
   1 F= -.96258753E+03 E0= -.96258753E+03  d E =-.641123E-36  mag=    22.0000

       N       E                     dE             d eps       ncg     rms          rms(c)
...
DAV:   5    -0.962591774447E+03   -0.83663E-02   -0.99453E-02  2784   0.799E-01    0.684E-01
DAV:   6    -0.962590501880E+03    0.12726E-02   -0.12447E-02  2928   0.343E-01    0.458E-01
DAV:   7    -0.962588503055E+03    0.19988E-02   -0.10212E-02  2880   0.372E-01    0.287E-01
DAV:   8    -0.962588050458E+03    0.45260E-03   -0.28207E-03  2336   0.163E-01    0.131E-01
DAV:   9    -0.962587680466E+03    0.36999E-03   -0.76450E-04  1456   0.133E-01    0.980E-02
DAV:  10    -0.962587529423E+03    0.15104E-03   -0.75197E-04  1360   0.132E-01
   1 F= -.96258753E+03 E0= -.96258753E+03  d E =-.641123E-36  mag=    22.0000

  free  energy   TOTEN  =      -962.58752942 eV
  energy  without entropy=     -962.58752942  energy(sigma->0) =     -962.58752942
```

It started from the perfect crystal's positions, with the bonds round one or two ions bent to hold the extra charge, slightly shaken. In 18 steps F fell by 2.19 eV, E0 ended at −962.5875 eV, and the largest force ended at 0.084 eV/Å. The cell's moment is 22.00 μB, against 24.00 without the defect. The relaxation and the second sampling of k took 105 min of wall time on 16 CPU cores.

Its atoms are F 1 to 71, S 72 to 84, Ca 85 to 96, Sc 97 to 104 and Cr 105 to 112. These are the relaxed atoms nearest to the defect, and any others that moved far, with the moments that VASP found in their spheres.

| Atom | From the defect (Å) | Offset x, y, z (Å) | Moved (Å) | Moment (μB) |
|---|---|---|---|---|
| S72 (the defect's) | 0.00 | 0.00 0.00 0.00 | 0.65 | −0.60 |
| Cr106 | 2.27 | 2.19 0.56 0.06 | 0.13 | 2.70 |
| Cr112 | 2.31 | −1.20 1.78 −0.83 | 0.12 | 2.71 |
| F65 | 2.70 | −2.55 0.87 0.17 | 0.21 | 0.01 |
| F39 | 2.85 | 2.48 −1.20 −0.74 | 0.28 | 0.00 |
| F13 | 2.90 | −1.32 0.83 −2.44 | 0.23 | 0.01 |
| F31 | 2.98 | 2.28 −0.03 1.91 | 0.20 | 0.00 |
| F5 | 3.10 | 2.25 1.21 −1.75 | 0.08 | 0.01 |
| F35 | 3.18 | 2.01 2.37 0.69 | 0.12 | 0.01 |
| F8 | 3.24 | 0.28 2.80 −1.60 | 0.10 | 0.01 |
| F46 | 3.24 | −1.09 2.96 0.72 | 0.06 | 0.01 |
| S83 | 3.30 | 1.23 −2.63 1.57 | 0.10 | −0.04 |
| S75 | 3.49 | −1.86 −2.81 0.92 | 0.17 | −0.06 |
| F49 | 3.65 | 0.61 −2.32 −2.76 | 0.08 | 0.00 |

VASP's levels round the last filled one were these, in eV.

```
 spin component 1
 k-point     1 :       0.1880    0.2700    0.2080
  band No.  band energies     occupation
    453       0.2256      1.00000
    454       0.2897      1.00000
    455       0.4657      1.00000
    456       0.5831      1.00000
    457       0.7086      1.00000
    458       0.7876      1.00000
    459       1.2780      0.00000
    460       2.2223      0.00000
    461       4.0974      0.00000
    462       4.2005      0.00000
    463       4.3597      0.00000
    464       4.4008      0.00000
 spin component 2
 k-point     1 :       0.1880    0.2700    0.2080
  band No.  band energies     occupation
    431       0.1277      1.00000
    432       0.3220      1.00000
    433       0.4004      1.00000
    434       0.5037      1.00000
    435       0.6587      1.00000
    436       0.9094      1.00000
    437       4.0660      0.00000
    438       4.3180      0.00000
    439       4.4948      0.00000
    440       4.5451      0.00000
    441       4.6613      0.00000
    442       4.9656      0.00000
```

The mean potential at the atoms differs from the perfect cell's so that −0.119 eV is added to each, and the perfect cell's highest filled level, 1.258 eV, is taken away. The shares are from VASP's projections on the atoms.

| Spin | Band | Level (eV) | Filling | Atoms spanned | Largest shares |
|---|---|---|---|---|---|
| up | 458 | −0.59 | 1.00 | 10.2 | S75 20%, S74 13%, S78 10% |
| up | 459 | −0.10 | 0.00 | 10.6 | S76 15%, S82 14%, S84 11% |
| up | 460 | 0.85 | 0.00 | 1.7 | S72 76%, Cr106 9%, Cr112 7% |
| down | 436 | −0.47 | 1.00 | 11.2 | S76 12%, S82 12%, S81 11% |
| down | 437 | 2.69 | 0.00 | 12.5 | S79 13%, S73 11%, S80 9% |

The orbital that holds the hole, or part of it, spans 10.6 atoms and lies near the valence band's edge, so the hole has gone to the band. From this start the defect doesn't localise that carrier, so this isn't counted as a charge state of its own. The carrier is taken as free, which leaves out any weaker binding.

##### Charge 0

VASP printed this energy after each step of the relaxation, in eV, and then these last iterations.

```
   1 F= -.96087120E+03 E0= -.96087120E+03  d E =-.221762E-21  mag=    23.0003
   1 F= -.96113142E+03 E0= -.96113142E+03  d E =-.961131E+03  mag=    23.0009
   2 F= -.96122932E+03 E0= -.96122932E+03  d E =-.961229E+03  mag=    22.9998
   3 F= -.96122765E+03 E0= -.96122765E+03  d E =-.961228E+03  mag=    23.0015
   4 F= -.96125705E+03 E0= -.96125705E+03  d E =-.961257E+03  mag=    23.0002
   5 F= -.96125795E+03 E0= -.96125795E+03  d E =-.961258E+03  mag=    22.9999
   6 F= -.96126444E+03 E0= -.96126444E+03  d E =-.961264E+03  mag=    23.0002
   7 F= -.96126407E+03 E0= -.96126407E+03  d E =-.961264E+03  mag=    23.0002
   8 F= -.96126543E+03 E0= -.96126543E+03  d E =-.961265E+03  mag=    23.0002
   9 F= -.96126627E+03 E0= -.96126627E+03  d E =-.961266E+03  mag=    22.9999
  10 F= -.96126683E+03 E0= -.96126683E+03  d E =-.961267E+03  mag=    23.0002
   1 F= -.96126492E+03 E0= -.96126492E+03  d E =-.890348E-11  mag=    23.0000

       N       E                     dE             d eps       ncg     rms          rms(c)
...
DAV:   5    -0.961269119322E+03   -0.11309E-01   -0.12709E-01  2816   0.958E-01    0.602E-01
DAV:   6    -0.961267852634E+03    0.12667E-02   -0.14027E-02  3160   0.362E-01    0.480E-01
DAV:   7    -0.961265618712E+03    0.22339E-02   -0.10596E-02  2848   0.349E-01    0.254E-01
DAV:   8    -0.961265421682E+03    0.19703E-03   -0.40206E-03  2664   0.184E-01    0.151E-01
DAV:   9    -0.961265013305E+03    0.40838E-03   -0.12140E-03  1792   0.134E-01    0.119E-01
DAV:  10    -0.961264922860E+03    0.90445E-04   -0.78381E-04  1336   0.114E-01
   1 F= -.96126492E+03 E0= -.96126492E+03  d E =-.890348E-11  mag=    23.0000

  free  energy   TOTEN  =      -961.26492286 eV
  energy  without entropy=     -961.26492286  energy(sigma->0) =     -961.26492286
```

It has 1 hole more than the nominal charges would give. It started from PET-MAD's structure, with the bonds round one or two ions bent to hold the extra charge, slightly shaken. In 12 steps F fell by 0.39 eV, E0 ended at −961.2649 eV, and the largest force ended at 0.040 eV/Å. The cell's moment is 23.00 μB, against 24.00 without the defect. The relaxation and the second sampling of k took 61 min of wall time on 16 CPU cores.

Its atoms are F 1 to 71, S 72 to 84, Ca 85 to 96, Sc 97 to 104 and Cr 105 to 112. These are the relaxed atoms nearest to the defect, and any others that moved far, with the moments that VASP found in their spheres.

| Atom | From the defect (Å) | Offset x, y, z (Å) | Moved (Å) | Moment (μB) |
|---|---|---|---|---|
| S72 (the defect's) | 0.00 | 0.00 0.00 0.00 | 0.60 | −0.60 |
| Cr106 | 2.26 | 2.20 0.46 −0.17 | 0.12 | 2.70 |
| Cr112 | 2.30 | −1.18 1.68 −1.04 | 0.08 | 2.71 |
| F65 | 2.65 | −2.54 0.73 −0.11 | 0.19 | 0.02 |
| F31 | 2.88 | 2.33 −0.13 1.68 | 0.24 | 0.00 |
| F39 | 2.91 | 2.41 −1.30 −1.00 | 0.21 | 0.00 |
| F13 | 2.97 | −1.23 0.67 −2.62 | 0.12 | 0.02 |
| F35 | 3.10 | 2.06 2.27 0.46 | 0.08 | 0.01 |
| F46 | 3.13 | −1.11 2.89 0.50 | 0.06 | 0.01 |
| F5 | 3.17 | 2.22 1.09 −1.98 | 0.07 | 0.01 |
| F8 | 3.27 | 0.29 2.71 −1.80 | 0.07 | 0.01 |
| S83 | 3.35 | 1.31 −2.78 1.34 | 0.06 | 0.00 |
| S75 | 3.57 | −1.84 −3.01 0.57 | 0.11 | 0.00 |
| S79 | 3.89 | 0.02 −3.88 0.20 | 0.03 | 0.00 |

VASP's levels round the last filled one were these, in eV.

```
 spin component 1
 k-point     1 :       0.1880    0.2700    0.2080
  band No.  band energies     occupation
    454       0.6105      1.00000
    455       0.9074      1.00000
    456       1.0144      1.00000
    457       1.0794      1.00000
    458       1.2452      1.00000
    459       1.3395      1.00000
    460       2.1346      0.00000
    461       4.1385      0.00000
    462       4.3197      0.00000
    463       4.4185      0.00000
    464       4.4364      0.00000
    465       4.4637      0.00000
 spin component 2
 k-point     1 :       0.1880    0.2700    0.2080
  band No.  band energies     occupation
    431       0.5866      1.00000
    432       0.8962      1.00000
    433       1.0069      1.00000
    434       1.0568      1.00000
    435       1.2365      1.00000
    436       1.3292      1.00000
    437       4.4414      0.00000
    438       4.7028      0.00000
    439       4.8676      0.00000
    440       4.9228      0.00000
    441       5.0171      0.00000
    442       5.1415      0.00000
```

The mean potential at the atoms differs from the perfect cell's so that −0.102 eV is added to each, and the perfect cell's highest filled level, 1.258 eV, is taken away. The shares are from VASP's projections on the atoms.

| Spin | Band | Level (eV) | Filling | Atoms spanned | Largest shares |
|---|---|---|---|---|---|
| up | 459 | −0.02 | 1.00 | 10 | S82 18%, S76 16%, S81 11% |
| up | 460 | 0.78 | 0.00 | 1.7 | S72 76%, Cr106 9%, Cr112 8% |
| down | 436 | −0.03 | 1.00 | 9.5 | S82 18%, S76 17%, S81 11% |
| down | 437 | 3.08 | 0.00 | 12 | S79 14%, S73 11%, S83 11% |

E_defect − E_perfect = −961.2649 − (−961.1503) = −0.115 eV.

With the second sampling of k the same atoms gave this.

```
   1 F= -.96123697E+03 E0= -.96123697E+03  d E =-.610511E-23  mag=    22.9998
```

There the difference is −961.2370 − (−961.1209) = −0.116 eV. The error bar is √(0.002² + 0.003²), which is rounded to 0.01 eV.

Against the pure elements, with E_F = 0, E_f = −0.115 − (−7.878) + (−2.857) = 4.91 ± 0.01 eV. It becomes 4.91 − (0.06) + (−2.13) = 2.72 eV when F-rich and 4.91 − (0.06) + (−3.36) = 1.49 eV when F-poor.

##### Charge −1

VASP printed this energy after each step of the relaxation, in eV, and then these last iterations.

```
   1 F= -.95579559E+03 E0= -.95579559E+03  d E =-.268347E-22  mag=    24.0002
   1 F= -.95800851E+03 E0= -.95800851E+03  d E =-.958009E+03  mag=    23.9996
   2 F= -.95880175E+03 E0= -.95880175E+03  d E =-.958802E+03  mag=    24.0004
   3 F= -.95888504E+03 E0= -.95888504E+03  d E =-.958885E+03  mag=    23.9998
   4 F= -.95887043E+03 E0= -.95887043E+03  d E =-.958870E+03  mag=    23.9999
   5 F= -.95896514E+03 E0= -.95896514E+03  d E =-.958965E+03  mag=    24.0002
   6 F= -.95896109E+03 E0= -.95896109E+03  d E =-.958961E+03  mag=    24.0004
   7 F= -.95897698E+03 E0= -.95897698E+03  d E =-.958977E+03  mag=    24.0002
   8 F= -.95897712E+03 E0= -.95897712E+03  d E =-.958977E+03  mag=    23.9997
   9 F= -.95898039E+03 E0= -.95898039E+03  d E =-.958980E+03  mag=    24.0000
  10 F= -.95898534E+03 E0= -.95898534E+03  d E =-.958985E+03  mag=    24.0002
  11 F= -.95898922E+03 E0= -.95898922E+03  d E =-.958989E+03  mag=    24.0001
  12 F= -.95898763E+03 E0= -.95898763E+03  d E =-.958988E+03  mag=    23.9999
  13 F= -.95898822E+03 E0= -.95898822E+03  d E =-.958988E+03  mag=    24.0000
  14 F= -.95898498E+03 E0= -.95898498E+03  d E =-.958985E+03  mag=    24.0000
  15 F= -.95899257E+03 E0= -.95899257E+03  d E =-.958993E+03  mag=    24.0001
  16 F= -.95899558E+03 E0= -.95899558E+03  d E =-.958996E+03  mag=    24.0001
  17 F= -.95900041E+03 E0= -.95900041E+03  d E =-.959000E+03  mag=    24.0000
  18 F= -.95900623E+03 E0= -.95900623E+03  d E =-.959006E+03  mag=    23.9999
   1 F= -.95901045E+03 E0= -.95901045E+03  d E =-.260741E-21  mag=    24.0000
   1 F= -.95899328E+03 E0= -.95899328E+03  d E =-.774356E-26  mag=    24.0000
   1 F= -.95901523E+03 E0= -.95901523E+03  d E =-.600568E-16  mag=    24.0000

       N       E                     dE             d eps       ncg     rms          rms(c)
...
DAV:  38    -0.959010230481E+03   -0.36477E-02   -0.21428E-02  3248   0.342E-01    0.531E+00
DAV:  39    -0.959011812577E+03   -0.15821E-02   -0.68096E-03  2672   0.187E-01    0.418E+00
DAV:  40    -0.959013583853E+03   -0.17713E-02   -0.10423E-02  2680   0.245E-01    0.235E+00
DAV:  41    -0.959014825115E+03   -0.12413E-02   -0.98043E-03  2904   0.222E-01    0.926E-01
DAV:  42    -0.959015198299E+03   -0.37318E-03   -0.19197E-03  1712   0.105E-01    0.407E-01
DAV:  43    -0.959015228183E+03   -0.29883E-04   -0.71608E-04  1296   0.895E-02
   1 F= -.95901523E+03 E0= -.95901523E+03  d E =-.600568E-16  mag=    24.0000

  free  energy   TOTEN  =      -959.01522818 eV
  energy  without entropy=     -959.01522818  energy(sigma->0) =     -959.01522818
```

At this charge every ion could keep its nominal one. It started from the perfect crystal's positions, slightly shaken. In 22 steps F fell by 3.22 eV, E0 ended at −959.0152 eV, and the largest force ended at 0.062 eV/Å. The cell's moment is 24.00 μB, against 24.00 without the defect. The relaxation and the second sampling of k took 176 min of wall time on 16 CPU cores.

Its atoms are F 1 to 71, S 72 to 84, Ca 85 to 96, Sc 97 to 104 and Cr 105 to 112. These are the relaxed atoms nearest to the defect, and any others that moved far, with the moments that VASP found in their spheres.

| Atom | From the defect (Å) | Offset x, y, z (Å) | Moved (Å) | Moment (μB) |
|---|---|---|---|---|
| S72 (the defect's) | 0.00 | 0.00 0.00 0.00 | 0.68 | −0.08 |
| Cr106 | 2.25 | 2.15 0.63 0.20 | 0.07 | 2.75 |
| Cr112 | 2.27 | −1.22 1.79 −0.69 | 0.14 | 2.77 |
| F65 | 2.75 | −2.57 0.90 0.34 | 0.22 | 0.02 |
| F39 | 2.90 | 2.61 −1.12 −0.58 | 0.42 | 0.00 |
| F13 | 3.00 | −1.44 1.04 −2.41 | 0.45 | 0.01 |
| F31 | 3.07 | 2.24 0.06 2.09 | 0.15 | 0.00 |
| F5 | 3.12 | 2.32 1.34 −1.60 | 0.12 | 0.00 |
| F8 | 3.25 | 0.24 2.89 −1.46 | 0.09 | 0.00 |
| F35 | 3.26 | 1.97 2.46 0.85 | 0.08 | 0.01 |
| S83 | 3.32 | 1.24 −2.55 1.73 | 0.08 | 0.00 |
| F46 | 3.33 | −1.11 3.01 0.90 | 0.07 | 0.01 |
| S75 | 3.54 | −1.88 −2.83 1.00 | 0.10 | 0.00 |
| F49 | 3.59 | 0.60 −2.36 −2.64 | 0.03 | 0.00 |

VASP's levels round the last filled one were these, in eV.

```
 spin component 1
 k-point     1 :       0.1880    0.2700    0.2080
  band No.  band energies     occupation
    455       0.9250      1.00000
    456       0.9711      1.00000
    457       1.1797      1.00000
    458       1.2782      1.00000
    459       1.4658      1.00000
    460       2.5638      1.00000
    461       4.3176      0.00000
    462       4.3749      0.00000
    463       4.4237      0.00000
    464       4.5644      0.00000
    465       4.5697      0.00000
    466       4.5843      0.00000
 spin component 2
 k-point     1 :       0.1880    0.2700    0.2080
  band No.  band energies     occupation
    431       0.9106      1.00000
    432       0.9636      1.00000
    433       1.1637      1.00000
    434       1.2592      1.00000
    435       1.3880      1.00000
    436       2.0326      1.00000
    437       4.4282      0.00000
    438       4.6811      0.00000
    439       4.8316      0.00000
    440       4.8903      0.00000
    441       5.0881      0.00000
    442       5.1944      0.00000
```

The mean potential at the atoms differs from the perfect cell's so that −0.088 eV is added to each, and the perfect cell's highest filled level, 1.258 eV, is taken away. The shares are from VASP's projections on the atoms.

| Spin | Band | Level (eV) | Filling | Atoms spanned | Largest shares |
|---|---|---|---|---|---|
| up | 459 | 0.12 | 1.00 | 5.1 | S72 37%, S75 15%, Cr112 14% |
| up | 460 | 1.22 | 1.00 | 1.9 | S72 71%, Cr106 11%, Cr112 10% |
| up | 461 | 2.97 | 0.00 | 3.7 | Cr108 36%, Cr110 36%, Cr112 10% |
| down | 436 | 0.69 | 1.00 | 1.7 | S72 76%, Cr106 5%, Cr112 4% |
| down | 437 | 3.08 | 0.00 | 12 | S73 14%, S77 12%, S79 10% |

VASP's potentials at the atoms were these, in eV.

```
       1 -81.7155       2 -81.7011       3 -81.2956       4 -82.3099       5 -81.8815
       6 -81.9044       7 -82.2849       8 -82.5553       9 -81.6205      10 -81.3925
      11 -82.0460      12 -81.7870      13 -81.0297      14 -82.0211      15 -81.8822
      16 -81.5226      17 -81.9888      18 -82.2098      19 -82.0162      20 -81.7745
      21 -81.9776      22 -81.6787      23 -82.1740      24 -81.8270      25 -81.8828
      26 -81.4854      27 -81.7890      28 -81.7925      29 -82.0679      30 -81.6472
      31 -81.8288      32 -81.5752      33 -81.5712      34 -81.7804      35 -81.6708
      36 -81.6349      37 -81.7253      38 -81.2499      39 -81.9718      40 -82.2429
      41 -81.8158      42 -81.9027      43 -82.6870      44 -81.6606      45 -81.4481
      46 -81.7237      47 -81.6486      48 -81.3934      49 -81.9163      50 -81.8105
      51 -81.6957      52 -81.9883      53 -82.0922      54 -82.0339      55 -81.8166
      56 -81.8185      57 -81.6401      58 -82.0231      59 -81.8224      60 -81.8272
      61 -81.5428      62 -82.4481      63 -81.8677      64 -81.8045      65 -82.3529
      66 -81.6245      67 -82.1314      68 -81.5109      69 -81.6448      70 -81.7927
      71 -82.0267      72 -89.8363      73 -93.2884      74 -93.1608      75 -93.0879
      76 -93.1386      77 -93.2894      78 -93.1477      79 -93.2403      80 -93.1348
      81 -93.1195      82 -93.0505      83 -93.2014      84 -93.1508      85 -49.9012
      86 -49.8638      87 -49.7284      88 -50.3520      89 -50.3444      90 -49.9886
      91 -49.8288      92 -49.8752      93 -49.7083      94 -50.3369      95 -50.3109
      96 -50.0166      97 -53.4676      98 -53.4137      99 -53.3671     100 -53.5593
     101 -53.5711     102 -53.2917     103 -53.5149     104 -53.4208     105-160.1228
     106-159.3092     107-159.9726     108-160.3545     109-160.1123     110-160.4550
     111-159.9193     112-159.3266
```

The point-charge model gives +0.273 eV for the images. Beyond 6.26 Å the 38 far atoms' potentials differ from the model's by −0.122 V, with a scatter of 0.050 V. So E_corr = 0.273 − (−1)(−0.122) = +0.151 eV.

E_defect − E_perfect = −959.0152 − (−961.1503) = 2.135 eV.

With the second sampling of k the same atoms gave this.

```
   1 F= -.95898530E+03 E0= -.95898530E+03  d E =-.202473E-22  mag=    23.9999
```

There the difference is −958.9853 − (−961.1209) = 2.136 eV. The error bar is √(0.000² + 0.050² + 0.003²), which is rounded to 0.05 eV.

Against the pure elements, with E_F = 0, E_f = 2.135 + (0.151) − (−7.878) + (−2.857) + (−1)(1.318) = 5.99 ± 0.05 eV. It becomes 5.99 − (0.06) + (−2.13) = 3.81 eV when F-rich and 5.99 − (0.06) + (−3.36) = 2.58 eV when F-poor.

##### Its transition levels

Its lowest states cross where E_F = (5.99 − (4.91))/1 = 1.08 eV, from 0 to −1.

#### The F vacancy, on site F23

##### Charge +1

VASP printed this energy after each step of the relaxation, in eV, and then these last iterations.

```
   1 F= -.95427993E+03 E0= -.95427993E+03  d E =-.407179E-48  mag=    24.0007
   1 F= -.95592264E+03 E0= -.95592264E+03  d E =-.955923E+03  mag=    24.0000
   2 F= -.95627556E+03 E0= -.95627556E+03  d E =-.956276E+03  mag=    24.0000
   3 F= -.95637218E+03 E0= -.95637218E+03  d E =-.956372E+03  mag=    24.0000
   4 F= -.95644621E+03 E0= -.95644621E+03  d E =-.956446E+03  mag=    24.0000
   5 F= -.95654981E+03 E0= -.95654981E+03  d E =-.956550E+03  mag=    24.0000
   6 F= -.95656769E+03 E0= -.95656769E+03  d E =-.956568E+03  mag=    24.0000
   7 F= -.95659847E+03 E0= -.95659847E+03  d E =-.956598E+03  mag=    24.0000
   8 F= -.95660500E+03 E0= -.95660500E+03  d E =-.956605E+03  mag=    24.0000
   9 F= -.95660906E+03 E0= -.95660906E+03  d E =-.956609E+03  mag=    24.0000
  10 F= -.95661046E+03 E0= -.95661046E+03  d E =-.956610E+03  mag=    24.0000
  11 F= -.95661224E+03 E0= -.95661224E+03  d E =-.956612E+03  mag=    24.0000
  12 F= -.95661562E+03 E0= -.95661562E+03  d E =-.956616E+03  mag=    24.0000
  13 F= -.95661703E+03 E0= -.95661703E+03  d E =-.956617E+03  mag=    24.0000
  14 F= -.95661792E+03 E0= -.95661792E+03  d E =-.956618E+03  mag=    24.0000
  15 F= -.95661648E+03 E0= -.95661648E+03  d E =-.956616E+03  mag=    24.0000
  16 F= -.95661837E+03 E0= -.95661837E+03  d E =-.956618E+03  mag=    24.0000
  17 F= -.95661874E+03 E0= -.95661874E+03  d E =-.956619E+03  mag=    24.0000
  18 F= -.95662009E+03 E0= -.95662009E+03  d E =-.956620E+03  mag=    24.0000
   1 F= -.95661909E+03 E0= -.95661909E+03  d E =-.455792E-27  mag=    24.0000

       N       E                     dE             d eps       ncg     rms          rms(c)
...
DAV:   7    -0.956620995626E+03    0.25073E-02   -0.63838E-03  2592   0.240E-01    0.177E-01
DAV:   8    -0.956620147891E+03    0.84774E-03   -0.40978E-03  2596   0.207E-01    0.149E-01
DAV:   9    -0.956619598643E+03    0.54925E-03   -0.16916E-03  2024   0.153E-01    0.955E-02
DAV:  10    -0.956619332156E+03    0.26649E-03   -0.79063E-04  1312   0.128E-01    0.670E-02
DAV:  11    -0.956619143546E+03    0.18861E-03   -0.23370E-03  2048   0.186E-01    0.707E-02
DAV:  12    -0.956619094590E+03    0.48956E-04   -0.54142E-04  1144   0.927E-02
   1 F= -.95661909E+03 E0= -.95661909E+03  d E =-.455792E-27  mag=    24.0000

  free  energy   TOTEN  =      -956.61909459 eV
  energy  without entropy=     -956.61909459  energy(sigma->0) =     -956.61909459
```

At this charge every ion could keep its nominal one. It started from the perfect crystal's positions, slightly shaken. In 20 steps F fell by 2.34 eV, E0 ended at −956.6191 eV, and the largest force ended at 0.077 eV/Å. The cell's moment is 24.00 μB, against 24.00 without the defect. The relaxation and the second sampling of k took 150 min of wall time on 16 CPU cores.

Its atoms are F 1 to 71, S 72 to 83, Ca 84 to 95, Sc 96 to 103 and Cr 104 to 111. These are the relaxed atoms nearest to the defect, and any others that moved far, with the moments that VASP found in their spheres.

| Atom | From the defect (Å) | Offset x, y, z (Å) | Moved (Å) | Moment (μB) |
|---|---|---|---|---|
| F27 | 1.80 | −0.07 −1.48 −1.02 | 0.71 | 0.00 |
| F19 | 1.92 | −0.98 1.10 1.23 | 0.49 | 0.00 |
| F7 | 2.25 | 1.32 −0.81 1.63 | 0.23 | 0.01 |
| Sc99 | 2.37 | 0.98 1.22 1.79 | 0.22 | 0.00 |
| F34 | 2.39 | 1.97 1.34 0.05 | 0.22 | 0.00 |
| Ca84 | 2.41 | 1.74 −0.28 −1.64 | 0.05 | 0.00 |
| Sc98 | 2.57 | −1.67 −1.95 0.08 | 0.54 | 0.00 |
| F16 | 2.99 | −2.78 −0.69 −0.86 | 0.21 | 0.00 |
| F8 | 3.18 | −2.36 −1.06 1.85 | 0.16 | 0.00 |
| F5 | 3.20 | −0.52 −2.76 1.53 | 0.12 | 0.01 |
| F45 | 3.54 | 1.73 1.72 −2.57 | 0.04 | 0.02 |
| F18 | 3.69 | 0.56 3.19 1.76 | 0.21 | 0.00 |
| F15 | 3.80 | 0.30 1.01 3.66 | 0.14 | 0.00 |
| Ca88 | 3.84 | −2.54 2.82 0.63 | 0.17 | 0.00 |
| F13 | 4.71 | −3.47 −3.06 0.88 | 0.32 | 0.01 |

VASP's levels round the last filled one were these, in eV.

```
 spin component 1
 k-point     1 :       0.1880    0.2700    0.2080
  band No.  band energies     occupation
    451       0.5950      1.00000
    452       0.9038      1.00000
    453       0.9696      1.00000
    454       1.0226      1.00000
    455       1.2364      1.00000
    456       1.3369      1.00000
    457       3.7887      0.00000
    458       3.9588      0.00000
    459       4.1906      0.00000
    460       4.2808      0.00000
    461       4.2883      0.00000
    462       4.3496      0.00000
 spin component 2
 k-point     1 :       0.1880    0.2700    0.2080
  band No.  band energies     occupation
    427       0.5804      1.00000
    428       0.8944      1.00000
    429       0.9650      1.00000
    430       1.0169      1.00000
    431       1.2344      1.00000
    432       1.3302      1.00000
    433       4.4335      0.00000
    434       4.7218      0.00000
    435       4.8855      0.00000
    436       4.9168      0.00000
    437       4.9332      0.00000
    438       5.0193      0.00000
```

The mean potential at the atoms differs from the perfect cell's so that +0.053 eV is added to each, and the perfect cell's highest filled level, 1.258 eV, is taken away. The shares are from VASP's projections on the atoms.

| Spin | Band | Level (eV) | Filling | Atoms spanned | Largest shares |
|---|---|---|---|---|---|
| up | 456 | 0.13 | 1.00 | 9.6 | S81 19%, S75 16%, S74 11% |
| up | 457 | 2.58 | 0.00 | 4.5 | Cr107 33%, Cr109 24%, Cr111 22% |
| down | 432 | 0.13 | 1.00 | 9.4 | S81 19%, S75 16%, S74 11% |
| down | 433 | 3.23 | 0.00 | 12.1 | S72 15%, S76 12%, S80 9% |

VASP's potentials at the atoms were these, in eV.

```
       1 -82.2257       2 -81.6717       3 -81.3775       4 -82.3427       5 -82.3932
       6 -81.8959       7 -82.5441       8 -83.1670       9 -81.5855      10 -81.4158
      11 -82.2271      12 -82.3535      13 -82.3036      14 -81.9795      15 -82.3985
      16 -81.7899      17 -82.1134      18 -82.4300      19 -82.3055      20 -81.8074
      21 -81.9779      22 -81.6823      23 -81.7900      24 -81.7674      25 -81.4748
      26 -82.5088      27 -82.0107      28 -81.7008      29 -82.5906      30 -81.7614
      31 -82.1594      32 -81.5812      33 -81.5977      34 -82.1524      35 -82.0625
      36 -81.7394      37 -81.8339      38 -81.2230      39 -82.1954      40 -82.3828
      41 -81.7743      42 -82.3175      43 -82.8071      44 -81.8669      45 -81.4424
      46 -82.2674      47 -81.8996      48 -81.5537      49 -81.9666      50 -81.8577
      51 -81.8095      52 -82.0642      53 -82.0856      54 -82.0100      55 -81.9246
      56 -81.7766      57 -81.7235      58 -82.2608      59 -81.7657      60 -81.7957
      61 -81.4718      62 -82.4553      63 -81.8568      64 -81.8241      65 -82.7211
      66 -81.7519      67 -82.2129      68 -81.5442      69 -81.8036      70 -81.7199
      71 -82.1440      72 -93.2839      73 -93.1011      74 -93.0437      75 -93.0572
      76 -93.2085      77 -93.0714      78 -93.1693      79 -93.0965      80 -93.0955
      81 -93.0060      82 -93.1551      83 -93.1046      84 -50.1234      85 -50.0426
      86 -49.9739      87 -50.3249      88 -50.5562      89 -50.2996      90 -49.7383
      91 -49.8866      92 -49.6467      93 -50.2335      94 -50.6081      95 -50.2180
      96 -53.4680      97 -53.4971      98 -53.5484      99 -53.7178     100 -53.4956
     101 -53.3996     102 -53.5506     103 -53.5916     104-160.1709     105-160.6386
     106-160.0403     107-160.6681     108-160.0563     109-160.6825     110-159.9531
     111-160.8051
```

The point-charge model gives +0.273 eV for the images. Beyond 6.26 Å the 40 far atoms' potentials differ from the model's by +0.068 V, with a scatter of 0.069 V. So E_corr = 0.273 − (+1)(0.068) = +0.205 eV.

E_defect − E_perfect = −956.6191 − (−961.1503) = 4.531 eV.

With the second sampling of k the same atoms gave this.

```
   1 F= -.95658961E+03 E0= -.95658961E+03  d E =-.345827E-21  mag=    23.9999
```

There the difference is −956.5896 − (−961.1209) = 4.531 eV. The error bar is √(0.000² + 0.069² + 0.002²), which is rounded to 0.07 eV.

Against the pure elements, with E_F = 0, E_f = 4.531 + (0.205) + (−2.857) + (+1)(1.318) = 3.20 ± 0.07 eV. It becomes 3.20 + (−2.13) = 1.07 eV when F-rich and 3.20 + (−3.36) = −0.16 eV when F-poor.

##### Charge 0, from the atoms of charge +1

VASP printed this energy after each step of the relaxation, in eV, and then these last iterations.

```
   1 F= -.95251580E+03 E0= -.95251205E+03  d E =-.750289E-02  mag=    24.7308
   1 F= -.95284320E+03 E0= -.95284320E+03  d E =-.952843E+03  mag=    24.9984
   2 F= -.95288656E+03 E0= -.95288656E+03  d E =-.952887E+03  mag=    24.9992
   3 F= -.95293543E+03 E0= -.95293543E+03  d E =-.952935E+03  mag=    24.9956
   4 F= -.95296676E+03 E0= -.95296676E+03  d E =-.952967E+03  mag=    25.0040
   5 F= -.95297072E+03 E0= -.95297072E+03  d E =-.952971E+03  mag=    25.0039
   6 F= -.95299496E+03 E0= -.95299496E+03  d E =-.952995E+03  mag=    24.9996
   7 F= -.95301543E+03 E0= -.95301543E+03  d E =-.953015E+03  mag=    25.0013
   8 F= -.95306521E+03 E0= -.95306521E+03  d E =-.953065E+03  mag=    24.9999
   9 F= -.95312045E+03 E0= -.95312045E+03  d E =-.953120E+03  mag=    24.9999
  10 F= -.95315781E+03 E0= -.95315781E+03  d E =-.953158E+03  mag=    25.0002
  11 F= -.95316821E+03 E0= -.95316821E+03  d E =-.953168E+03  mag=    24.9998
  12 F= -.95317983E+03 E0= -.95317983E+03  d E =-.953180E+03  mag=    24.9998
  13 F= -.95318987E+03 E0= -.95318987E+03  d E =-.953190E+03  mag=    25.0004
  14 F= -.95319900E+03 E0= -.95319900E+03  d E =-.953199E+03  mag=    25.0010
  15 F= -.95320727E+03 E0= -.95320727E+03  d E =-.953207E+03  mag=    24.9992
  16 F= -.95321266E+03 E0= -.95321266E+03  d E =-.953213E+03  mag=    25.0000
  17 F= -.95321831E+03 E0= -.95321831E+03  d E =-.953218E+03  mag=    24.9998
  18 F= -.95322166E+03 E0= -.95322166E+03  d E =-.953222E+03  mag=    25.0002
  19 F= -.95322353E+03 E0= -.95322353E+03  d E =-.953224E+03  mag=    25.0001
  20 F= -.95322706E+03 E0= -.95322706E+03  d E =-.953227E+03  mag=    25.0001
  21 F= -.95323220E+03 E0= -.95323220E+03  d E =-.953232E+03  mag=    25.0001
  22 F= -.95324003E+03 E0= -.95324003E+03  d E =-.953240E+03  mag=    25.0000
  23 F= -.95324930E+03 E0= -.95324930E+03  d E =-.953249E+03  mag=    25.0002
  24 F= -.95328273E+03 E0= -.95328273E+03  d E =-.953283E+03  mag=    24.9999
  25 F= -.95328346E+03 E0= -.95328346E+03  d E =-.953283E+03  mag=    25.0000
  26 F= -.95330944E+03 E0= -.95330944E+03  d E =-.953309E+03  mag=    24.9999
  27 F= -.95332941E+03 E0= -.95332941E+03  d E =-.953329E+03  mag=    24.9998
  28 F= -.95333863E+03 E0= -.95333863E+03  d E =-.953339E+03  mag=    25.0000
  29 F= -.95337962E+03 E0= -.95337962E+03  d E =-.953380E+03  mag=    25.0001
  30 F= -.95339723E+03 E0= -.95339723E+03  d E =-.953397E+03  mag=    24.9999
  31 F= -.95341708E+03 E0= -.95341708E+03  d E =-.953417E+03  mag=    25.0000
  32 F= -.95342817E+03 E0= -.95342817E+03  d E =-.953428E+03  mag=    25.0000
  33 F= -.95344175E+03 E0= -.95344175E+03  d E =-.953442E+03  mag=    25.0001
  34 F= -.95344639E+03 E0= -.95344639E+03  d E =-.953446E+03  mag=    25.0000
  35 F= -.95345716E+03 E0= -.95345716E+03  d E =-.953457E+03  mag=    25.0000
  36 F= -.95346135E+03 E0= -.95346135E+03  d E =-.953461E+03  mag=    25.0001
  37 F= -.95346353E+03 E0= -.95346353E+03  d E =-.953464E+03  mag=    25.0000
  38 F= -.95346506E+03 E0= -.95346506E+03  d E =-.953465E+03  mag=    25.0000
  39 F= -.95346838E+03 E0= -.95346838E+03  d E =-.953468E+03  mag=    25.0000
  40 F= -.95346703E+03 E0= -.95346703E+03  d E =-.953467E+03  mag=    25.0000
  41 F= -.95346977E+03 E0= -.95346977E+03  d E =-.953470E+03  mag=    25.0000
  42 F= -.95346887E+03 E0= -.95346887E+03  d E =-.953469E+03  mag=    25.0000
  43 F= -.95347218E+03 E0= -.95347218E+03  d E =-.953472E+03  mag=    25.0000
   1 F= -.95347138E+03 E0= -.95347138E+03  d E =-.602222E-79  mag=    25.0000

       N       E                     dE             d eps       ncg     rms          rms(c)
...
DAV:   4    -0.953461223404E+03    0.15280E+00   -0.68976E-01  2584   0.306E+00    0.816E-01
DAV:   5    -0.953476211259E+03   -0.14988E-01   -0.17088E-01  2728   0.110E+00    0.747E-01
DAV:   6    -0.953472993918E+03    0.32173E-02   -0.25256E-02  3016   0.480E-01    0.457E-01
DAV:   7    -0.953472002348E+03    0.99157E-03   -0.16207E-02  3160   0.443E-01    0.279E-01
DAV:   8    -0.953471593211E+03    0.40914E-03   -0.30609E-03  2336   0.163E-01    0.176E-01
DAV:   9    -0.953471380153E+03    0.21306E-03   -0.20489E-03  2152   0.173E-01
   1 F= -.95347138E+03 E0= -.95347138E+03  d E =-.602222E-79  mag=    25.0000

  free  energy   TOTEN  =      -953.47138015 eV
  energy  without entropy=     -953.47138015  energy(sigma->0) =     -953.47138015
```

It has 1 electron more than the nominal charges would give. It started from an earlier relaxed structure of charge +1, whose atoms had ended in other places. In 45 steps F fell by 0.96 eV, E0 ended at −953.4714 eV, and the largest force ended at 0.036 eV/Å. The cell's moment is 25.00 μB, against 24.00 without the defect. The relaxation and the second sampling of k took 225 min of wall time on 16 CPU cores.

Its atoms are F 1 to 71, S 72 to 83, Ca 84 to 95, Sc 96 to 103 and Cr 104 to 111. These are the relaxed atoms nearest to the defect, and any others that moved far, with the moments that VASP found in their spheres.

| Atom | From the defect (Å) | Offset x, y, z (Å) | Moved (Å) | Moment (μB) |
|---|---|---|---|---|
| F7 | 0.90 | 0.48 −0.46 0.61 | 1.63 | 0.01 |
| Sc98 | 2.08 | −1.17 −1.72 0.04 | 0.11 | 0.00 |
| F19 | 2.25 | −1.14 1.38 1.36 | 0.21 | 0.00 |
| Sc99 | 2.27 | 0.90 1.29 1.63 | 0.19 | 0.00 |
| F27 | 2.33 | 0.06 −1.74 −1.56 | 0.15 | 0.00 |
| Ca84 | 2.42 | 1.79 −0.25 −1.61 | 0.07 | 0.00 |
| F34 | 2.55 | 2.09 1.46 0.02 | 0.15 | 0.00 |
| F16 | 2.70 | −2.48 −0.60 −0.88 | 0.20 | 0.00 |
| F8 | 3.09 | −2.29 −1.11 1.75 | 0.06 | 0.01 |
| F5 | 3.24 | −0.39 −2.81 1.56 | 0.10 | 0.01 |
| F45 | 3.53 | 1.70 1.73 −2.57 | 0.04 | 0.02 |
| F15 | 3.62 | 0.32 0.86 3.50 | 0.10 | 0.00 |
| F18 | 3.75 | 0.62 3.25 1.77 | 0.18 | 0.00 |
| F1 | 3.91 | −1.77 −3.39 −0.79 | 0.05 | 0.00 |
| Cr107 | 4.19 | 2.56 −2.25 2.44 | 0.15 | 3.43 |

VASP's levels round the last filled one were these, in eV.

```
 spin component 1
 k-point     1 :       0.1880    0.2700    0.2080
  band No.  band energies     occupation
    452       1.1362      1.00000
    453       1.1525      1.00000
    454       1.2589      1.00000
    455       1.4597      1.00000
    456       1.6696      1.00000
    457       2.4932      1.00000
    458       4.2228      0.00000
    459       4.3516      0.00000
    460       4.3849      0.00000
    461       4.4276      0.00000
    462       4.4529      0.00000
    463       4.5289      0.00000
 spin component 2
 k-point     1 :       0.1880    0.2700    0.2080
  band No.  band energies     occupation
    427       0.4927      1.00000
    428       0.8087      1.00000
    429       0.8700      1.00000
    430       0.9259      1.00000
    431       1.1449      1.00000
    432       1.2529      1.00000
    433       4.3615      0.00000
    434       4.6427      0.00000
    435       4.8270      0.00000
    436       4.8449      0.00000
    437       4.9925      0.00000
    438       5.0427      0.00000
```

The mean potential at the atoms differs from the perfect cell's so that −0.006 eV is added to each, and the perfect cell's highest filled level, 1.258 eV, is taken away. The shares are from VASP's projections on the atoms.

| Spin | Band | Level (eV) | Filling | Atoms spanned | Largest shares |
|---|---|---|---|---|---|
| up | 455 | 0.20 | 1.00 | 1.2 | Cr107 91%, F43 3% |
| up | 456 | 0.41 | 1.00 | 1.3 | Cr107 88%, F48 6%, F11 3% |
| up | 457 | 1.23 | 1.00 | 1.3 | Cr107 86%, F62 7% |
| up | 458 | 2.96 | 0.00 | 2.6 | Cr111 58%, Cr105 20%, Cr109 4% |
| down | 432 | −0.01 | 1.00 | 10.2 | S81 17%, S75 14%, S80 11% |
| down | 433 | 3.10 | 0.00 | 12.2 | S72 14%, S78 11%, S76 10% |

E_defect − E_perfect = −953.4714 − (−961.1503) = 7.679 eV.

With the second sampling of k the same atoms gave this.

```
   1 F= -.95344174E+03 E0= -.95344174E+03  d E =-.428695E-33  mag=    24.9999
```

There the difference is −953.4417 − (−961.1209) = 7.679 eV. The error bar is √(0.000² + 0.002²), which is rounded to 0.01 eV.

Against the pure elements, with E_F = 0, E_f = 7.679 + (−2.857) = 4.82 ± 0.01 eV. It becomes 4.82 + (−2.13) = 2.70 eV when F-rich and 4.82 + (−3.36) = 1.46 eV when F-poor.

Another start ended at nearly the same energy, in 220 min of wall time on 16 CPU cores.

```
1 F= -.95347062E+03 E0= -.95347062E+03  d E =-.150798E-90  mag=    25.0000
```

##### Its transition levels

Its lowest states cross where E_F = (4.82 − (3.20))/1 = 1.63 eV, from +1 to 0. This leaves out charge −1, for which no run reached a usable energy, and which could add a level or replace one.

#### The F interstitial, from void 6

##### Charge +1

VASP printed this energy after each step of the relaxation, in eV, and then these last iterations.

```
   1 F= -.96506199E+03 E0= -.96506104E+03  d E =-.190464E-02  mag=    25.9562
   1 F= -.96612714E+03 E0= -.96612714E+03  d E =-.966127E+03  mag=    25.9994
   2 F= -.96606346E+03 E0= -.96606346E+03  d E =-.966063E+03  mag=    26.0009
   3 F= -.96639076E+03 E0= -.96639076E+03  d E =-.966391E+03  mag=    26.0007
   4 F= -.96641262E+03 E0= -.96641262E+03  d E =-.966413E+03  mag=    25.9988
   5 F= -.96651391E+03 E0= -.96651391E+03  d E =-.966514E+03  mag=    25.9994
   6 F= -.96653577E+03 E0= -.96653577E+03  d E =-.966536E+03  mag=    26.0006
   7 F= -.96656476E+03 E0= -.96656476E+03  d E =-.966565E+03  mag=    26.0004
   8 F= -.96657373E+03 E0= -.96657373E+03  d E =-.966574E+03  mag=    26.0001
   9 F= -.96658926E+03 E0= -.96658926E+03  d E =-.966589E+03  mag=    26.0003
  10 F= -.96659276E+03 E0= -.96659276E+03  d E =-.966593E+03  mag=    26.0001
  11 F= -.96660599E+03 E0= -.96660599E+03  d E =-.966606E+03  mag=    25.9998
  12 F= -.96660635E+03 E0= -.96660635E+03  d E =-.966606E+03  mag=    26.0003
  13 F= -.96661155E+03 E0= -.96661155E+03  d E =-.966612E+03  mag=    26.0001
  14 F= -.96661438E+03 E0= -.96661438E+03  d E =-.966614E+03  mag=    26.0000
  15 F= -.96661686E+03 E0= -.96661686E+03  d E =-.966617E+03  mag=    26.0002
  16 F= -.96661564E+03 E0= -.96661564E+03  d E =-.966616E+03  mag=    26.0002
  17 F= -.96661806E+03 E0= -.96661806E+03  d E =-.966618E+03  mag=    26.0000
  18 F= -.96661944E+03 E0= -.96661944E+03  d E =-.966619E+03  mag=    26.0000
  19 F= -.96662018E+03 E0= -.96662018E+03  d E =-.966620E+03  mag=    26.0000
   1 F= -.96661676E+03 E0= -.96661676E+03  d E =-.849094E-22  mag=    26.0000
   1 F= -.96655249E+03 E0= -.96655249E+03  d E =-.443111E-16  mag=    25.9927
   1 F= -.96664766E+03 E0= -.96664766E+03  d E =-.177802E-22  mag=    23.9997

       N       E                     dE             d eps       ncg     rms          rms(c)
...
DAV:  10    -0.966656128011E+03    0.40120E-02   -0.45344E-02  3096   0.552E-01    0.833E-01
DAV:  11    -0.966651247159E+03    0.48809E-02   -0.10889E-02  2952   0.390E-01    0.454E-01
DAV:  12    -0.966647204212E+03    0.40429E-02   -0.14344E-02  2712   0.504E-01    0.272E-01
DAV:  13    -0.966647181882E+03    0.22330E-04   -0.22721E-02  2872   0.461E-01    0.235E-01
DAV:  14    -0.966647871319E+03   -0.68944E-03   -0.69917E-03  2640   0.200E-01    0.256E-01
DAV:  15    -0.966647663508E+03    0.20781E-03   -0.13075E-03  1760   0.119E-01
   1 F= -.96664766E+03 E0= -.96664766E+03  d E =-.177802E-22  mag=    23.9997

  free  energy   TOTEN  =      -966.64766351 eV
  energy  without entropy=     -966.64766351  energy(sigma->0) =     -966.64766351
```

It started from PET-MAD's structure, with the bonds round one or two ions bent to hold the extra charge, slightly shaken. In 23 steps F fell by 1.59 eV, E0 ended at −966.6477 eV, and the largest force ended at 0.233 eV/Å. The cell's moment is 24.00 μB, against 24.00 without the defect. The relaxation and the second sampling of k took 82 min of wall time on 16 CPU cores.

Its atoms are F 1 to 73, S 74 to 85, Ca 86 to 97, Sc 98 to 105 and Cr 106 to 113. These are the relaxed atoms nearest to the defect, and any others that moved far, with the moments that VASP found in their spheres.

| Atom | From the defect (Å) | Offset x, y, z (Å) | Moved (Å) | Moment (μB) |
|---|---|---|---|---|
| F73 (the defect's) | 0.00 | 0.00 0.00 0.00 |  | 0.08 |
| Ca89 | 2.26 | −1.55 −1.59 0.44 | 0.23 | 0.00 |
| Ca97 | 2.28 | 1.66 −0.88 −1.30 | 0.27 | 0.00 |
| S75 | 2.57 | −1.00 1.53 1.81 | 0.20 | 0.22 |
| F20 | 2.61 | 0.02 −1.51 2.13 | 0.17 | 0.01 |
| F12 | 2.61 | 0.15 0.36 −2.58 | 0.23 | 0.00 |
| F11 | 2.71 | 0.20 −2.58 −0.79 | 0.24 | 0.01 |
| F15 | 2.74 | −2.34 −0.38 −1.38 | 0.11 | 0.00 |
| F53 | 2.76 | 2.53 −0.82 0.73 | 0.14 | 0.01 |
| S80 | 3.15 | 2.01 2.10 −1.20 | 0.06 | −0.04 |
| S76 | 3.18 | 0.18 3.03 −0.95 | 0.11 | −0.08 |
| F39 | 3.32 | 1.57 0.54 2.88 | 0.12 | 0.00 |
| Cr112 | 3.37 | 1.89 −1.29 2.48 | 0.09 | 2.71 |
| S79 | 3.37 | −0.06 3.21 1.02 | 0.28 | 0.01 |
| S77 | 3.90 | −2.95 1.99 1.59 | 0.42 | 0.22 |
| S82 | 7.05 | −6.18 3.31 −0.77 | 0.31 | −0.05 |

VASP's levels round the last filled one were these, in eV.

```
 spin component 1
 k-point     1 :       0.1880    0.2700    0.2080
  band No.  band energies     occupation
    458       0.0262      1.00000
    459       0.0371      1.00000
    460       0.1098      1.00000
    461       0.1836      1.00000
    462       0.3978      1.00000
    463       0.5795      1.00000
    464       0.9514      0.00000
    465       3.4412      0.00000
    466       3.8262      0.00000
    467       4.1316      0.00000
    468       4.1642      0.00000
    469       4.2520      0.00000
 spin component 2
 k-point     1 :       0.1880    0.2700    0.2080
  band No.  band energies     occupation
    434      -0.3635      1.00000
    435      -0.2556      1.00000
    436      -0.1393      1.00000
    437       0.0586      1.00000
    438       0.2647      1.00000
    439       0.5215      1.00000
    440       1.3692      0.00000
    441       3.5250      0.00000
    442       3.8754      0.00000
    443       4.0815      0.00000
    444       4.2091      0.00000
    445       4.3407      0.00000
```

The mean potential at the atoms differs from the perfect cell's so that −0.062 eV is added to each, and the perfect cell's highest filled level, 1.258 eV, is taken away. The shares are from VASP's projections on the atoms.

| Spin | Band | Level (eV) | Filling | Atoms spanned | Largest shares |
|---|---|---|---|---|---|
| up | 463 | −0.74 | 1.00 | 10.7 | S75 17%, S77 16%, S83 8% |
| up | 464 | −0.37 | 0.00 | 9.5 | S83 19%, S85 13%, S84 13% |
| up | 465 | 2.12 | 0.00 | 5.5 | S79 25%, S78 24%, S77 16% |
| up | 466 | 2.51 | 0.00 | 8.8 | S74 19%, S75 16%, S78 14% |
| down | 439 | −0.80 | 1.00 | 9.6 | S76 19%, S83 14%, S84 13% |
| down | 440 | 0.05 | 0.00 | 4.4 | S75 33%, S77 31%, F73 12% |
| down | 441 | 2.21 | 0.00 | 5.5 | S78 24%, S79 24%, S77 17% |
| down | 442 | 2.56 | 0.00 | 10.8 | S74 18%, S82 11%, S78 10% |

The orbital that holds the hole, or part of it, spans 9.5 atoms and lies near the valence band's edge, so the hole has gone to the band. From this start the defect doesn't localise that carrier, so this isn't counted as a charge state of its own. The carrier is taken as free, which leaves out any weaker binding.

##### Charge 0

VASP printed this energy after each step of the relaxation, in eV, and then these last iterations.

```
   1 F= -.96460010E+03 E0= -.96460010E+03  d E =-.744675E-11  mag=    25.0022
   1 F= -.96539216E+03 E0= -.96539216E+03  d E =-.965392E+03  mag=    24.9999
   2 F= -.96532010E+03 E0= -.96532010E+03  d E =-.965320E+03  mag=    24.9998
   3 F= -.96551423E+03 E0= -.96551423E+03  d E =-.965514E+03  mag=    25.0000
   4 F= -.96563282E+03 E0= -.96563282E+03  d E =-.965633E+03  mag=    25.0003
   5 F= -.96563218E+03 E0= -.96563218E+03  d E =-.965632E+03  mag=    24.9997
   6 F= -.96568351E+03 E0= -.96568351E+03  d E =-.965684E+03  mag=    25.0000
   7 F= -.96568905E+03 E0= -.96568905E+03  d E =-.965689E+03  mag=    25.0003
   8 F= -.96570747E+03 E0= -.96570747E+03  d E =-.965707E+03  mag=    24.9998
   9 F= -.96571196E+03 E0= -.96571196E+03  d E =-.965712E+03  mag=    24.9998
  10 F= -.96571664E+03 E0= -.96571664E+03  d E =-.965717E+03  mag=    25.0000
  11 F= -.96572008E+03 E0= -.96572008E+03  d E =-.965720E+03  mag=    25.0004
  12 F= -.96572185E+03 E0= -.96572185E+03  d E =-.965722E+03  mag=    24.9998
  13 F= -.96572238E+03 E0= -.96572238E+03  d E =-.965722E+03  mag=    25.0000
  14 F= -.96572366E+03 E0= -.96572366E+03  d E =-.965724E+03  mag=    25.0001
   1 F= -.96572456E+03 E0= -.96572456E+03  d E =-.121083E-93  mag=    25.0000

       N       E                     dE             d eps       ncg     rms          rms(c)
...
DAV:   4    -0.965723637295E+03    0.27483E-01   -0.16157E-01  2656   0.136E+00    0.475E-01
DAV:   5    -0.965726548287E+03   -0.29110E-02   -0.40577E-02  2848   0.512E-01    0.528E-01
DAV:   6    -0.965726174489E+03    0.37380E-03   -0.49929E-03  2528   0.209E-01    0.386E-01
DAV:   7    -0.965725013341E+03    0.11611E-02   -0.41993E-03  2448   0.226E-01    0.262E-01
DAV:   8    -0.965724683936E+03    0.32940E-03   -0.29973E-03  2368   0.144E-01    0.929E-02
DAV:   9    -0.965724556182E+03    0.12775E-03   -0.50427E-04  1200   0.109E-01
   1 F= -.96572456E+03 E0= -.96572456E+03  d E =-.121083E-93  mag=    25.0000

  free  energy   TOTEN  =      -965.72455618 eV
  energy  without entropy=     -965.72455618  energy(sigma->0) =     -965.72455618
```

It has 1 hole more than the nominal charges would give. It started from PET-MAD's structure, with the bonds round one or two ions bent to hold the extra charge, slightly shaken. In 16 steps F fell by 1.12 eV, E0 ended at −965.7246 eV, and the largest force ended at 0.062 eV/Å. The cell's moment is 25.00 μB, against 24.00 without the defect. The relaxation and the second sampling of k took 69 min of wall time on 16 CPU cores.

Its atoms are F 1 to 73, S 74 to 85, Ca 86 to 97, Sc 98 to 105 and Cr 106 to 113. These are the relaxed atoms nearest to the defect, and any others that moved far, with the moments that VASP found in their spheres.

| Atom | From the defect (Å) | Offset x, y, z (Å) | Moved (Å) | Moment (μB) |
|---|---|---|---|---|
| F73 (the defect's) | 0.00 | 0.00 0.00 0.00 |  | 0.06 |
| Ca89 | 2.22 | −1.54 −1.54 0.44 | 0.23 | 0.00 |
| Ca97 | 2.24 | 1.65 −0.79 −1.29 | 0.32 | 0.00 |
| F20 | 2.62 | 0.03 −1.54 2.12 | 0.18 | 0.01 |
| F12 | 2.63 | 0.14 0.36 −2.60 | 0.22 | 0.00 |
| F11 | 2.67 | 0.21 −2.54 −0.81 | 0.23 | 0.01 |
| S75 | 2.68 | −1.02 1.66 1.84 | 0.27 | 0.23 |
| F15 | 2.74 | −2.32 −0.36 −1.41 | 0.12 | 0.00 |
| F53 | 2.76 | 2.53 −0.81 0.74 | 0.14 | 0.01 |
| S80 | 3.21 | 2.03 2.16 −1.22 | 0.09 | 0.01 |
| S76 | 3.23 | 0.18 3.08 −0.96 | 0.11 | 0.01 |
| F39 | 3.27 | 1.45 0.53 2.89 | 0.07 | 0.01 |
| Cr112 | 3.36 | 1.87 −1.27 2.48 | 0.08 | 2.71 |
| S79 | 3.44 | −0.01 3.29 1.01 | 0.31 | 0.01 |
| S77 | 3.91 | −2.98 2.05 1.49 | 0.45 | 0.22 |

VASP's levels round the last filled one were these, in eV.

```
 spin component 1
 k-point     1 :       0.1880    0.2700    0.2080
  band No.  band energies     occupation
    459       0.2693      1.00000
    460       0.4178      1.00000
    461       0.5448      1.00000
    462       0.7125      1.00000
    463       0.9138      1.00000
    464       1.0011      1.00000
    465       3.6828      0.00000
    466       4.0204      0.00000
    467       4.0726      0.00000
    468       4.2265      0.00000
    469       4.3572      0.00000
    470       4.3972      0.00000
 spin component 2
 k-point     1 :       0.1880    0.2700    0.2080
  band No.  band energies     occupation
    434       0.0828      1.00000
    435       0.2897      1.00000
    436       0.4816      1.00000
    437       0.5708      1.00000
    438       0.8699      1.00000
    439       0.9340      1.00000
    440       1.6855      0.00000
    441       3.7995      0.00000
    442       4.1542      0.00000
    443       4.4868      0.00000
    444       4.6610      0.00000
    445       4.8568      0.00000
```

The mean potential at the atoms differs from the perfect cell's so that −0.046 eV is added to each, and the perfect cell's highest filled level, 1.258 eV, is taken away. The shares are from VASP's projections on the atoms.

| Spin | Band | Level (eV) | Filling | Atoms spanned | Largest shares |
|---|---|---|---|---|---|
| up | 464 | −0.30 | 1.00 | 12.1 | S75 11%, S78 10%, S80 10% |
| up | 465 | 2.38 | 0.00 | 5.5 | S79 27%, S78 22%, S75 16% |
| down | 439 | −0.37 | 1.00 | 6.5 | S83 33%, S76 12%, S81 9% |
| down | 440 | 0.38 | 0.00 | 4.6 | S75 32%, S77 31%, S78 10% |
| down | 441 | 2.50 | 0.00 | 5.4 | S79 27%, S78 22%, S75 17% |

E_defect − E_perfect = −965.7246 − (−961.1503) = −4.574 eV.

With the second sampling of k the same atoms gave this.

```
   1 F= -.96569063E+03 E0= -.96569063E+03  d E =-.783033E-20  mag=    25.0000
```

There the difference is −965.6906 − (−961.1209) = −4.570 eV. The error bar is √(0.004² + 0.001²), which is rounded to 0.01 eV.

Against the pure elements, with E_F = 0, E_f = −4.574 − (−2.857) = −1.72 ± 0.01 eV. It becomes −1.72 − (−2.13) = 0.41 eV when F-rich and −1.72 − (−3.36) = 1.64 eV when F-poor.

##### Charge −1

VASP printed this energy after each step of the relaxation, in eV, and then these last iterations.

```
   1 F= -.96408420E+03 E0= -.96408420E+03  d E =-.562199E-36  mag=    24.0010
   1 F= -.96428144E+03 E0= -.96428144E+03  d E =-.964281E+03  mag=    24.0000
   2 F= -.96431155E+03 E0= -.96431155E+03  d E =-.964312E+03  mag=    24.0000
   3 F= -.96433313E+03 E0= -.96433313E+03  d E =-.964333E+03  mag=    24.0000
   4 F= -.96434541E+03 E0= -.96434541E+03  d E =-.964345E+03  mag=    24.0000
   5 F= -.96434614E+03 E0= -.96434614E+03  d E =-.964346E+03  mag=    24.0000
   6 F= -.96435615E+03 E0= -.96435615E+03  d E =-.964356E+03  mag=    24.0000
   7 F= -.96436024E+03 E0= -.96436024E+03  d E =-.964360E+03  mag=    24.0000
   8 F= -.96436065E+03 E0= -.96436065E+03  d E =-.964361E+03  mag=    24.0000
   9 F= -.96436324E+03 E0= -.96436324E+03  d E =-.964363E+03  mag=    24.0000
   1 F= -.96436307E+03 E0= -.96436307E+03  d E =-.133903E-43  mag=    24.0000

       N       E                     dE             d eps       ncg     rms          rms(c)
...
DAV:   5    -0.964368923981E+03   -0.13338E-01   -0.14579E-01  2824   0.984E-01    0.550E-01
DAV:   6    -0.964367599301E+03    0.13247E-02   -0.13351E-02  3272   0.350E-01    0.473E-01
DAV:   7    -0.964364962865E+03    0.26364E-02   -0.84854E-03  2800   0.308E-01    0.266E-01
DAV:   8    -0.964364040130E+03    0.92273E-03   -0.67541E-03  2744   0.247E-01    0.171E-01
DAV:   9    -0.964363272740E+03    0.76739E-03   -0.21636E-03  2168   0.186E-01    0.115E-01
DAV:  10    -0.964363068689E+03    0.20405E-03   -0.22089E-03  2264   0.145E-01
   1 F= -.96436307E+03 E0= -.96436307E+03  d E =-.133903E-43  mag=    24.0000

  free  energy   TOTEN  =      -964.36306869 eV
  energy  without entropy=     -964.36306869  energy(sigma->0) =     -964.36306869
```

At this charge every ion could keep its nominal one. It started from PET-MAD's structure, slightly shaken. In 11 steps F fell by 0.28 eV, E0 ended at −964.3631 eV, and the largest force ended at 0.045 eV/Å. The cell's moment is 24.00 μB, against 24.00 without the defect. The relaxation and the second sampling of k took 155 min of wall time on 16 CPU cores.

Its atoms are F 1 to 73, S 74 to 85, Ca 86 to 97, Sc 98 to 105 and Cr 106 to 113. These are the relaxed atoms nearest to the defect, and any others that moved far, with the moments that VASP found in their spheres.

| Atom | From the defect (Å) | Offset x, y, z (Å) | Moved (Å) | Moment (μB) |
|---|---|---|---|---|
| F73 (the defect's) | 0.00 | 0.00 0.00 0.00 |  | 0.00 |
| Ca97 | 2.17 | 1.58 −0.75 −1.27 | 0.26 | 0.00 |
| Ca89 | 2.18 | −1.62 −1.37 0.50 | 0.31 | 0.00 |
| F11 | 2.62 | 0.10 −2.49 −0.78 | 0.26 | 0.01 |
| F12 | 2.62 | 0.04 0.38 −2.60 | 0.21 | 0.00 |
| F20 | 2.63 | −0.08 −1.48 2.18 | 0.22 | 0.01 |
| F53 | 2.69 | 2.45 −0.77 0.77 | 0.19 | 0.01 |
| F15 | 2.80 | −2.41 −0.29 −1.40 | 0.10 | 0.00 |
| S75 | 2.84 | −1.38 1.64 1.86 | 0.19 | 0.00 |
| S80 | 3.13 | 1.84 2.22 −1.21 | 0.06 | 0.00 |
| S76 | 3.21 | 0.01 3.11 −0.81 | 0.05 | 0.00 |
| F39 | 3.30 | 1.38 0.56 2.94 | 0.05 | 0.01 |
| Cr112 | 3.31 | 1.78 −1.22 2.51 | 0.08 | 2.71 |
| S79 | 3.32 | −0.08 3.10 1.19 | 0.03 | 0.00 |

VASP's levels round the last filled one were these, in eV.

```
 spin component 1
 k-point     1 :       0.1880    0.2700    0.2080
  band No.  band energies     occupation
    459       0.6187      1.00000
    460       0.8241      1.00000
    461       0.9954      1.00000
    462       1.0594      1.00000
    463       1.2450      1.00000
    464       1.3462      1.00000
    465       3.9882      0.00000
    466       4.1431      0.00000
    467       4.3148      0.00000
    468       4.3295      0.00000
    469       4.3925      0.00000
    470       4.4684      0.00000
 spin component 2
 k-point     1 :       0.1880    0.2700    0.2080
  band No.  band energies     occupation
    435       0.6041      1.00000
    436       0.8136      1.00000
    437       0.9927      1.00000
    438       1.0527      1.00000
    439       1.2418      1.00000
    440       1.3399      1.00000
    441       4.4051      0.00000
    442       4.6807      0.00000
    443       4.8046      0.00000
    444       4.8821      0.00000
    445       5.0377      0.00000
    446       5.1045      0.00000
```

The mean potential at the atoms differs from the perfect cell's so that −0.028 eV is added to each, and the perfect cell's highest filled level, 1.258 eV, is taken away. The shares are from VASP's projections on the atoms.

| Spin | Band | Level (eV) | Filling | Atoms spanned | Largest shares |
|---|---|---|---|---|---|
| up | 464 | 0.06 | 1.00 | 9.1 | S77 20%, S83 17%, S75 10% |
| up | 465 | 2.70 | 0.00 | 4.8 | Cr113 34%, Cr111 19%, Cr109 17% |
| down | 440 | 0.05 | 1.00 | 8.9 | S77 20%, S83 17%, S75 10% |
| down | 441 | 3.12 | 0.00 | 11.5 | S74 16%, S78 13%, S82 9% |

VASP's potentials at the atoms were these, in eV.

```
       1 -81.7649       2 -81.8253       3 -81.3099       4 -82.3368       5 -82.3698
       6 -81.9715       7 -82.1349       8 -82.8494       9 -81.7786      10 -81.4964
      11 -81.7421      12 -81.6060      13 -81.5645      14 -82.0097      15 -81.7677
      16 -81.7719      17 -81.8751      18 -82.1220      19 -81.8683      20 -81.5441
      21 -81.9443      22 -81.4916      23 -82.3332      24 -81.8433      25 -81.9291
      26 -81.3140      27 -82.5150      28 -81.9140      29 -81.8677      30 -82.5264
      31 -81.8041      32 -82.2566      33 -81.6406      34 -81.4739      35 -81.7175
      36 -81.8299      37 -81.7615      38 -81.7518      39 -81.1645      40 -82.3648
      41 -82.3125      42 -82.0115      43 -82.3288      44 -82.6185      45 -81.7996
      46 -81.4957      47 -82.1635      48 -81.6979      49 -81.4832      50 -82.0814
      51 -81.7496      52 -81.7802      53 -81.7284      54 -82.2227      55 -81.8118
      56 -81.7849      57 -81.9688      58 -81.5463      59 -82.2420      60 -81.7923
      61 -81.8886      62 -81.6005      63 -82.4374      64 -81.8788      65 -81.9146
      66 -82.6515      67 -81.7431      68 -82.2334      69 -81.6656      70 -81.6238
      71 -81.7756      72 -81.8512      73 -79.4534      74 -93.3487      75 -93.0457
      76 -93.0004      77 -93.1196      78 -93.2628      79 -93.0162      80 -93.1487
      81 -93.1857      82 -93.1951      83 -93.0597      84 -93.2281      85 -93.1965
      86 -49.9782      87 -49.9222      88 -49.7183      89 -49.5998      90 -50.4255
      91 -50.0431      92 -49.9337      93 -49.9311      94 -49.5844      95 -50.1567
      96 -50.2974      97 -49.4706      98 -53.4814      99 -53.4289     100 -53.5517
     101 -53.4865     102 -53.6354     103 -53.5225     104 -53.5995     105 -53.5520
     106-160.2021     107-160.5977     108-159.9020     109-160.3710     110-160.2183
     111-160.6145     112-159.8267     113-160.5772
```

The point-charge model gives +0.273 eV for the images. Beyond 6.26 Å the 41 far atoms' potentials differ from the model's by −0.040 V, with a scatter of 0.034 V. So E_corr = 0.273 − (−1)(−0.040) = +0.232 eV.

E_defect − E_perfect = −964.3631 − (−961.1503) = −3.213 eV.

With the second sampling of k the same atoms gave this.

```
   1 F= -.96433227E+03 E0= -.96433227E+03  d E =-.670293E-24  mag=    23.9999
```

There the difference is −964.3323 − (−961.1209) = −3.211 eV. The error bar is √(0.001² + 0.034² + 0.001²), which is rounded to 0.04 eV.

Against the pure elements, with E_F = 0, E_f = −3.213 + (0.232) − (−2.857) + (−1)(1.318) = −1.44 ± 0.04 eV. It becomes −1.44 − (−2.13) = 0.69 eV when F-rich and −1.44 − (−3.36) = 1.92 eV when F-poor.

##### Its transition levels

Its lowest states cross where E_F = (−1.44 − (−1.72))/1 = 0.28 eV, from 0 to −1.

#### The F-on-S antisite, on site S5

##### Charge +1, from the atoms of charge 0

VASP printed this energy after each step of the relaxation, in eV, and then these last iterations.

```
   1 F= -.95830235E+03 E0= -.95830230E+03  d E =-.102989E-03  mag=    23.9992
   1 F= -.95856459E+03 E0= -.95856459E+03  d E =-.958565E+03  mag=    24.0000
   2 F= -.95867388E+03 E0= -.95867388E+03  d E =-.958674E+03  mag=    24.0000
   3 F= -.95875002E+03 E0= -.95875002E+03  d E =-.958750E+03  mag=    24.0000
   4 F= -.95882642E+03 E0= -.95882642E+03  d E =-.958826E+03  mag=    24.0000
   5 F= -.95879819E+03 E0= -.95879819E+03  d E =-.958798E+03  mag=    24.0000
   6 F= -.95885678E+03 E0= -.95885678E+03  d E =-.958857E+03  mag=    24.0000
   7 F= -.95890464E+03 E0= -.95890464E+03  d E =-.958905E+03  mag=    24.0000
   8 F= -.95891697E+03 E0= -.95891697E+03  d E =-.958917E+03  mag=    24.0000
   9 F= -.95895209E+03 E0= -.95895209E+03  d E =-.958952E+03  mag=    24.0000
  10 F= -.95896003E+03 E0= -.95896003E+03  d E =-.958960E+03  mag=    24.0000
  11 F= -.95898181E+03 E0= -.95898181E+03  d E =-.958982E+03  mag=    24.0000
  12 F= -.95898019E+03 E0= -.95898019E+03  d E =-.958980E+03  mag=    24.0000
  13 F= -.95899312E+03 E0= -.95899312E+03  d E =-.958993E+03  mag=    24.0000
  14 F= -.95899391E+03 E0= -.95899391E+03  d E =-.958994E+03  mag=    24.0000
  15 F= -.95899935E+03 E0= -.95899935E+03  d E =-.958999E+03  mag=    24.0000
  16 F= -.95900088E+03 E0= -.95900088E+03  d E =-.959001E+03  mag=    24.0000
  17 F= -.95900336E+03 E0= -.95900336E+03  d E =-.959003E+03  mag=    24.0000
  18 F= -.95900500E+03 E0= -.95900500E+03  d E =-.959005E+03  mag=    24.0000
   1 F= -.95900603E+03 E0= -.95900603E+03  d E =-.108292E-21  mag=    24.0000
   1 F= -.95618715E+03 E0= -.95618715E+03  d E =-.421070E-47  mag=    19.9877
   1 F= -.95639723E+03 E0= -.95639723E+03  d E =-.386587E-12  mag=    19.9996
   1 F= -.95638406E+03 E0= -.95638406E+03  d E =-.347647E-69  mag=    20.0000
   1 F= -.95640102E+03 E0= -.95640102E+03  d E =-.485108E-77  mag=    20.0000
   1 F= -.95640083E+03 E0= -.95640083E+03  d E =-.363772E-77  mag=    20.0000
   1 F= -.95900582E+03 E0= -.95900582E+03  d E =-.977641E-45  mag=    24.0001
   1 F= -.95900705E+03 E0= -.95900705E+03  d E =-.959007E+03  mag=    24.0000
   2 F= -.95899958E+03 E0= -.95899958E+03  d E =-.959000E+03  mag=    24.0000
   3 F= -.95900838E+03 E0= -.95900838E+03  d E =-.959008E+03  mag=    24.0000
   4 F= -.95900486E+03 E0= -.95900486E+03  d E =-.959005E+03  mag=    24.0000
   5 F= -.95900887E+03 E0= -.95900887E+03  d E =-.959009E+03  mag=    24.0000
   6 F= -.95900721E+03 E0= -.95900721E+03  d E =-.959007E+03  mag=    24.0000
   7 F= -.95900992E+03 E0= -.95900992E+03  d E =-.959010E+03  mag=    24.0000
   8 F= -.95900952E+03 E0= -.95900952E+03  d E =-.959010E+03  mag=    24.0000
   9 F= -.95901030E+03 E0= -.95901030E+03  d E =-.959010E+03  mag=    24.0000
   1 F= -.95900970E+03 E0= -.95900970E+03  d E =-.168098E-17  mag=    24.0000
   1 F= -.95900938E+03 E0= -.95900938E+03  d E =-.427844E-19  mag=    24.0000

       N       E                     dE             d eps       ncg     rms          rms(c)
...
DAV:   7    -0.959012543210E+03    0.26232E-02   -0.60064E-03  2520   0.238E-01    0.314E-01
DAV:   8    -0.959010670147E+03    0.18731E-02   -0.54054E-03  2352   0.218E-01    0.137E-01
DAV:   9    -0.959010046656E+03    0.62349E-03   -0.18631E-03  2184   0.157E-01    0.124E-01
DAV:  10    -0.959009745762E+03    0.30089E-03   -0.12513E-03  1840   0.128E-01    0.826E-02
DAV:  11    -0.959009501846E+03    0.24392E-03   -0.35902E-04  1208   0.114E-01    0.473E-02
DAV:  12    -0.959009376321E+03    0.12552E-03   -0.48403E-04  1160   0.102E-01
   1 F= -.95900938E+03 E0= -.95900938E+03  d E =-.427844E-19  mag=    24.0000

  free  energy   TOTEN  =      -959.00937632 eV
  energy  without entropy=     -959.00937632  energy(sigma->0) =     -959.00937632
```

At this charge every ion could keep its nominal one. It started from an earlier relaxed structure of charge 0, whose atoms had ended in other places. In 37 steps F fell by 0.71 eV, E0 ended at −959.0094 eV, and the largest force ended at 0.036 eV/Å. The cell's moment is 24.00 μB, against 24.00 without the defect. The last 12 of those steps, a run of their own, and the second sampling of k took 90 min of wall time on 16 CPU cores.

Its atoms are F 1 to 73, S 74 to 84, Ca 85 to 96, Sc 97 to 104 and Cr 105 to 112. These are the relaxed atoms nearest to the defect, and any others that moved far, with the moments that VASP found in their spheres.

| Atom | From the defect (Å) | Offset x, y, z (Å) | Moved (Å) | Moment (μB) |
|---|---|---|---|---|
| F37 (the defect's) | 0.00 | 0.00 0.00 0.00 | 1.52 | 0.00 |
| S77 | 1.65 | 0.92 0.01 1.36 | 0.76 | 0.00 |
| S75 | 2.82 | 2.62 −0.73 0.78 | 0.30 | 0.00 |
| S84 | 2.87 | −2.83 0.31 0.34 | 0.44 | 0.00 |
| F3 | 2.90 | −1.38 −1.84 1.78 | 0.09 | 0.01 |
| S74 | 2.97 | −1.42 0.88 −2.45 | 1.32 | 0.01 |
| F17 | 3.15 | −0.46 −3.08 −0.46 | 0.12 | 0.01 |
| F25 | 3.17 | −0.55 2.80 1.38 | 0.08 | 0.01 |
| S81 | 3.24 | −2.80 −0.13 −1.63 | 0.87 | 0.00 |
| F47 | 3.60 | −2.09 0.89 2.79 | 0.10 | 0.02 |
| F69 | 3.71 | 1.17 3.42 −0.84 | 0.15 | 0.01 |
| S78 | 3.79 | 3.65 0.99 −0.03 | 0.37 | 0.00 |
| F15 | 3.95 | 1.38 −2.82 −2.40 | 0.04 | 0.00 |
| Cr107 | 3.97 | −0.98 −3.62 1.31 | 0.07 | 2.71 |
| S80 | 4.50 | −4.32 −0.95 0.88 | 0.43 | 0.00 |
| S82 | 5.97 | −5.92 0.40 0.67 | 0.39 | 0.00 |

These pairs are much closer than any of their kind in the perfect crystal: S–F at 1.65 Å.

VASP's levels round the last filled one were these, in eV.

```
 spin component 1
 k-point     1 :       0.1880    0.2700    0.2080
  band No.  band energies     occupation
    455      -0.0739      1.00000
    456       0.1620      1.00000
    457       0.2087      1.00000
    458       0.3048      1.00000
    459       0.4758      1.00000
    460       1.1596      1.00000
    461       1.6918      0.00000
    462       3.9296      0.00000
    463       4.0975      0.00000
    464       4.1508      0.00000
    465       4.2497      0.00000
    466       4.3418      0.00000
 spin component 2
 k-point     1 :       0.1880    0.2700    0.2080
  band No.  band energies     occupation
    431      -0.1739      1.00000
    432       0.1439      1.00000
    433       0.1769      1.00000
    434       0.2896      1.00000
    435       0.4642      1.00000
    436       1.1515      1.00000
    437       1.7014      0.00000
    438       4.1559      0.00000
    439       4.4148      0.00000
    440       4.5754      0.00000
    441       4.5939      0.00000
    442       4.6995      0.00000
```

The mean potential at the atoms differs from the perfect cell's so that +0.074 eV is added to each, and the perfect cell's highest filled level, 1.258 eV, is taken away. The shares are from VASP's projections on the atoms.

| Spin | Band | Level (eV) | Filling | Atoms spanned | Largest shares |
|---|---|---|---|---|---|
| up | 460 | −0.02 | 1.00 | 4.7 | S77 39%, S76 17%, S78 14% |
| up | 461 | 0.51 | 0.00 | 4.5 | S81 32%, S74 29%, S84 18% |
| down | 436 | −0.03 | 1.00 | 4.6 | S77 39%, S76 17%, S78 14% |
| down | 437 | 0.52 | 0.00 | 4.3 | S81 32%, S74 30%, S84 18% |

But the nominal charges don't describe this state. The lowest empty orbital is led by S81, where an electron's potential energy has changed by −2.0 eV, so that ion has been oxidised.

VASP's potentials at the atoms were these, in eV.

```
       1 -81.6439       2 -81.6325       3 -81.3622       4 -82.2505       5 -82.2983
       6 -81.8642       7 -82.2275       8 -82.8314       9 -81.6010      10 -81.4719
      11 -82.0524      12 -81.7667      13 -81.4120      14 -81.9249      15 -81.9941
      16 -81.6616      17 -82.0473      18 -82.1035      19 -81.9814      20 -81.8402
      21 -81.8315      22 -81.6615      23 -82.1506      24 -81.8300      25 -81.8264
      26 -81.5964      27 -82.4446      28 -81.8928      29 -81.7563      30 -82.6052
      31 -81.7085      32 -82.2586      33 -81.5347      34 -81.5885      35 -81.8630
      36 -82.1923      37 -83.2603      38 -81.6771      39 -81.6676      40 -81.2757
      41 -82.3817      42 -82.2401      43 -81.9654      44 -82.2360      45 -82.7937
      46 -81.6667      47 -81.5620      48 -82.0943      49 -81.8739      50 -81.4595
      51 -81.9807      52 -81.9514      53 -81.6739      54 -82.0492      55 -82.1552
      56 -82.0282      57 -81.8560      58 -81.8783      59 -81.7435      60 -82.2157
      61 -81.7641      62 -81.9623      63 -81.4957      64 -82.4436      65 -81.8362
      66 -81.8649      67 -82.5480      68 -81.6046      69 -82.0722      70 -81.6340
      71 -81.6217      72 -81.8071      73 -82.0757      74 -93.4471      75 -93.6507
      76 -93.5913      77 -94.1492      78 -93.3298      79 -93.6638      80 -94.0867
      81 -95.2580      82 -93.8491      83 -93.9950      84 -94.5767      85 -49.9809
      86 -49.7795      87 -49.6735      88 -50.3465      89 -50.3488      90 -50.1779
      91 -49.8905      92 -49.7719      93 -49.6507      94 -50.2700      95 -50.3568
      96 -50.1506      97 -53.5934      98 -53.3735      99 -53.4429     100 -53.6077
     101 -53.5886     102 -53.3849     103 -53.4999     104 -53.6538     105-160.1703
     106-160.6719     107-160.0367     108-160.5140     109-160.1374     110-160.5917
     111-159.9653     112-160.5391
```

The point-charge model gives +0.273 eV for the images. Beyond 6.26 Å the 43 far atoms' potentials differ from the model's by +0.091 V, with a scatter of 0.042 V. So E_corr = 0.273 − (+1)(0.091) = +0.182 eV.

E_defect − E_perfect = −959.0094 − (−961.1503) = 2.141 eV.

With the second sampling of k the same atoms gave this.

```
   1 F= -.95896753E+03 E0= -.95896753E+03  d E =-.146702E-53  mag=    24.0000
```

There the difference is −958.9675 − (−961.1209) = 2.153 eV. The error bar is √(0.012² + 0.042² + 0.002²), which is rounded to 0.05 eV.

Against the pure elements, with E_F = 0, E_f = 2.141 + (0.182) + (−7.878) − (−2.857) + (+1)(1.318) = −1.38 ± 0.05 eV. It becomes −1.38 + (0.06) − (−2.13) = 0.80 eV when F-rich and −1.38 + (0.06) − (−3.36) = 2.03 eV when F-poor.

##### Charge +1, another start

VASP printed this energy after each step of the relaxation, in eV, and then these last iterations.

```
   1 F= -.95689998E+03 E0= -.95689998E+03  d E =-.231424E-54  mag=    24.0005
   1 F= -.95774670E+03 E0= -.95774670E+03  d E =-.957747E+03  mag=    24.0052
   2 F= -.95788066E+03 E0= -.95788066E+03  d E =-.957881E+03  mag=    24.0024
   3 F= -.95803829E+03 E0= -.95803829E+03  d E =-.958038E+03  mag=    23.9997
   4 F= -.95824327E+03 E0= -.95824327E+03  d E =-.958243E+03  mag=    24.0044
   5 F= -.95844047E+03 E0= -.95844047E+03  d E =-.958440E+03  mag=    23.9990
   6 F= -.95848448E+03 E0= -.95848448E+03  d E =-.958484E+03  mag=    23.9989
   7 F= -.95845724E+03 E0= -.95845724E+03  d E =-.958457E+03  mag=    23.9988
   8 F= -.95869471E+03 E0= -.95869471E+03  d E =-.958695E+03  mag=    24.0007
   9 F= -.95870427E+03 E0= -.95870427E+03  d E =-.958704E+03  mag=    23.9994
  10 F= -.95878019E+03 E0= -.95878019E+03  d E =-.958780E+03  mag=    23.9995
  11 F= -.95880113E+03 E0= -.95880113E+03  d E =-.958801E+03  mag=    23.9994
  12 F= -.95882314E+03 E0= -.95882314E+03  d E =-.958823E+03  mag=    24.0008
  13 F= -.95884632E+03 E0= -.95884632E+03  d E =-.958846E+03  mag=    24.0000
  14 F= -.95886426E+03 E0= -.95886426E+03  d E =-.958864E+03  mag=    24.0021
  15 F= -.95889077E+03 E0= -.95889077E+03  d E =-.958891E+03  mag=    24.0009
  16 F= -.95889422E+03 E0= -.95889422E+03  d E =-.958894E+03  mag=    23.9987
  17 F= -.95891400E+03 E0= -.95891400E+03  d E =-.958914E+03  mag=    24.0003
  18 F= -.95891827E+03 E0= -.95891827E+03  d E =-.958918E+03  mag=    23.9999
  19 F= -.95892327E+03 E0= -.95892327E+03  d E =-.958923E+03  mag=    23.9998
  20 F= -.95892732E+03 E0= -.95892732E+03  d E =-.958927E+03  mag=    23.9989
  21 F= -.95892805E+03 E0= -.95892805E+03  d E =-.958928E+03  mag=    24.0001
  22 F= -.95892976E+03 E0= -.95892976E+03  d E =-.958930E+03  mag=    23.9998
  23 F= -.95893011E+03 E0= -.95893011E+03  d E =-.958930E+03  mag=    23.9994
  24 F= -.95893107E+03 E0= -.95893107E+03  d E =-.958931E+03  mag=    24.0006
  25 F= -.95893223E+03 E0= -.95893223E+03  d E =-.958932E+03  mag=    24.0002
  26 F= -.95893421E+03 E0= -.95893421E+03  d E =-.958934E+03  mag=    24.0002
   1 F= -.95893476E+03 E0= -.95893476E+03  d E =-.380783E-23  mag=    24.0000

       N       E                     dE             d eps       ncg     rms          rms(c)
...
DAV:   5    -0.958939188161E+03   -0.18567E-02   -0.48740E-02  2824   0.575E-01    0.577E-01
DAV:   6    -0.958937289455E+03    0.18987E-02   -0.87119E-03  2728   0.299E-01    0.322E-01
DAV:   7    -0.958935530354E+03    0.17591E-02   -0.72811E-03  2800   0.297E-01    0.197E-01
DAV:   8    -0.958935123257E+03    0.40710E-03   -0.16945E-03  1848   0.150E-01    0.113E-01
DAV:   9    -0.958934833694E+03    0.28956E-03   -0.10794E-03  1704   0.137E-01    0.851E-02
DAV:  10    -0.958934757017E+03    0.76677E-04   -0.65455E-04  1192   0.112E-01
   1 F= -.95893476E+03 E0= -.95893476E+03  d E =-.380783E-23  mag=    24.0000

  free  energy   TOTEN  =      -958.93475702 eV
  energy  without entropy=     -958.93475702  energy(sigma->0) =     -958.93475702
```

At this charge every ion could keep its nominal one. It started from the perfect crystal's positions, slightly shaken. In 28 steps F fell by 2.03 eV, E0 ended at −958.9348 eV, and the largest force ended at 0.060 eV/Å. The cell's moment is 24.00 μB, against 24.00 without the defect. The relaxation and the second sampling of k took 150 min of wall time on 16 CPU cores.

Its atoms are F 1 to 73, S 74 to 84, Ca 85 to 96, Sc 97 to 104 and Cr 105 to 112. These are the relaxed atoms nearest to the defect, and any others that moved far, with the moments that VASP found in their spheres.

| Atom | From the defect (Å) | Offset x, y, z (Å) | Moved (Å) | Moment (μB) |
|---|---|---|---|---|
| F37 (the defect's) | 0.00 | 0.00 0.00 0.00 | 0.67 | 0.00 |
| S74 | 1.64 | −1.34 −0.74 −0.60 | 0.10 | 0.00 |
| F4 | 2.67 | 0.94 1.82 −1.71 | 0.09 | 0.01 |
| S81 | 2.87 | −2.83 0.45 −0.14 | 0.44 | 0.00 |
| S76 | 2.98 | 2.94 −0.47 −0.05 | 0.71 | 0.00 |
| F18 | 3.01 | 1.23 −1.09 −2.53 | 0.05 | 0.00 |
| F69 | 3.15 | 0.63 2.95 0.90 | 0.15 | 0.01 |
| S77 | 3.24 | 0.45 −0.48 3.18 | 0.82 | 0.00 |
| S75 | 3.33 | 2.14 −0.72 2.45 | 0.76 | 0.00 |
| S78 | 3.40 | 2.98 0.92 1.37 | 0.95 | 0.00 |
| F15 | 3.48 | 0.88 −3.30 −0.64 | 0.03 | 0.00 |
| S84 | 3.61 | −3.07 0.15 1.89 | 0.20 | 0.00 |
| Sc98 | 3.71 | 1.20 0.75 −3.43 | 0.01 | 0.00 |
| Cr110 | 3.76 | 0.75 3.57 −0.92 | 0.03 | 2.71 |
| S83 | 6.11 | 6.07 0.44 0.63 | 0.35 | 0.00 |

These pairs are much closer than any of their kind in the perfect crystal: S–F at 1.64 Å.

VASP's levels round the last filled one were these, in eV.

```
 spin component 1
 k-point     1 :       0.1880    0.2700    0.2080
  band No.  band energies     occupation
    455      -0.0847      1.00000
    456       0.0546      1.00000
    457       0.3346      1.00000
    458       0.3650      1.00000
    459       0.7257      1.00000
    460       0.7542      1.00000
    461       1.9412      0.00000
    462       3.7372      0.00000
    463       3.9247      0.00000
    464       3.9842      0.00000
    465       4.0908      0.00000
    466       4.2499      0.00000
 spin component 2
 k-point     1 :       0.1880    0.2700    0.2080
  band No.  band energies     occupation
    431      -0.2310      1.00000
    432      -0.0271      1.00000
    433       0.3101      1.00000
    434       0.3389      1.00000
    435       0.7182      1.00000
    436       0.7483      1.00000
    437       1.9414      0.00000
    438       3.7475      0.00000
    439       3.9878      0.00000
    440       4.3364      0.00000
    441       4.4629      0.00000
    442       4.6967      0.00000
```

The mean potential at the atoms differs from the perfect cell's so that +0.078 eV is added to each, and the perfect cell's highest filled level, 1.258 eV, is taken away. The shares are from VASP's projections on the atoms.

| Spin | Band | Level (eV) | Filling | Atoms spanned | Largest shares |
|---|---|---|---|---|---|
| up | 460 | −0.43 | 1.00 | 8 | S74 20%, S80 19%, S84 16% |
| up | 461 | 0.76 | 0.00 | 4.1 | S75 34%, S77 30%, S76 17% |
| up | 462 | 2.56 | 0.00 | 4.4 | S75 32%, S78 31%, S77 12% |
| down | 436 | −0.43 | 1.00 | 7.3 | S74 23%, S80 19%, S84 17% |
| down | 437 | 0.76 | 0.00 | 4 | S75 35%, S77 31%, S76 17% |
| down | 438 | 2.57 | 0.00 | 4 | S75 34%, S78 33%, S77 13% |

VASP's potentials at the atoms were these, in eV.

```
       1 -81.6815       2 -81.6700       3 -81.2510       4 -82.2348       5 -82.3081
       6 -81.8829       7 -82.3085       8 -82.7725       9 -81.6794      10 -81.5638
      11 -82.0699      12 -81.9409      13 -81.4471      14 -81.9334      15 -81.9288
      16 -81.7235      17 -82.0239      18 -82.1596      19 -82.0266      20 -81.8010
      21 -81.8269      22 -81.5917      23 -82.1829      24 -81.7855      25 -81.8880
      26 -81.5351      27 -82.4893      28 -81.8425      29 -81.9975      30 -82.6178
      31 -81.6670      32 -82.2329      33 -81.6227      34 -81.5983      35 -81.8348
      36 -82.1552      37 -83.4577      38 -81.6736      39 -81.6999      40 -81.2725
      41 -82.2994      42 -82.2313      43 -81.9055      44 -82.2320      45 -82.8191
      46 -81.6772      47 -81.4361      48 -82.0937      49 -81.7923      50 -81.4532
      51 -81.9497      52 -81.9737      53 -81.6727      54 -82.0083      55 -82.1369
      56 -81.9891      57 -81.7892      58 -81.8581      59 -81.6503      60 -82.2182
      61 -81.8726      62 -81.9142      63 -81.5856      64 -82.4379      65 -81.8444
      66 -81.7740      67 -82.5997      68 -81.6109      69 -82.1252      70 -81.5952
      71 -81.5975      72 -81.8559      73 -82.1152      74 -94.3539      75 -95.2396
      76 -94.5296      77 -93.4935      78 -94.1890      79 -93.9561      80 -93.5444
      81 -93.6517      82 -93.4705      83 -93.8705      84 -93.2518      85 -49.9136
      86 -49.8765      87 -49.7079      88 -50.2897      89 -50.3289      90 -50.1537
      91 -49.9047      92 -49.8128      93 -49.6648      94 -50.3094      95 -50.3780
      96 -50.1361      97 -53.5702      98 -53.3600      99 -53.5049     100 -53.6279
     101 -53.6492     102 -53.4000     103 -53.4899     104 -53.6449     105-160.1253
     106-160.6732     107-159.9488     108-160.5257     109-160.2326     110-160.6164
     111-159.9876     112-160.5643
```

The point-charge model gives +0.273 eV for the images. Beyond 6.26 Å the 44 far atoms' potentials differ from the model's by +0.109 V, with a scatter of 0.055 V. So E_corr = 0.273 − (+1)(0.109) = +0.164 eV.

E_defect − E_perfect = −958.9348 − (−961.1503) = 2.216 eV.

With the second sampling of k the same atoms gave this.

```
   1 F= -.95889572E+03 E0= -.95889572E+03  d E =-.570370E-14  mag=    23.9999
```

There the difference is −958.8957 − (−961.1209) = 2.225 eV. The error bar is √(0.010² + 0.055² + 0.001²), which is rounded to 0.06 eV.

Against the pure elements, with E_F = 0, E_f = 2.216 + (0.164) + (−7.878) − (−2.857) + (+1)(1.318) = −1.32 ± 0.06 eV. It becomes −1.32 + (0.06) − (−2.13) = 0.86 eV when F-rich and −1.32 + (0.06) − (−3.36) = 2.09 eV when F-poor. The first start shown for this charge has a formation energy lower by 0.057 eV, and that one counts.

##### Charge 0, from the atoms of charge +1

VASP printed this energy after each step of the relaxation, in eV, and then these last iterations.

```
   1 F= -.95654307E+03 E0= -.95654307E+03  d E =-.842646E-21  mag=    22.9971
   1 F= -.95702697E+03 E0= -.95702697E+03  d E =-.957027E+03  mag=    23.0000
   2 F= -.95706928E+03 E0= -.95706928E+03  d E =-.957069E+03  mag=    22.9999
   3 F= -.95725511E+03 E0= -.95725511E+03  d E =-.957255E+03  mag=    23.0000
   4 F= -.95728666E+03 E0= -.95728666E+03  d E =-.957287E+03  mag=    23.0002
   5 F= -.95734207E+03 E0= -.95734207E+03  d E =-.957342E+03  mag=    23.0000
   6 F= -.95735306E+03 E0= -.95735306E+03  d E =-.957353E+03  mag=    23.0000
   7 F= -.95737303E+03 E0= -.95737303E+03  d E =-.957373E+03  mag=    22.9999
   8 F= -.95737654E+03 E0= -.95737654E+03  d E =-.957377E+03  mag=    22.9999
   9 F= -.95738149E+03 E0= -.95738149E+03  d E =-.957381E+03  mag=    23.0002
  10 F= -.95738626E+03 E0= -.95738626E+03  d E =-.957386E+03  mag=    23.0000
  11 F= -.95738807E+03 E0= -.95738807E+03  d E =-.957388E+03  mag=    23.0000
  12 F= -.95739031E+03 E0= -.95739031E+03  d E =-.957390E+03  mag=    23.0000
  13 F= -.95739176E+03 E0= -.95739176E+03  d E =-.957392E+03  mag=    22.9998
  14 F= -.95739324E+03 E0= -.95739324E+03  d E =-.957393E+03  mag=    23.0000
  15 F= -.95739537E+03 E0= -.95739537E+03  d E =-.957395E+03  mag=    23.0000
  16 F= -.95739574E+03 E0= -.95739574E+03  d E =-.957396E+03  mag=    23.0000
  17 F= -.95739631E+03 E0= -.95739631E+03  d E =-.957396E+03  mag=    23.0000
  18 F= -.95739687E+03 E0= -.95739687E+03  d E =-.957397E+03  mag=    23.0000
   1 F= -.95739748E+03 E0= -.95739748E+03  d E =-.656278E-12  mag=    23.0000
   1 F= -.95727154E+03 E0= -.95727154E+03  d E =-.152611E-23  mag=    23.0000
   1 F= -.95739731E+03 E0= -.95739731E+03  d E =-.380911-105  mag=    23.0000

       N       E                     dE             d eps       ncg     rms          rms(c)
...
DAV:  10    -0.957397794783E+03    0.33655E-02   -0.53095E-02  2784   0.648E-01    0.833E-01
DAV:  11    -0.957398217879E+03   -0.42310E-03   -0.13107E-02  3224   0.322E-01    0.363E-01
DAV:  12    -0.957398036840E+03    0.18104E-03   -0.43401E-03  2768   0.167E-01    0.253E-01
DAV:  13    -0.957397564723E+03    0.47212E-03   -0.12824E-03  1416   0.141E-01    0.160E-01
DAV:  14    -0.957397227341E+03    0.33738E-03   -0.31584E-03  2200   0.182E-01    0.941E-02
DAV:  15    -0.957397305892E+03   -0.78551E-04   -0.11399E-03  1576   0.114E-01
   1 F= -.95739731E+03 E0= -.95739731E+03  d E =-.380911-105  mag=    23.0000

  free  energy   TOTEN  =      -957.39730589 eV
  energy  without entropy=     -957.39730589  energy(sigma->0) =     -957.39730589
```

It has 1 electron more than the nominal charges would give. It started from an earlier relaxed structure of charge +1, whose atoms had ended in other places. In 22 steps F fell by 0.85 eV, E0 ended at −957.3973 eV, and the largest force ended at 0.074 eV/Å. The cell's moment is 23.00 μB, against 24.00 without the defect. The relaxation and the second sampling of k took 125 min of wall time on 16 CPU cores.

Its atoms are F 1 to 73, S 74 to 84, Ca 85 to 96, Sc 97 to 104 and Cr 105 to 112. These are the relaxed atoms nearest to the defect, and any others that moved far, with the moments that VASP found in their spheres.

| Atom | From the defect (Å) | Offset x, y, z (Å) | Moved (Å) | Moment (μB) |
|---|---|---|---|---|
| F37 (the defect's) | 0.00 | 0.00 0.00 0.00 | 0.64 | 0.00 |
| S74 | 1.63 | −1.31 −0.74 −0.63 | 0.08 | 0.00 |
| F4 | 2.69 | 0.90 1.83 −1.75 | 0.02 | 0.01 |
| S81 | 2.87 | −2.83 0.41 −0.16 | 0.38 | 0.00 |
| S76 | 3.06 | 3.05 0.02 −0.25 | 0.29 | −0.01 |
| F18 | 3.08 | 1.26 −1.08 −2.60 | 0.05 | 0.00 |
| F69 | 3.14 | 0.69 2.94 0.88 | 0.14 | 0.01 |
| S78 | 3.37 | 2.90 0.46 1.66 | 0.46 | −0.01 |
| S75 | 3.40 | 1.83 −1.16 2.62 | 0.41 | −0.23 |
| F15 | 3.48 | 0.89 −3.29 −0.70 | 0.01 | 0.00 |
| S84 | 3.59 | −3.06 0.11 1.87 | 0.18 | 0.00 |
| Sc98 | 3.75 | 1.22 0.77 −3.46 | 0.00 | 0.00 |
| Cr110 | 3.78 | 0.78 3.58 −0.93 | 0.05 | 2.71 |
| F64 | 3.85 | −1.13 3.54 −1.04 | 0.05 | 0.02 |
| S77 | 3.85 | 0.59 −0.28 3.80 | 1.49 | −0.35 |

These pairs are much closer than any of their kind in the perfect crystal: S–F at 1.63 Å.

VASP's levels round the last filled one were these, in eV.

```
 spin component 1
 k-point     1 :       0.1880    0.2700    0.2080
  band No.  band energies     occupation
    455       0.3684      1.00000
    456       0.4629      1.00000
    457       0.6649      1.00000
    458       0.7909      1.00000
    459       0.8661      1.00000
    460       1.3374      1.00000
    461       2.8641      0.00000
    462       3.8479      0.00000
    463       4.0085      0.00000
    464       4.1677      0.00000
    465       4.2426      0.00000
    466       4.3101      0.00000
 spin component 2
 k-point     1 :       0.1880    0.2700    0.2080
  band No.  band energies     occupation
    432       0.3103      1.00000
    433       0.6204      1.00000
    434       0.7820      1.00000
    435       0.8142      1.00000
    436       1.2097      1.00000
    437       1.4504      1.00000
    438       4.2884      0.00000
    439       4.5055      0.00000
    440       4.6973      0.00000
    441       4.7625      0.00000
    442       4.8870      0.00000
    443       4.9292      0.00000
```

The mean potential at the atoms differs from the perfect cell's so that +0.095 eV is added to each, and the perfect cell's highest filled level, 1.258 eV, is taken away. The shares are from VASP's projections on the atoms.

| Spin | Band | Level (eV) | Filling | Atoms spanned | Largest shares |
|---|---|---|---|---|---|
| up | 460 | 0.17 | 1.00 | 4.3 | S77 39%, S76 24%, S78 10% |
| up | 461 | 1.70 | 0.00 | 2.4 | S77 55%, S75 35%, S78 3% |
| down | 437 | 0.29 | 1.00 | 3.5 | S75 37%, S77 35%, S78 13% |
| down | 438 | 3.13 | 0.00 | 9.8 | S74 21%, F37 12%, S79 12% |

E_defect − E_perfect = −957.3973 − (−961.1503) = 3.753 eV.

With the second sampling of k the same atoms gave this.

```
   1 F= -.95735949E+03 E0= -.95735949E+03  d E =-.122188E-33  mag=    23.0000
```

There the difference is −957.3595 − (−961.1209) = 3.761 eV. The error bar is √(0.008² + 0.002²), which is rounded to 0.01 eV.

Against the pure elements, with E_F = 0, E_f = 3.753 + (−7.878) − (−2.857) = −1.27 ± 0.01 eV. It becomes −1.27 + (0.06) − (−2.13) = 0.91 eV when F-rich and −1.27 + (0.06) − (−3.36) = 2.14 eV when F-poor.

Another start ended at nearly the same energy, in 64 min of wall time on 16 CPU cores.

```
1 F= -.95738559E+03 E0= -.95738559E+03  d E =-.547361E-19  mag=    23.0000
```

##### Charge −1

VASP printed this energy after each step of the relaxation, in eV, and then these last iterations.

```
   1 F= -.95126548E+03 E0= -.95126119E+03  d E =-.858112E-02  mag=    24.0045
   1 F= -.95327920E+03 E0= -.95327920E+03  d E =-.953279E+03  mag=    24.0000
   2 F= -.95352002E+03 E0= -.95352002E+03  d E =-.953520E+03  mag=    24.0000
   3 F= -.95370681E+03 E0= -.95370681E+03  d E =-.953707E+03  mag=    24.0000
   4 F= -.95374308E+03 E0= -.95374308E+03  d E =-.953743E+03  mag=    24.0000
   5 F= -.95383610E+03 E0= -.95383610E+03  d E =-.953836E+03  mag=    24.0000
   6 F= -.95389923E+03 E0= -.95389923E+03  d E =-.953899E+03  mag=    24.0000
   7 F= -.95400665E+03 E0= -.95400665E+03  d E =-.954007E+03  mag=    24.0000
   8 F= -.95436354E+03 E0= -.95436354E+03  d E =-.954364E+03  mag=    24.0000
   9 F= -.95449788E+03 E0= -.95449788E+03  d E =-.954498E+03  mag=    24.0000
  10 F= -.95464787E+03 E0= -.95464787E+03  d E =-.954648E+03  mag=    24.0000
  11 F= -.95472403E+03 E0= -.95472403E+03  d E =-.954724E+03  mag=    24.0000
  12 F= -.95480368E+03 E0= -.95480368E+03  d E =-.954804E+03  mag=    24.0000
  13 F= -.95485130E+03 E0= -.95485130E+03  d E =-.954851E+03  mag=    24.0000
  14 F= -.95487512E+03 E0= -.95487512E+03  d E =-.954875E+03  mag=    24.0000
  15 F= -.95489698E+03 E0= -.95489698E+03  d E =-.954897E+03  mag=    24.0000
  16 F= -.95492064E+03 E0= -.95492064E+03  d E =-.954921E+03  mag=    24.0000
  17 F= -.95494223E+03 E0= -.95494223E+03  d E =-.954942E+03  mag=    24.0000
  18 F= -.95495459E+03 E0= -.95495459E+03  d E =-.954955E+03  mag=    24.0000
  19 F= -.95496330E+03 E0= -.95496330E+03  d E =-.954963E+03  mag=    24.0000
  20 F= -.95497707E+03 E0= -.95497707E+03  d E =-.954977E+03  mag=    24.0000
  21 F= -.95468930E+03 E0= -.95468930E+03  d E =-.954689E+03  mag=    24.0000
  22 F= -.95498266E+03 E0= -.95498266E+03  d E =-.954983E+03  mag=    24.0000
  23 F= -.95485934E+03 E0= -.95485934E+03  d E =-.954859E+03  mag=    24.0000
  24 F= -.95498221E+03 E0= -.95498221E+03  d E =-.954982E+03  mag=    24.0000
  25 F= -.95498068E+03 E0= -.95498068E+03  d E =-.954981E+03  mag=    24.0000
  26 F= -.95498897E+03 E0= -.95498897E+03  d E =-.954989E+03  mag=    24.0000
  27 F= -.95468989E+03 E0= -.95468989E+03  d E =-.954690E+03  mag=    24.0000
  28 F= -.95498705E+03 E0= -.95498705E+03  d E =-.954987E+03  mag=    24.0000
  29 F= -.95482409E+03 E0= -.95482409E+03  d E =-.954824E+03  mag=    24.0000
  30 F= -.95497672E+03 E0= -.95497672E+03  d E =-.954977E+03  mag=    24.0000
  31 F= -.95496614E+03 E0= -.95496614E+03  d E =-.954966E+03  mag=    24.0000
  32 F= -.95498000E+03 E0= -.95498000E+03  d E =-.954980E+03  mag=    24.0000
  33 F= -.95493786E+03 E0= -.95493786E+03  d E =-.954938E+03  mag=    24.0000
   1 F= -.95498088E+03 E0= -.95498088E+03  d E =-.222498E-37  mag=    24.0000

       N       E                     dE             d eps       ncg     rms          rms(c)
DAV:   1    -0.954980829567E+03   -0.95498E+03   -0.25927E-03  1248   0.129E-01    0.561E-02
DAV:   2    -0.954980860428E+03   -0.30862E-04   -0.39004E-04  1120   0.953E-02    0.486E-02
DAV:   3    -0.954980878183E+03   -0.17755E-04   -0.18688E-04  1112   0.552E-02
   1 F= -.95498088E+03 E0= -.95498088E+03  d E =-.222498E-37  mag=    24.0000

  free  energy   TOTEN  =      -954.98087818 eV
  energy  without entropy=     -954.98087818  energy(sigma->0) =     -954.98087818
```

It has 2 electrons more than the nominal charges would give. It started from the perfect crystal's positions, with the bonds round one or two ions bent to hold the extra charge, slightly shaken. In 35 steps F fell by 3.72 eV, E0 ended at −954.9809 eV, and the largest force ended at 0.198 eV/Å. The cell's moment is 24.00 μB, against 24.00 without the defect. The relaxation and the second sampling of k took 226 min of wall time on 16 CPU cores.

Its atoms are F 1 to 73, S 74 to 84, Ca 85 to 96, Sc 97 to 104 and Cr 105 to 112. These are the relaxed atoms nearest to the defect, and any others that moved far, with the moments that VASP found in their spheres.

| Atom | From the defect (Å) | Offset x, y, z (Å) | Moved (Å) | Moment (μB) |
|---|---|---|---|---|
| F37 (the defect's) | 0.00 | 0.00 0.00 0.00 | 1.69 | 0.00 |
| S77 | 1.62 | 0.90 −0.13 1.34 | 1.13 | 0.00 |
| S75 | 2.79 | 2.49 −1.05 0.68 | 0.46 | 0.00 |
| F25 | 2.85 | −0.59 2.59 1.04 | 0.09 | 0.01 |
| F3 | 2.88 | −1.40 −2.14 1.32 | 0.10 | 0.01 |
| S84 | 2.88 | −2.80 0.46 −0.48 | 0.20 | 0.00 |
| S74 | 3.01 | −0.73 −0.41 −2.89 | 0.35 | 0.00 |
| F47 | 3.28 | −2.14 0.66 2.39 | 0.05 | 0.02 |
| S81 | 3.53 | −2.49 0.54 −2.44 | 0.35 | 0.00 |
| F17 | 3.59 | −0.49 −3.46 −0.82 | 0.06 | 0.01 |
| F69 | 3.60 | 1.13 3.19 −1.22 | 0.10 | 0.01 |
| S78 | 3.61 | 3.55 0.57 −0.28 | 0.18 | 0.00 |
| Sc101 | 3.96 | 1.11 3.73 0.76 | 0.04 | 0.00 |
| Cr105 | 4.03 | −1.97 2.54 2.44 | 0.05 | 2.71 |

These pairs are much closer than any of their kind in the perfect crystal: S–F at 1.62 Å.

VASP's levels round the last filled one were these, in eV.

```
 spin component 1
 k-point     1 :       0.1880    0.2700    0.2080
  band No.  band energies     occupation
    456       0.6668      1.00000
    457       0.8717      1.00000
    458       1.2090      1.00000
    459       1.4392      1.00000
    460       1.5031      1.00000
    461       2.4101      1.00000
    462       3.8015      0.00000
    463       3.9573      0.00000
    464       4.1720      0.00000
    465       4.2029      0.00000
    466       4.2839      0.00000
    467       4.3542      0.00000
 spin component 2
 k-point     1 :       0.1880    0.2700    0.2080
  band No.  band energies     occupation
    432       0.6553      1.00000
    433       0.8678      1.00000
    434       1.2038      1.00000
    435       1.4360      1.00000
    436       1.5011      1.00000
    437       2.4089      1.00000
    438       4.3655      0.00000
    439       4.6816      0.00000
    440       4.8043      0.00000
    441       4.8784      0.00000
    442       4.9037      0.00000
    443       4.9135      0.00000
```

The mean potential at the atoms differs from the perfect cell's so that +0.112 eV is added to each, and the perfect cell's highest filled level, 1.258 eV, is taken away. The shares are from VASP's projections on the atoms.

| Spin | Band | Level (eV) | Filling | Atoms spanned | Largest shares |
|---|---|---|---|---|---|
| up | 459 | 0.29 | 1.00 | 3.8 | S84 44%, S74 19%, S82 17% |
| up | 460 | 0.36 | 1.00 | 3 | S74 55%, S84 13%, S80 9% |
| up | 461 | 1.26 | 1.00 | 2.9 | S74 49%, S81 31%, S80 8% |
| up | 462 | 2.66 | 0.00 | 5.1 | Cr108 29%, Cr112 23%, Cr110 18% |
| down | 435 | 0.29 | 1.00 | 3.8 | S84 45%, S74 18%, S82 17% |
| down | 436 | 0.35 | 1.00 | 2.9 | S74 56%, S84 13%, S80 9% |
| down | 437 | 1.26 | 1.00 | 2.9 | S74 49%, S81 31%, S80 8% |
| down | 438 | 3.22 | 0.00 | 6.8 | S75 20%, S78 19%, S76 18% |

VASP's potentials at the atoms were these, in eV.

```
       1 -81.9034       2 -81.8435       3 -81.3923       4 -82.3410       5 -82.5223
       6 -81.9459       7 -82.4420       8 -82.7720       9 -81.7088      10 -81.6840
      11 -82.2869      12 -81.9215      13 -81.6045      14 -82.0470      15 -82.0241
      16 -81.9304      17 -82.1789      18 -82.3566      19 -81.9545      20 -82.0659
      21 -81.9895      22 -81.8929      23 -82.4471      24 -81.9368      25 -82.0164
      26 -81.7324      27 -82.6067      28 -81.9792      29 -81.9911      30 -82.7543
      31 -81.9496      32 -82.4126      33 -81.7686      34 -81.8337      35 -81.8449
      36 -82.0691      37 -83.0615      38 -81.9035      39 -81.8616      40 -81.4470
      41 -82.4858      42 -82.5007      43 -82.0817      44 -82.4057      45 -82.9890
      46 -81.8624      47 -81.4933      48 -82.1750      49 -81.8100      50 -81.6869
      51 -82.0864      52 -82.1035      53 -81.8812      54 -82.2600      55 -82.2749
      56 -82.1314      57 -82.0209      58 -81.9885      59 -81.9238      60 -82.4384
      61 -81.9995      62 -82.1132      63 -81.7264      64 -82.6005      65 -82.0743
      66 -81.9907      67 -82.7017      68 -81.8693      69 -82.3323      70 -81.7506
      71 -81.8394      72 -81.8406      73 -82.1791      74 -90.7181      75 -93.5653
      76 -93.3677      77 -94.0608      78 -93.2398      79 -93.4017      80 -92.9050
      81 -92.4663      82 -93.0962      83 -93.3466      84 -92.5299      85 -50.0811
      86 -50.0974      87 -49.9006      88 -50.5091      89 -50.1472      90 -50.0324
      91 -50.0939      92 -49.9667      93 -49.9371      94 -50.5090      95 -50.4683
      96 -50.2489      97 -53.7070      98 -53.5914      99 -53.7124     100 -53.6621
     101 -53.7640     102 -53.5441     103 -53.7185     104 -53.6440     105-160.2783
     106-160.7497     107-160.1467     108-160.7118     109-160.2808     110-160.7611
     111-160.1713     112-160.6694
```

The point-charge model gives +0.273 eV for the images. Beyond 6.26 Å the 45 far atoms' potentials differ from the model's by +0.066 V, with a scatter of 0.073 V. So E_corr = 0.273 − (−1)(0.066) = +0.338 eV.

E_defect − E_perfect = −954.9809 − (−961.1503) = 6.169 eV.

With the second sampling of k the same atoms gave this.

```
   1 F= -.95493583E+03 E0= -.95493583E+03  d E =-.751273E-91  mag=    24.0000
```

There the difference is −954.9358 − (−961.1209) = 6.185 eV. The error bar is √(0.016² + 0.073² + 0.014²), which is rounded to 0.08 eV.

Against the pure elements, with E_F = 0, E_f = 6.169 + (0.338) + (−7.878) − (−2.857) + (−1)(1.318) = 0.17 ± 0.08 eV. It becomes 0.17 + (0.06) − (−2.13) = 2.35 eV when F-rich and 0.17 + (0.06) − (−3.36) = 3.58 eV when F-poor.

##### Its transition levels

Its lowest states cross where E_F = (−1.27 − (−1.38))/1 = 0.11 eV, from +1 to 0 and E_F = (0.17 − (−1.27))/1 = 1.44 eV, from 0 to −1.

### Self-trapping

A carrier can trap itself in the perfect crystal, if the ions' relaxation pays for its confinement. To test that, it's added to the perfect supercell and started on one ion of the kind that makes up its band's edge, which needn't be the best site.

#### An added hole

VASP printed this energy after each step of the relaxation, in eV, and then these last iterations.

```
   1 F= -.96184207E+03 E0= -.96184182E+03  d E =-.507975E-03  mag=    25.0002
   1 F= -.96200797E+03 E0= -.96200797E+03  d E =-.962008E+03  mag=    24.9985
   2 F= -.96228787E+03 E0= -.96228787E+03  d E =-.962288E+03  mag=    24.9998
   3 F= -.96230498E+03 E0= -.96230498E+03  d E =-.962305E+03  mag=    25.0000
   4 F= -.96235594E+03 E0= -.96235594E+03  d E =-.962356E+03  mag=    25.0000
   5 F= -.96234621E+03 E0= -.96234621E+03  d E =-.962346E+03  mag=    24.9993
   6 F= -.96236317E+03 E0= -.96236317E+03  d E =-.962363E+03  mag=    24.9996
   7 F= -.96236314E+03 E0= -.96236314E+03  d E =-.962363E+03  mag=    25.0001
   8 F= -.96236555E+03 E0= -.96236555E+03  d E =-.962366E+03  mag=    25.0003
   9 F= -.96236408E+03 E0= -.96236408E+03  d E =-.962364E+03  mag=    24.9999
  10 F= -.96236678E+03 E0= -.96236678E+03  d E =-.962367E+03  mag=    24.9999
  11 F= -.96236583E+03 E0= -.96236583E+03  d E =-.962366E+03  mag=    25.0001
  12 F= -.96236724E+03 E0= -.96236724E+03  d E =-.962367E+03  mag=    25.0001
   1 F= -.96236702E+03 E0= -.96236702E+03  d E =-.313755E-22  mag=    25.0000

       N       E                     dE             d eps       ncg     rms          rms(c)
...
DAV:   5    -0.962370463748E+03   -0.29892E-02   -0.43827E-02  2808   0.550E-01    0.337E-01
DAV:   6    -0.962369365048E+03    0.10987E-02   -0.45923E-03  2520   0.214E-01    0.272E-01
DAV:   7    -0.962368594712E+03    0.77034E-03   -0.19386E-03  2120   0.154E-01    0.203E-01
DAV:   8    -0.962367482214E+03    0.11125E-02   -0.26870E-03  2288   0.149E-01    0.777E-02
DAV:   9    -0.962367169067E+03    0.31315E-03   -0.61029E-04  1232   0.104E-01    0.594E-02
DAV:  10    -0.962367023053E+03    0.14601E-03   -0.47967E-04  1176   0.112E-01
   1 F= -.96236702E+03 E0= -.96236702E+03  d E =-.313755E-22  mag=    25.0000

  free  energy   TOTEN  =      -962.36702305 eV
  energy  without entropy=     -962.36702305  energy(sigma->0) =     -962.36702305
```

It started from the perfect crystal's positions, with the bonds round one or two ions bent to hold the extra charge, slightly shaken. In 14 steps F fell by 0.52 eV, E0 ended at −962.3670 eV, and the largest force ended at 0.034 eV/Å. The cell's moment is 25.00 μB, against 24.00 without the defect. The relaxation and the second sampling of k took 65 min of wall time on 16 CPU cores.

Its atoms are F 1 to 72, S 73 to 84, Ca 85 to 96, Sc 97 to 104 and Cr 105 to 112. None ended more than 0.14 Å from its place in the perfect crystal.

VASP's levels round the last filled one were these, in eV.

```
 spin component 1
 k-point     1 :       0.1880    0.2700    0.2080
  band No.  band energies     occupation
    455       0.0687      1.00000
    456       0.2598      1.00000
    457       0.2810      1.00000
    458       0.3567      1.00000
    459       0.5380      1.00000
    460       0.8478      1.00000
    461       3.9598      0.00000
    462       4.0464      0.00000
    463       4.1955      0.00000
    464       4.2277      0.00000
    465       4.3594      0.00000
    466       4.3698      0.00000
 spin component 2
 k-point     1 :       0.1880    0.2700    0.2080
  band No.  band energies     occupation
    430       0.0559      1.00000
    431       0.1374      1.00000
    432       0.3084      1.00000
    433       0.3816      1.00000
    434       0.5654      1.00000
    435       0.6367      1.00000
    436       1.1965      0.00000
    437       4.0038      0.00000
    438       4.3121      0.00000
    439       4.5176      0.00000
    440       4.5464      0.00000
    441       4.6478      0.00000
```

The mean potential at the atoms differs from the perfect cell's so that −0.019 eV is added to each, and the perfect cell's highest filled level, 1.258 eV, is taken away. The shares are from VASP's projections on the atoms.

| Spin | Band | Level (eV) | Filling | Atoms spanned | Largest shares |
|---|---|---|---|---|---|
| up | 460 | −0.43 | 1.00 | 11.6 | S82 12%, S76 12%, S81 11% |
| up | 461 | 2.68 | 0.00 | 13 | S73 11%, S79 11%, S80 9% |
| down | 435 | −0.64 | 1.00 | 11.8 | S74 12%, S80 11%, S76 9% |
| down | 436 | −0.08 | 0.00 | 10.5 | S82 14%, S76 13%, S84 10% |

The orbital that holds the hole, or part of it, spans 10.5 atoms and lies near the valence band's edge, so the hole has gone to the band. It didn't trap itself from this one start, though another start might find a trapped state.

The electron's cell gave no usable energy, so it isn't known whether it traps itself, and it's taken as free below.

### All the formation energies

| Defect | Charge | F-rich (eV) | F-poor (eV) | Error bar (eV) |
|---|---|---|---|---|
| Ca vacancy | −2 | 1.61 | 4.07 | 0.13 |
| Ca interstitial | +2 | 1.71 | −0.75 | 0.12 |
| Ca-on-Sc antisite | −1 | 0.77 | 2.00 | 0.05 |
| Ca-on-Cr antisite | −1 | 1.24 | 2.47 | 0.04 |
| Ca-on-Cr antisite | −2 | 4.10 | 5.33 | 0.28 |
| Ca-on-Cr antisite | −3 | 7.65 | 8.88 | 0.49 |
| Sc vacancy | 0 | 4.23 | 7.92 | 0.05 |
| Sc vacancy | −3 | 5.68 | 9.37 | 0.50 |
| Sc interstitial | +3 | 5.94 | 2.25 | 0.29 |
| Sc interstitial | +2 | 5.58 | 1.88 | 0.20 |
| Sc interstitial | +1 | 5.45 | 1.76 | 0.14 |
| Sc-on-Ca antisite | +1 | 0.47 | −0.76 | 0.04 |
| Sc-on-Cr antisite | 0 | −0.03 | −0.03 | 0.01 |
| Sc-on-Cr antisite | −1 | 2.49 | 2.49 | 0.14 |
| Sc-on-Cr antisite | −2 | 5.53 | 5.53 | 0.30 |
| Sc-on-Cr antisite | −3 | 8.77 | 8.77 | 0.60 |
| Cr vacancy | −3 | 4.65 | 8.34 | 0.28 |
| Cr vacancy | −4 | 8.34 | 12.04 | 0.60 |
| Cr interstitial | +6 | 14.61 | 10.92 | 1.45 |
| Cr-on-Ca antisite | +1 | 1.76 | 0.53 | 0.07 |
| Cr-on-Ca antisite | 0 | 2.27 | 1.04 | 0.01 |
| Cr-on-Sc antisite | 0 | 0.30 | 0.30 | 0.01 |
| Cr-on-Sc antisite | −1 | 2.79 | 2.79 | 0.04 |
| S vacancy | +1 | 0.39 | 0.39 | 0.07 |
| S vacancy | 0 | 0.25 | 0.25 | 0.01 |
| S vacancy | −1 | 2.57 | 2.57 | 0.05 |
| S interstitial | 0 | 0.50 | 0.50 | 0.01 |
| S interstitial | −1 | 2.95 | 2.95 | 0.05 |
| S interstitial | −2 | 5.87 | 5.87 | 0.25 |
| S-on-F antisite | 0 | 2.72 | 1.49 | 0.01 |
| S-on-F antisite | −1 | 3.81 | 2.58 | 0.05 |
| F vacancy | +1 | 1.07 | −0.16 | 0.07 |
| F vacancy | 0 | 2.70 | 1.46 | 0.01 |
| F interstitial | 0 | 0.41 | 1.64 | 0.01 |
| F interstitial | −1 | 0.69 | 1.92 | 0.04 |
| F-on-S antisite | +1 | 0.80 | 2.03 | 0.05 |
| F-on-S antisite | 0 | 0.91 | 2.14 | 0.01 |
| F-on-S antisite | −1 | 2.35 | 3.58 | 0.08 |

These are for a Fermi level at the valence band's top, and each grows by its charge times the Fermi level.

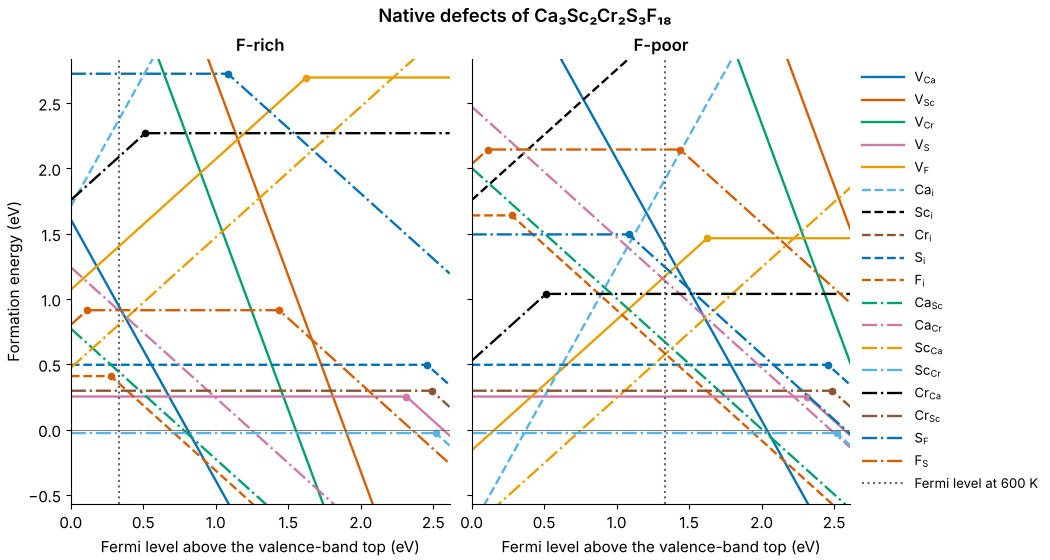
Each defect's formation energy against the Fermi level, in the lowest of the charge states that gave an energy, under F-rich and F-poor conditions. A line's slope is the charge, and a dot is a transition level. Vacancies (V) are solid, interstitials (i) dashed and antisites dash-dotted. The dotted line is the Fermi level at which the undoped crystal is neutral at 600 K. Lines above 2.8 eV or below −0.6 eV are cut off.

| Defect | Transition levels (eV above the valence band's top) |
|---|---|
| Ca vacancy | −2 throughout, of the charges tried |
| Ca interstitial | only +2 is known (no energy for charge +1 and 0) |
| Ca-on-Sc antisite | −1 throughout, of the charges tried |
| Ca-on-Cr antisite | −1 throughout, of the charges tried (no energy for charge −4) |
| Sc vacancy | (0/−3) at 0.48 ± 0.17 |
| Sc interstitial | +1 throughout, of the charges tried |
| Sc-on-Ca antisite | only +1 is known (no energy for charge 0) |
| Sc-on-Cr antisite | (0/−1) at 2.52 ± 0.13 (at −1 an electron is on a host Cr 6.7 Å away) |
| Cr vacancy | −3 throughout, of the charges tried (no energy for charge −6 and −5) |
| Cr interstitial | +6 throughout, of the charges tried (doubtful: partly filled orbitals at +6) |
| Cr-on-Ca antisite | (+1/0) at 0.51 ± 0.06 (no energy for charge −1) |
| Cr-on-Sc antisite | (0/−1) at 2.49 ± 0.04 |
| S vacancy | (0/−1) at 2.31 ± 0.05 |
| S interstitial | (0/−1) at 2.46 ± 0.05 |
| S-on-F antisite | (0/−1) at 1.08 ± 0.05 |
| F vacancy | (+1/0) at 1.63 ± 0.07 (at 0 the electron is on a host Cr 4.2 Å away) (no energy for charge −1) |
| F interstitial | (0/−1) at 0.28 ± 0.03 |
| F-on-S antisite | (+1/0) at 0.11 ± 0.04; (0/−1) at 1.44 ± 0.07 (at +1 a hole is on a host S 3.2 Å away) |

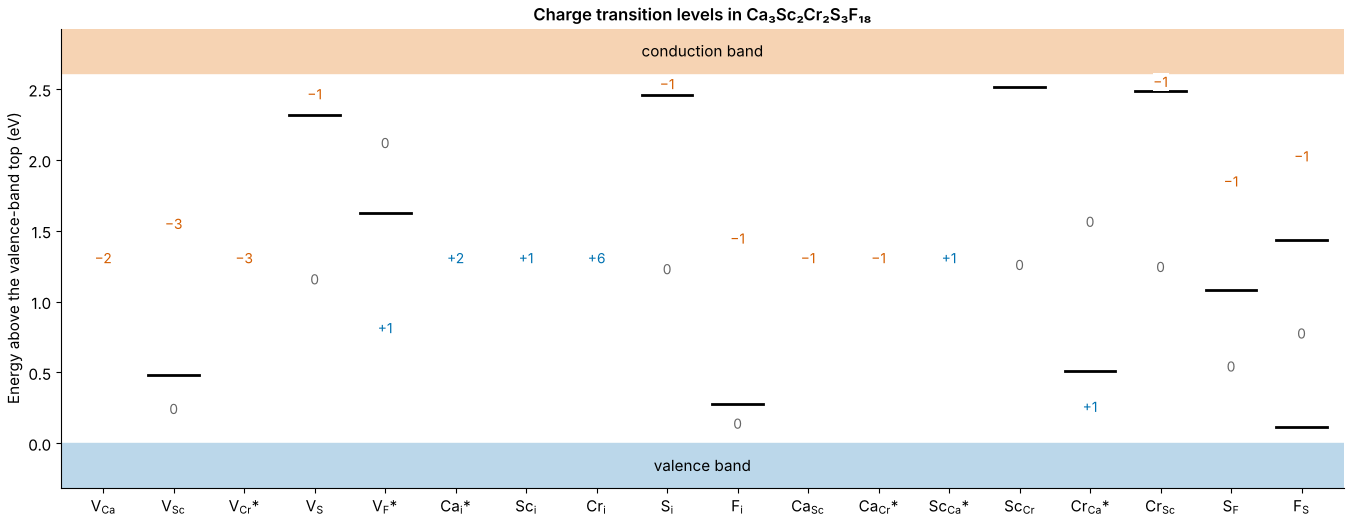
Each defect's transition levels in the gap, as black bars, with the charge that it takes for a Fermi level between them. Only some charges were tried, so a level can be missing, most of all for a dear defect. A defect without a bar keeps one of those charges across the gap, and a range too narrow for a label has none. A star marks one for which some charge gave no energy, so that its levels may be incomplete or misplaced.

### Disorder that keeps the composition

A set of defects that changes neither the composition nor the charge has an energy that depends on no chemical potential or band edge. Its members are far apart, and take the cheapest of their calculated charges that cancel, one for each kind. Where a charge gave no energy, that can force unlikely ones, and the sum is only an upper bound. In its error bar their changes with k add with their signs.

| Set | Defects | Their E_f against the pure elements (eV) | Sum (eV) | For each defect (eV) |
|---|---|---|---|---|
| Sc–Cr exchange | Sc-on-Cr antisite at 0, Cr-on-Sc antisite at 0 | (−2.65) + (2.92) | 0.27 ± 0.01 | 0.13 |
| S Frenkel pair | S vacancy at 0, S interstitial at 0 | (0.20) + (0.55) | 0.75 ± 0.02 | 0.37 |
| Ca–Sc exchange | Ca-on-Sc antisite at −1, Sc-on-Ca antisite at +1 | (2.76) + (−1.52) | 1.25 ± 0.07 | 0.62 |
| F Frenkel pair | F vacancy at +1, F interstitial at −1 | (3.20) + (−1.44) | 1.76 ± 0.08 | 0.88 |
| Ca–Cr exchange | Ca-on-Cr antisite at −1, Cr-on-Ca antisite at +1 | (0.61) + (2.39) | 3.00 ± 0.08 | 1.50 |
| Schottky set | 3 × Ca vacancy at −2, 2 × Cr vacancy at −3, 18 × F vacancy at +1, 3 × S vacancy at 0, 2 × Sc vacancy at −3 | 3 × (9.95) + 2 × (12.36) + 18 × (3.20) + 3 × (0.20) + 2 × (16.01), with 28 atoms returned to the crystal at −3.545 each | 45.51 ± 1.73 | 1.63 |
| Ca Frenkel pair | Ca vacancy at −2, Ca interstitial at +2 | (9.95) + (−6.64) | 3.32 ± 0.18 | 1.66 |
| S–F exchange | S-on-F antisite at 0, F-on-S antisite at 0 | (4.91) + (−1.27) | 3.64 ± 0.01 | 1.82 |
| Sc Frenkel pair | Sc vacancy at −3, Sc interstitial at +3 | (16.01) + (−4.39) | 11.62 ± 0.58 | 5.81 |

### A larger supercell

The error bars leave out the supercell's size, so the leading defects were relaxed again in 224 atoms, a cell with edges of 14.18, 15.05 and 16.46 Å. Only the directions in which it grew are tested. Each started from the smaller cell's displacements, with the k-point (0.230, 0.270, 0.208).

The perfect supercell's runs took 99 min of wall time on 60 CPU cores. VASP's last iterations for it, and its energy in eV, were these.

```
       N       E                     dE             d eps       ncg     rms          rms(c)
...
DAV:   2    -0.192236665658E+04    0.59843E-02   -0.47025E-01  5490   0.162E+00    0.147E+00
DAV:   3    -0.192232593172E+04    0.40725E-01   -0.31390E-02  5520   0.699E-01    0.103E+00
DAV:   4    -0.192228086219E+04    0.45070E-01   -0.10696E-01  5250   0.124E+00    0.285E-01
DAV:   5    -0.192228423169E+04   -0.33695E-02   -0.61467E-02  5475   0.430E-01    0.373E-01
DAV:   6    -0.192228492865E+04   -0.69697E-03   -0.50881E-03  4860   0.153E-01    0.386E-01
DAV:   7    -0.192228507989E+04   -0.15124E-03   -0.49169E-04  2100   0.700E-02
   1 F= -.19222851E+04 E0= -.19222851E+04  d E =-.792469E-35  mag=    48.0000

  free  energy   TOTEN  =     -1922.28507989 eV
  energy  without entropy=    -1922.28507989  energy(sigma->0) =    -1922.28507989
```

It printed this electrostatic potential at each atom, as an electron's energy in eV. Its atoms are F 1 to 144, S 145 to 168, Ca 169 to 192, Sc 193 to 208 and Cr 209 to 224.

```
       1 -81.6608       2 -81.7038       3 -81.2645       4 -82.3199       5 -82.2991
       6 -81.9020       7 -82.2690       8 -82.7753       9 -81.6872      10 -81.4217
      11 -82.0903      12 -81.7673      13 -81.4622      14 -81.9582      15 -81.9403
      16 -81.6643      17 -82.0375      18 -82.1360      19 -81.9924      20 -81.8180
      21 -81.8700      22 -81.6967      23 -82.1918      24 -81.8209      25 -81.8703
      26 -81.5430      27 -82.4492      28 -81.8343      29 -81.8101      30 -82.5830
      31 -81.6759      32 -82.1989      33 -81.6095      34 -81.5970      35 -81.8125
      36 -82.0854      37 -81.6600      38 -81.6959      39 -81.2617      40 -82.3275
      41 -82.3011      42 -81.9076      43 -82.2724      44 -82.7778      45 -81.7040
      46 -81.4359      47 -82.0896      48 -81.7750      49 -81.4604      50 -81.9696
      51 -81.9482      52 -81.6695      53 -82.0381      54 -82.1451      55 -82.0012
      56 -81.8111      57 -81.8778      58 -81.6958      59 -82.1992      60 -81.8179
      61 -81.8674      62 -81.5380      63 -82.4499      64 -81.8376      65 -81.8231
      66 -82.5817      67 -81.6649      68 -82.1946      69 -81.5913      70 -81.5895
      71 -81.8213      72 -82.0852      73 -81.6631      74 -81.7038      75 -81.2558
      76 -82.3254      77 -82.2966      78 -81.8937      79 -82.2667      80 -82.7776
      81 -81.7155      82 -81.4412      83 -82.0858      84 -81.7684      85 -81.4605
      86 -81.9657      87 -81.9418      88 -81.6718      89 -82.0310      90 -82.1388
      91 -81.9991      92 -81.8100      93 -81.8692      94 -81.6891      95 -82.1966
      96 -81.8041      97 -81.8816      98 -81.5215      99 -82.4460     100 -81.8403
     101 -81.8289     102 -82.5757     103 -81.6819     104 -82.1828     105 -81.5988
     106 -81.5876     107 -81.8122     108 -82.0775     109 -81.6664     110 -81.7127
     111 -81.2589     112 -82.3222     113 -82.3000     114 -81.8878     115 -82.2651
     116 -82.7728     117 -81.6995     118 -81.4284     119 -82.0868     120 -81.7625
     121 -81.4577     122 -81.9548     123 -81.9382     124 -81.6697     125 -82.0320
     126 -82.1313     127 -81.9914     128 -81.8186     129 -81.8619     130 -81.6911
     131 -82.1908     132 -81.8104     133 -81.8859     134 -81.5295     135 -82.4467
     136 -81.8378     137 -81.8173     138 -82.5767     139 -81.6896     140 -82.1877
     141 -81.6154     142 -81.5968     143 -81.8053     144 -82.0797     145 -93.3371
     146 -93.2200     147 -93.1896     148 -93.1552     149 -93.3082     150 -93.2079
     151 -93.3350     152 -93.2283     153 -93.1956     154 -93.1626     155 -93.3102
     156 -93.2115     157 -93.3449     158 -93.2324     159 -93.1983     160 -93.1654
     161 -93.3171     162 -93.2111     163 -93.3461     164 -93.2262     165 -93.1901
     166 -93.1607     167 -93.3137     168 -93.2060     169 -49.8522     170 -49.8151
     171 -49.6440     172 -50.3368     173 -50.3605     174 -50.1216     175 -49.8617
     176 -49.8007     177 -49.6339     178 -50.3369     179 -50.3783     180 -50.1301
     181 -49.8557     182 -49.8020     183 -49.6473     184 -50.3242     185 -50.3798
     186 -50.1279     187 -49.8467     188 -49.8176     189 -49.6547     190 -50.3307
     191 -50.3646     192 -50.1201     193 -53.5639     194 -53.3998     195 -53.4608
     196 -53.5869     197 -53.5577     198 -53.4128     199 -53.4656     200 -53.5987
     201 -53.5344     202 -53.4040     203 -53.4676     204 -53.5903     205 -53.5444
     206 -53.3927     207 -53.4654     208 -53.5822     209-160.1469     210-160.6356
     211-159.9511     212-160.5146     213-160.1551     214-160.6354     215-159.9491
     216-160.5145     217-160.1367     218-160.6258     219-159.9408     220-160.5098
     221-160.1263     222-160.6312     223-159.9417     224-160.5127
```

#### The Sc-on-Cr antisite at 0

VASP's energies, step by step, were these.

```
   1 F= -.19241322E+04 E0= -.19241322E+04  d E =-.168421E-87  mag=    45.0064
   1 F= -.19241934E+04 E0= -.19241934E+04  d E =-.192419E+04  mag=    45.0000
   2 F= -.19242010E+04 E0= -.19242010E+04  d E =-.192420E+04  mag=    45.0000
   3 F= -.19242049E+04 E0= -.19242049E+04  d E =-.192420E+04  mag=    45.0000
   4 F= -.19242124E+04 E0= -.19242124E+04  d E =-.192421E+04  mag=    45.0000
   5 F= -.19242107E+04 E0= -.19242107E+04  d E =-.192421E+04  mag=    45.0000
   6 F= -.19242130E+04 E0= -.19242130E+04  d E =-.192421E+04  mag=    45.0000
   7 F= -.19242127E+04 E0= -.19242127E+04  d E =-.192421E+04  mag=    45.0000
   8 F= -.19242146E+04 E0= -.19242146E+04  d E =-.192421E+04  mag=    45.0000
   1 F= -.19242143E+04 E0= -.19242143E+04  d E =-.810185E-27  mag=    45.0000
   1 F= -.19242180E+04 E0= -.19242180E+04  d E =-.117544E-21  mag=    45.0000
   1 F= -.19242071E+04 E0= -.19242071E+04  d E =-.538228E-23  mag=    45.0000
   1 F= -.19242152E+04 E0= -.19242152E+04  d E =-.296602E-23  mag=    45.0000

  free  energy   TOTEN  =     -1924.21518282 eV
  energy  without entropy=    -1924.21518282  energy(sigma->0) =    -1924.21518282
```

The difference from the perfect cell is −1924.2152 − (−1922.2851) = −1.930 eV. So the formation energy changes by (−1.930) − (−1.946) = +0.02 eV. The relaxation took 91 min of wall time on 60 CPU cores.

#### The S vacancy at 0

VASP's energies, step by step, were these.

```
   1 F= -.19137264E+04 E0= -.19137264E+04  d E =-.553565E-21  mag=    48.0096
   1 F= -.19138220E+04 E0= -.19138220E+04  d E =-.191382E+04  mag=    47.9991
   2 F= -.19139384E+04 E0= -.19139384E+04  d E =-.191394E+04  mag=    48.0020
   3 F= -.19140132E+04 E0= -.19140132E+04  d E =-.191401E+04  mag=    47.9991
   4 F= -.19140938E+04 E0= -.19140938E+04  d E =-.191409E+04  mag=    47.9996
   5 F= -.19141025E+04 E0= -.19141025E+04  d E =-.191410E+04  mag=    48.0000
   6 F= -.19141341E+04 E0= -.19141341E+04  d E =-.191413E+04  mag=    47.9999
   7 F= -.19141386E+04 E0= -.19141386E+04  d E =-.191414E+04  mag=    48.0007
   8 F= -.19141568E+04 E0= -.19141568E+04  d E =-.191416E+04  mag=    48.0000
   9 F= -.19141546E+04 E0= -.19141546E+04  d E =-.191415E+04  mag=    48.0001
  10 F= -.19141613E+04 E0= -.19141613E+04  d E =-.191416E+04  mag=    47.9999
  11 F= -.19141582E+04 E0= -.19141582E+04  d E =-.191416E+04  mag=    47.9999
  12 F= -.19141624E+04 E0= -.19141624E+04  d E =-.191416E+04  mag=    48.0000
  13 F= -.19141602E+04 E0= -.19141602E+04  d E =-.191416E+04  mag=    48.0000
  14 F= -.19141628E+04 E0= -.19141628E+04  d E =-.191416E+04  mag=    48.0002
   1 F= -.19141635E+04 E0= -.19141635E+04  d E =-.133897E-62  mag=    48.0000

  free  energy   TOTEN  =     -1914.16348233 eV
  energy  without entropy=    -1914.16348233  energy(sigma->0) =    -1914.16348233
```

The difference from the perfect cell is −1914.1635 − (−1922.2851) = 8.122 eV. So the formation energy changes by (8.122) − (8.075) = +0.05 eV. The relaxation took 107 min of wall time on 60 CPU cores.

The tables and diagrams keep the smaller cell's energies, so that all the defects are treated alike.

### Equilibrium

A charge state's concentration is its sites per cm³ times exp(−E_f/kT), held below the number of sites, which a defect's charges share, and the Fermi level is where all charges cancel. Different defects don't compete for a site. Only the chosen site and its equivalents are counted. The entropy of vibrations and of spins is left out, as are clusters of defects. Free carriers follow Boltzmann's statistics in one parabolic valley, whose mass comes from the curvatures along x, y and z at the band's very edge. Those are taken from the calculation that relaxed the crystal with no Hubbard term. In a band this undercounts the states, and so the carriers, if there are several valleys, other bands near the edge, or a heavy direction between the axes. For holes the inverse masses along x, y and z are 1.176, 0.042 and −0.021, so the mass is (1² × 0.85 × 23.81 × 47.62)^(1/3) = 9.88, where the first factor is the edge's degeneracy. For electrons the inverse masses along x, y and z are 0.451, 0.010 and 0.000, of which any under 0.02 in size counts as that, so the mass is (1² × 2.22 × 50.00 × 50.00)^(1/3) = 17.70, where the first factor is the edge's degeneracy. With a net moment each edge is taken to have one spin, so a band offers (2πmkT/h²)^(3/2) states, which at 600 K is 1.1×10²¹ cm⁻³ for holes and 2.6×10²¹ cm⁻³ for electrons. The temperatures are chosen to show the trend, and aren't a recipe for growth. The crystal may not survive the higher ones.

#### F-rich

|  | 450 K | 600 K | 750 K | 900 K | E_f at 600 K (eV) |
|---|---|---|---|---|---|
| Fermi level (eV) | 0.33 | 0.34 | 0.34 | 0.35 |  |
| Sc-on-Cr antisite at 0 (cm⁻³) | 8.2×10²⁰ | 7.8×10²⁰ | 7.4×10²⁰ | 7.2×10²⁰ | −0.03 |
| S vacancy at 0 (cm⁻³) | 1.8×10¹⁸ | 9.3×10¹⁸ | 2.4×10¹⁹ | 4.6×10¹⁹ | 0.25 |
| Cr-on-Sc antisite at 0 (cm⁻³) | 5.8×10¹⁷ | 3.9×10¹⁸ | 1.2×10¹⁹ | 2.6×10¹⁹ | 0.30 |
| F interstitial at −1 (cm⁻³) | 1.3×10¹⁷ | 1.4×10¹⁸ | 6.1×10¹⁸ | 1.6×10¹⁹ | 0.35 |
| F interstitial at 0 (cm⁻³) | 3.2×10¹⁶ | 4.5×10¹⁷ | 2.2×10¹⁸ | 6.2×10¹⁸ | 0.41 |
| Ca-on-Sc antisite at −1 (cm⁻³) | 1.4×10¹⁶ | 2.6×10¹⁷ | 1.6×10¹⁸ | 5.4×10¹⁸ | 0.44 |
| S interstitial at 0 (cm⁻³) | 3.5×10¹⁵ | 8.5×10¹⁶ | 5.8×10¹⁷ | 2.1×10¹⁸ | 0.50 |
| S vacancy at +1 (cm⁻³) | 1.1×10¹³ | 1.0×10¹⁵ | 1.5×10¹⁶ | 8.6×10¹⁶ | 0.72 |
| Sc-on-Ca antisite at +1 (cm⁻³) | 1.3×10¹² | 2.0×10¹⁴ | 4.1×10¹⁵ | 3.0×10¹⁶ | 0.81 |
| Ca-on-Cr antisite at −1 (cm⁻³) | 7.4×10¹⁰ | 2.9×10¹³ | 1.1×10¹⁵ | 1.3×10¹⁶ | 0.91 |
| F-on-S antisite at 0 (cm⁻³) | 7.2×10¹⁰ | 2.6×10¹³ | 8.9×10¹⁴ | 9.4×10¹⁵ | 0.91 |
| Ca vacancy at −2 (cm⁻³) | 3.0×10¹⁰ | 1.6×10¹³ | 7.7×10¹⁴ | 1.1×10¹⁶ | 0.94 |
| F-on-S antisite at +1 (cm⁻³) | 2.6×10⁸ | 3.5×10¹¹ | 2.5×10¹³ | 4.3×10¹⁴ | 1.14 |
| F vacancy at +1 (cm⁻³) | 2.5×10⁵ | 1.9×10⁹ | 3.9×10¹¹ | 1.3×10¹³ | 1.41 |
| Free holes (cm⁻³) | 1.4×10¹⁷ | 1.7×10¹⁸ | 7.7×10¹⁸ | 2.2×10¹⁹ |  |
| Free electrons (cm⁻³) | under 1 | 2.0×10² | 2.0×10⁶ | 1.1×10⁹ |  |
| Fermi level after cooling to 300 K (eV) | 0.24 | 0.18 | 0.14 | 0.11 |  |
| Free holes after cooling (cm⁻³) | 4.2×10¹⁶ | 3.1×10¹⁷ | 1.6×10¹⁸ | 5.4×10¹⁸ |  |
| Free electrons after cooling (cm⁻³) | under 1 | under 1 | under 1 | under 1 |  |

The neutrality was solved again 300 times, with each formation energy drawn independently from its error bar. The middle 68% of those put the Fermi level at 600 K at 0.32 to 0.35 eV and the Sc-on-Cr antisite at 0 at 7.2×10²⁰ to 8.3×10²⁰ cm⁻³, and after cooling gave 2.1×10¹⁷ to 7.4×10¹⁷ free holes and under 1 free electrons per cm³.

When F-rich, the Sc-on-Cr antisite at 0 fills 63% of the sites equivalent to its own at 600 K, which is beyond the dilute limit, so the figures only show that such disorder is easy.

#### F-poor

|  | 450 K | 600 K | 750 K | 900 K | E_f at 600 K (eV) |
|---|---|---|---|---|---|
| Fermi level (eV) | 1.34 | 1.33 | 1.33 | 1.33 |  |
| Sc-on-Cr antisite at 0 (cm⁻³) | 8.2×10²⁰ | 7.7×10²⁰ | 7.4×10²⁰ | 7.2×10²⁰ | −0.03 |
| S vacancy at 0 (cm⁻³) | 1.8×10¹⁸ | 9.3×10¹⁸ | 2.4×10¹⁹ | 4.6×10¹⁹ | 0.25 |
| Cr-on-Sc antisite at 0 (cm⁻³) | 5.8×10¹⁷ | 3.9×10¹⁸ | 1.2×10¹⁹ | 2.6×10¹⁹ | 0.30 |
| S interstitial at 0 (cm⁻³) | 3.4×10¹⁵ | 8.4×10¹⁶ | 5.7×10¹⁷ | 2.1×10¹⁸ | 0.50 |
| Sc-on-Ca antisite at +1 (cm⁻³) | 4.3×10¹⁴ | 1.9×10¹⁶ | 1.8×10¹⁷ | 8.2×10¹⁷ | 0.57 |
| F interstitial at −1 (cm⁻³) | 3.9×10¹⁴ | 1.6×10¹⁶ | 1.4×10¹⁷ | 6.2×10¹⁷ | 0.58 |
| Ca-on-Sc antisite at −1 (cm⁻³) | 4.0×10¹³ | 2.9×10¹⁵ | 3.7×10¹⁶ | 2.0×10¹⁷ | 0.67 |
| Cr-on-Ca antisite at 0 (cm⁻³) | 2.9×10⁹ | 2.3×10¹² | 1.3×10¹⁴ | 1.9×10¹⁵ | 1.04 |
| Ca-on-Cr antisite at −1 (cm⁻³) | 2.2×10⁸ | 3.2×10¹¹ | 2.5×10¹³ | 4.6×10¹⁴ | 1.14 |
| F vacancy at +1 (cm⁻³) | 8.5×10⁷ | 1.7×10¹¹ | 1.7×10¹³ | 3.6×10¹⁴ | 1.17 |
| Sc-on-Cr antisite at −1 (cm⁻³) | 4.8×10⁷ | 8.8×10¹⁰ | 7.9×10¹² | 1.6×10¹⁴ | 1.16 |
| S vacancy at −1 (cm⁻³) | 2.0×10⁷ | 5.3×10¹⁰ | 5.9×10¹² | 1.4×10¹⁴ | 1.23 |
| S-on-F antisite at −1 (cm⁻³) | 1.5×10⁷ | 4.4×10¹⁰ | 5.1×10¹² | 1.2×10¹⁴ | 1.24 |
| Ca vacancy at −2 (cm⁻³) | 2.6×10⁵ | 2.0×10⁹ | 4.1×10¹¹ | 1.4×10¹³ | 1.40 |
| Free holes (cm⁻³) | 7.9×10⁵ | 7.0×10⁹ | 1.8×10¹² | 7.6×10¹³ |  |
| Free electrons (cm⁻³) | 8.5×10⁶ | 4.7×10¹⁰ | 8.8×10¹² | 3.0×10¹⁴ |  |
| Fermi level after cooling to 300 K (eV) | 1.65 | 1.77 | 1.91 | 1.99 |  |
| Free holes after cooling (cm⁻³) | under 1 | under 1 | under 1 | under 1 |  |
| Free electrons after cooling (cm⁻³) | 6.1×10⁴ | 7.8×10⁶ | 1.4×10⁹ | 3.1×10¹⁰ |  |

The neutrality was solved again 300 times, with each formation energy drawn independently from its error bar. The middle 68% of those put the Fermi level at 600 K at 1.31 to 1.35 eV and the Sc-on-Cr antisite at 0 at 7.2×10²⁰ to 8.3×10²⁰ cm⁻³, and after cooling gave under 1 free holes and 3.7×10⁴ to 1.7×10⁸ free electrons per cm³.

When F-poor, the Sc-on-Cr antisite at 0 fills 63% of the sites equivalent to its own at 600 K, which is beyond the dilute limit, so the figures only show that such disorder is easy.

In cooling, each kind of defect keeps the number that it had when hot, and only its charge changes.

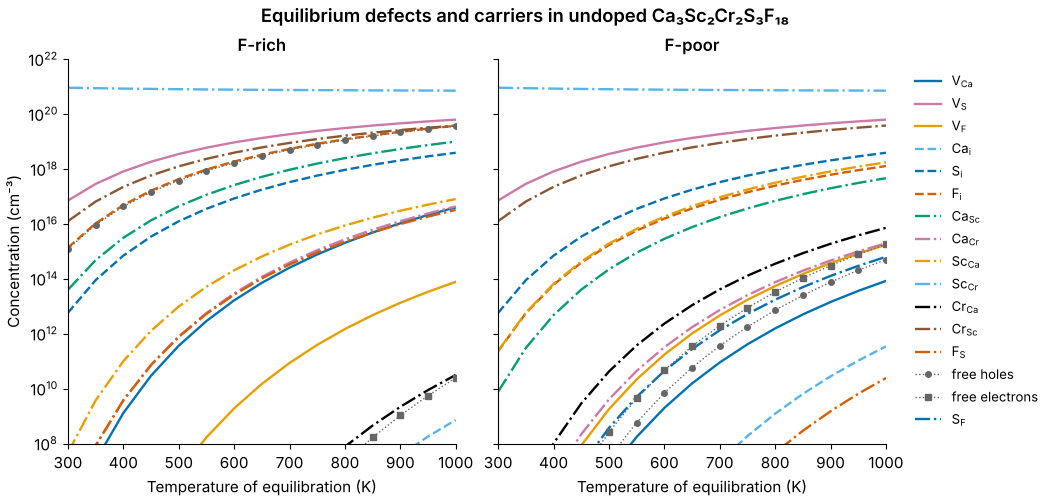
The concentrations of defects, summed over their charge states, and of carriers, if the crystal reaches equilibrium at each temperature. The formation energies and chemical potentials are those at 0 K. Two defects that compensate each other have nearly the same curve, so one can hide the other. What stays below the axis is left out.

#### With the masses of the whole bands

The calculation of the carriers' transport fitted the whole of its own r²SCAN+U bands, and gave density-of-states masses at 300 K of 5.05 for holes and 5.16 for electrons. Such masses change with the temperature, but held at those values they make 2(2πmkT/h²)^(3/2) at 600 K 8.1×10²⁰ and 8.3×10²⁰ cm⁻³. Solving the neutrality again with them shows how much the masses matter.

| Condition | Fermi level at 600 K (eV) | Free holes (cm⁻³) | Free electrons (cm⁻³) | Holes after cooling (cm⁻³) | Electrons after cooling (cm⁻³) |
|---|---|---|---|---|---|
| F-rich | 0.33 | 1.4×10¹⁸ | 5.3×10¹ | 2.6×10¹⁷ | under 1 |
| F-poor | 1.33 | 5.1×10⁹ | 1.5×10¹⁰ | under 1 | 5.1×10⁴ |

Everything else here keeps the masses at the edges.

#### Every corner

The two conditions needn't be the extremes for the carriers, so here is the equilibrium at 600 K at each corner of the chemical potentials, in the order of their table.

| Δμ (eV) | Fermi level (eV) | Commonest defect (cm⁻³) | Holes after cooling (cm⁻³) | Electrons after cooling (cm⁻³) |
|---|---|---|---|---|
| −8.35 −10.35 −7.70 0.06 −2.13 | 0.33 | Sc-on-Cr antisite at 0, 5.8×10²⁰ | 3.9×10¹⁷ | under 1 |
| −8.35 −10.32 −7.73 0.06 −2.13 | 0.34 | Sc-on-Cr antisite at 0, 9.4×10²⁰ | 2.6×10¹⁷ | under 1 |
| −5.87 −6.61 −4.02 0.06 −3.36 | 1.35 | Sc-on-Cr antisite at 0, 9.4×10²⁰ | under 1 | 1.2×10⁸ |
| −5.90 −6.68 −4.02 0.06 −3.35 | 1.32 | Sc-on-Cr antisite at 0, 5.8×10²⁰ | under 1 | 2.8×10⁴ |

### Limits on doping

Doping moves the Fermi level towards a band, which makes the defects of opposite sign cheaper, and it stops where one of them costs nothing. Each limit is taken at the point of the chemical potentials' region that favours it most, which a linear programme finds, and which can lie between corners. For p-type doping that is Δμ = −8.35 eV for Ca, −10.35 eV for Sc, −7.70 eV for Cr, 0.06 eV for S and −2.13 eV for F. For n-type doping that is Δμ = −5.87 eV for Ca, −6.61 eV for Sc, −4.02 eV for Cr, 0.06 eV for S and −3.36 eV for F. No native donor forbids p-type doping under the best conditions: the first, the S vacancy at +1, would cost nothing only with the Fermi level 0.39 eV inside the band. Even under the best conditions for n-type doping, the F interstitial at −1 costs nothing once the Fermi level rises to 1.92 eV, which is 0.69 eV short of the conduction band. This says nothing of whether a suitable dopant exists.

### Limits

The supercell has 112 atoms. In 224 atoms the energy changed by +0.02 eV for the Sc-on-Cr antisite at 0 and +0.05 eV for the S vacancy at 0. Each kind was calculated on one site, from one start for each charge, except for the few that were started again, where the lowest corrected formation energy counts. Clusters and impurities are left out, so the commonest defect is only that among defects of single atoms. The crystal has covalent S–S bonds, so a defect of a whole bonded group, which wasn't tried, could be cheaper. The diagrams, the sets and the equilibrium lack the Ca interstitial at +1, Ca interstitial at 0, Ca-on-Cr antisite at −4, Sc-on-Ca antisite at 0, Cr vacancy at −6, Cr vacancy at −5, Cr-on-Ca antisite at −1 and F vacancy at −1, for which no run reached a usable energy. In 6 of the states that count the energy had nearly stopped falling, but a force of over 0.1 eV/Å was left. The error bars cover the k-points, the charge correction and the unfinished relaxation, and leave out the cell's size, the functional and any lower minimum that no start found. The gap of 2.61 eV is that of r²SCAN+rVV10+U, against 3.44 eV in HSE06, and the free carriers and doping limits depend on it. Charges beyond those listed weren't tried. Semilocal DFT tends to bind holes on anions too weakly. The filling of the shells with U wasn't controlled, so part of an energy's change with k may be a change of filling. Spin–orbit coupling is left out. The balance between an ion's charges, and so the levels and chemical potentials, depends on U. The ions' moments start parallel. A Hubbard term is added, with U − J = 2.5 eV on the d shell of Cr (fitted so that the shell has HSE06's moment), in the crystal and in every phase that holds that element.

The Cr interstitial at +4 left a hole in a band, so it's probably at +3, for which there is no usable energy, and cheaper than the state listed at +6; its levels, formation energy and effect on the carriers are therefore probably wrong.

## Optical transitions of the defects in polymorph F1 of Ca₃Sc₂Cr₂S₃F₁₈

Light moves an electron faster than the atoms can follow. So a defect absorbs at its level's distance from a band plus the energy by which its new charge then relaxes, and emits at that distance less the relaxation of its old one. Each of those relaxation energies needs one charge calculated with the atoms where the other charge had left them.

The supercell of 112 atoms, the settings of VASP's r²SCAN+rVV10+U, the formation energy and the crystal's chemical potentials are those of the native point defects. There the perfect cell's energy was −961.1503 eV, and the band edges gave E_v = 1.318 eV and a gap of 2.61 eV.

In such a cell the atoms screen the old charge q′, and only the electrons screen the new one, q. A unit charge's images cost 0.6967 eV with the electronic permittivity (as DFT gave it for the dielectric response, with principal values of 2.35, 2.44 and 2.83) and 0.2726 eV with the static one, so the relaxed atoms hold a charge p = −q′(1 − 0.2726/0.6967). After Gake, Kumagai, Freysoldt and Oba, the correction is then the old charge's own, less 0.6967(q′ + p)², plus 0.6967(q + p)², less (q + p)C + (q − q′)C′. C is the constant by which the sudden change of potential at the far atoms differs from a point charge's, and C′ is the old charge's such constant, from its table. That point charge is put on the atom with the largest share of the orbital, if that is over a quarter, and otherwise on the defect. A transition's error bar has those two constants' scatter and the two states' change with k. Levels in the gap were taken with common defects first. The list needn't be complete, and some of its defects may be rare.

### The Sc-on-Cr antisite (0/−1)

Among the native defects, the two relaxed states gave these values.

| State | E_defect − E_perfect (eV) | Far atoms' constant (V) | E_corr (eV) | E_f against the pure elements, at E_F = 0 (eV) |
|---|---|---|---|---|
| Sc-on-Cr antisite at 0 | −1.946 | 0.000 | 0.000 | −2.65 |
| Sc-on-Cr antisite at −1 | 1.687 | −0.071 | 0.202 | −0.13 |

At charge 0, with the atoms of charge −1, VASP ended with these iterations and levels, in eV.

```
       N       E                     dE             d eps       ncg     rms          rms(c)
...
DAV:  22    -0.961616738252E+03    0.18262E-02   -0.73394E-03  2744   0.355E-01    0.183E+00
DAV:  23    -0.961614528278E+03    0.22100E-02   -0.75792E-03  2816   0.296E-01    0.984E-01
DAV:  24    -0.961617260519E+03   -0.27322E-02   -0.49105E-03  1944   0.244E-01    0.155E+00
DAV:  25    -0.961616920055E+03    0.34046E-03   -0.59788E-03  1928   0.187E-01    0.673E-01
DAV:  26    -0.961617858067E+03   -0.93801E-03   -0.14432E-03  1504   0.102E-01    0.207E-01
DAV:  27    -0.961618017840E+03   -0.15977E-03   -0.32113E-04  1160   0.706E-02
   1 F= -.96161802E+03 E0= -.96161622E+03  d E =-.359619E-02  mag=    21.0000

  free  energy   TOTEN  =      -961.61801784 eV
  energy  without entropy=     -961.61442165  energy(sigma->0) =     -961.61621974

 spin component 1
 k-point     1 :       0.1880    0.2700    0.2080
  band No.  band energies     occupation
    452       0.5348      1.00000
    453       0.8101      1.00000
    454       0.8926      1.00000
    455       0.9896      1.00000
    456       1.1660      1.00000
    457       1.2813      0.93477
    458       1.3241      0.06523
    459       2.3922      0.00000
    460       4.0026      0.00000
    461       4.0397      0.00000
    462       4.1344      0.00000
    463       4.1767      0.00000
 spin component 2
 k-point     1 :       0.1880    0.2700    0.2080
  band No.  band energies     occupation
    431       0.5083      1.00000
    432       0.7799      1.00000
    433       0.8782      1.00000
    434       0.9593      1.00000
    435       1.1524      1.00000
    436       1.2389      1.00000
    437       3.5442      0.00000
    438       3.7352      0.00000
    439       3.8498      0.00000
    440       4.0242      0.00000
    441       4.0917      0.00000
    442       4.3675      0.00000
```

This single point took 13 min of wall time on 16 CPU cores. Its potentials at the atoms were these, and are compared with those of the old charge's relaxed cell. Its atoms are F 1 to 72, S 73 to 84, Ca 85 to 96, Sc 97 to 105 and Cr 106 to 112.

```
       1 -81.5880       2 -81.7746       3 -81.1674       4 -82.4124       5 -82.6214
       6 -81.6703       7 -83.0693       8 -82.8862       9 -81.5488      10 -81.3265
      11 -82.9247      12 -81.9078      13 -81.3917      14 -81.9228      15 -82.1105
      16 -81.5702      17 -81.9841      18 -82.0861      19 -81.9842      20 -81.8470
      21 -81.7418      22 -81.6292      23 -82.1745      24 -81.8112      25 -81.7592
      26 -81.5193      27 -82.5076      28 -81.9635      29 -81.7593      30 -83.0564
      31 -81.5736      32 -82.3282      33 -81.5058      34 -81.4306      35 -81.9004
      36 -82.3662      37 -81.7115      38 -81.6395      39 -81.1760      40 -82.4959
      41 -82.4358      42 -81.8207      43 -82.3142      44 -83.0712      45 -81.3555
      46 -81.3302      47 -82.0715      48 -81.6220      49 -82.4223      50 -81.8623
      51 -81.8668      52 -81.7123      53 -82.0129      54 -82.0556      55 -81.9434
      56 -81.7124      57 -81.9132      58 -81.6093      59 -82.0895      60 -81.8234
      61 -81.8390      62 -81.4421      63 -83.0217      64 -81.7044      65 -81.7244
      66 -82.6111      67 -81.2217      68 -82.2930      69 -81.4989      70 -81.6716
      71 -81.6416      72 -82.2366      73 -93.3417      74 -93.1869      75 -93.1597
      76 -93.1452      77 -93.2929      78 -93.1837      79 -93.2965      80 -93.1665
      81 -93.2406      82 -93.1220      83 -93.2489      84 -93.2158      85 -49.8897
      86 -49.7447      87 -49.6284      88 -50.4406      89 -50.2936      90 -50.0883
      91 -49.6677      92 -49.8876      93 -49.5020      94 -50.2638      95 -50.1443
      96 -50.3344      97 -53.3546      98 -53.2898      99 -53.5383     100 -53.7408
     101 -53.0278     102 -53.3616     103 -53.3851     104 -53.5665     105 -53.4977
     106-160.8731     107-159.8850     108-162.1663     109-159.9692     110-160.7864
     111-159.8819     112-160.5205
```

Here p = 0.609, and C = 0.048 V with a scatter of 0.051 V, so the correction is 0.202 − 0.6967 × (−0.391)² + 0.6967 × (0.609)² − (0.609)(0.048) − (+1)(−0.071) = +0.395 eV. Charge 0 then relaxes by (−961.6162 + (0.395)) − (−963.0960 + (0.000)) = 1.87 eV.

At charge −1, with the atoms of charge 0, VASP ended with these iterations and levels, in eV.

```
       N       E                     dE             d eps       ncg     rms          rms(c)
...
DAV:  22    -0.958921303735E+03   -0.23582E-02   -0.12063E-02  2544   0.239E-01    0.100E+00
DAV:  23    -0.958923588466E+03   -0.22847E-02   -0.12181E-02  2816   0.250E-01    0.775E-01
DAV:  24    -0.958924508013E+03   -0.91955E-03   -0.65758E-03  2328   0.165E-01    0.442E-01
DAV:  25    -0.958925299689E+03   -0.79168E-03   -0.33603E-03  1384   0.145E-01    0.251E-01
DAV:  26    -0.958925740034E+03   -0.44035E-03   -0.31734E-03  1808   0.112E-01    0.403E-01
DAV:  27    -0.958925873984E+03   -0.13395E-03   -0.14259E-03  1136   0.877E-02
   1 F= -.95892587E+03 E0= -.95892112E+03  d E =-.950703E-02  mag=    22.0000

  free  energy   TOTEN  =      -958.92587398 eV
  energy  without entropy=     -958.91636695  energy(sigma->0) =     -958.92112047

 spin component 1
 k-point     1 :       0.1880    0.2700    0.2080
  band No.  band energies     occupation
    453       0.8349      1.00000
    454       0.8979      1.00000
    455       0.9504      1.00000
    456       1.1620      1.00000
    457       1.2778      1.00000
    458       4.3093      0.72085
    459       4.3258      0.27915
    460       4.4084      0.00000
    461       4.5359      0.00000
    462       4.6192      0.00000
    463       4.7293      0.00000
    464       4.7948      0.00000
 spin component 2
 k-point     1 :       0.1880    0.2700    0.2080
  band No.  band energies     occupation
    431       0.5277      1.00000
    432       0.8438      1.00000
    433       0.9210      1.00000
    434       0.9653      1.00000
    435       1.1809      1.00000
    436       1.2798      1.00000
    437       4.4431      0.00000
    438       4.6915      0.00000
    439       4.8196      0.00000
    440       4.8713      0.00000
    441       5.0885      0.00000
    442       5.2535      0.00000
```

This single point took 15 min of wall time on 16 CPU cores. Its potentials at the atoms were these, and are compared with those of the old charge's relaxed cell. Its atoms are F 1 to 72, S 73 to 84, Ca 85 to 96, Sc 97 to 105 and Cr 106 to 112.

```
       1 -81.7854       2 -81.8603       3 -81.4375       4 -82.1656       5 -82.0256
       6 -82.0174       7 -81.9201       8 -82.4862       9 -81.8975      10 -81.6259
      11 -81.8130      12 -81.7995      13 -81.1316      14 -82.0854      15 -81.9652
      16 -81.8247      17 -82.1392      18 -82.2238      19 -82.0629      20 -81.9947
      21 -81.9769      22 -81.9092      23 -82.2455      24 -82.0494      25 -82.0551
      26 -81.6322      27 -81.8614      28 -82.0548      29 -82.0677      30 -81.9492
      31 -81.9193      32 -82.0066      33 -81.8429      34 -81.7619      35 -81.9461
      36 -81.7904      37 -81.8084      38 -81.8453      39 -81.4252      40 -82.1261
      41 -82.0821      42 -82.1203      43 -81.9515      44 -82.4256      45 -81.7069
      46 -81.6833      47 -81.8270      48 -81.8036      49 -81.1610      50 -82.0982
      51 -81.9351      52 -81.8453      53 -82.1386      54 -82.2451      55 -82.0515
      56 -82.0042      57 -81.9992      58 -81.8628      59 -82.3036      60 -81.9895
      61 -82.0861      62 -81.6962      63 -81.8697      64 -82.0283      65 -82.0224
      66 -81.9991      67 -81.6897      68 -82.0565      69 -81.7960      70 -81.8688
      71 -81.9261      72 -81.8086      73 -93.2021      74 -93.1491      75 -93.0967
      76 -93.0583      77 -93.1726      78 -93.1387      79 -93.2195      80 -93.1332
      81 -93.1055      82 -93.0801      83 -93.1854      84 -93.1500      85 -49.9985
      86 -50.0459      87 -49.9094      88 -50.3902      89 -50.5079      90 -50.0825
      91 -50.0191      92 -50.0026      93 -49.8791      94 -50.3706      95 -50.4774
      96 -50.0672      97 -53.5740      98 -53.4685      99 -53.4875     100 -53.5982
     101 -53.3659     102 -53.5774     103 -53.5027     104 -53.5011     105 -53.5971
     106-159.5469     107-160.1328     108-159.1387     109-160.2388     110-159.6364
     111-160.1120     112-159.2107
```

Here p = 0.000, and C = −0.413 V with a scatter of 0.418 V, so the correction is 0.000 − 0.6967 × (0.000)² + 0.6967 × (−1.000)² − (−1.000)(−0.413) − (−1)(0.000) = +0.284 eV. Charge −1 then relaxes by (−958.9211 + (0.284)) − (−959.4632 + (0.202)) = 0.62 eV. At these atoms the electron is spread widely enough to count as a band's, so the defect's own relaxation energy may be larger than this.

The level is the difference of the two formation energies, −0.13 − (−2.65) = 2.52 eV above the valence band. At charge −1 an electron is on a host Cr 6.7 Å away. A carrier spread out at the other charge's atoms, so the marked energies may be only bounds, with no band shape.

| The carrier comes from or goes to the | Zero-phonon line (eV) | Absorption (eV) | Emission (eV) | Width at 300 K (eV) |
|---|---|---|---|---|
| conduction band | 2.61 − 2.52 = 0.10 | 0.10 + 1.87 = 1.97 ± 0.14 | 0.10 − 0.62 = −0.53 ± 0.42 or less (so no light) |  |
| valence band | 2.52 | 2.52 + 0.62 = 3.14 ± 0.42 or more | 2.52 − 1.87 = 0.64 ± 0.14 |  |

### The S vacancy (0/−1)

Among the native defects, the two relaxed states gave these values.

| State | E_defect − E_perfect (eV) | Far atoms' constant (V) | E_corr (eV) | E_f against the pure elements, at E_F = 0 (eV) |
|---|---|---|---|---|
| S vacancy at 0 | 8.075 | 0.000 | 0.000 | 0.20 |
| S vacancy at −1 | 11.313 | 0.121 | 0.393 | 2.51 |

At charge 0, with the atoms of charge −1, VASP ended with these iterations and levels, in eV.

```
       N       E                     dE             d eps       ncg     rms          rms(c)
...
DAV:  15    -0.951994533999E+03    0.45434E-02   -0.51338E-02  3432   0.569E-01    0.629E-01
DAV:  16    -0.951988912753E+03    0.56212E-02   -0.14392E-02  3392   0.378E-01    0.422E-01
DAV:  17    -0.951982188196E+03    0.67246E-02   -0.18067E-02  2672   0.483E-01    0.282E-01
DAV:  18    -0.951981726852E+03    0.46134E-03   -0.16472E-02  2928   0.326E-01    0.244E-01
DAV:  19    -0.951981383637E+03    0.34322E-03   -0.43284E-03  2632   0.183E-01    0.205E-01
DAV:  20    -0.951981490464E+03   -0.10683E-03   -0.18577E-03  1640   0.121E-01
   1 F= -.95198149E+03 E0= -.95198149E+03  d E =-.512623E-19  mag=    23.9999

  free  energy   TOTEN  =      -951.98149046 eV
  energy  without entropy=     -951.98149046  energy(sigma->0) =     -951.98149046

 spin component 1
 k-point     1 :       0.1880    0.2700    0.2080
  band No.  band energies     occupation
    452       0.0100      1.00000
    453       0.2489      1.00000
    454       0.5029      1.00000
    455       0.6523      1.00000
    456       0.7903      1.00000
    457       0.9568      1.00000
    458       1.7887      0.00000
    459       3.9172      0.00000
    460       3.9520      0.00000
    461       4.0714      0.00000
    462       4.1929      0.00000
    463       4.2213      0.00000
 spin component 2
 k-point     1 :       0.1880    0.2700    0.2080
  band No.  band energies     occupation
    428      -0.0437      1.00000
    429       0.2357      1.00000
    430       0.4943      1.00000
    431       0.6346      1.00000
    432       0.7755      1.00000
    433       0.9405      1.00000
    434       1.8285      0.00000
    435       3.9420      0.00000
    436       4.1709      0.00000
    437       4.5538      0.00000
    438       4.8517      0.00000
    439       4.9632      0.00000
```

This single point took 13 min of wall time on 16 CPU cores. Its potentials at the atoms were these, and are compared with those of the old charge's relaxed cell. Its atoms are F 1 to 72, S 73 to 83, Ca 84 to 95, Sc 96 to 103 and Cr 104 to 111.

```
       1 -81.6886       2 -81.6903       3 -81.4381       4 -82.6095       5 -82.2654
       6 -81.9205       7 -82.3043       8 -82.8055       9 -81.6743      10 -81.4979
      11 -82.0965      12 -82.0213      13 -81.5011      14 -82.0073      15 -82.1641
      16 -81.6882      17 -82.2545      18 -82.4226      19 -82.0839      20 -82.0752
      21 -82.0761      22 -81.8950      23 -82.2365      24 -81.7763      25 -82.0305
      26 -81.5416      27 -82.5052      28 -81.8609      29 -81.9604      30 -82.5929
      31 -81.6678      32 -82.3107      33 -81.5640      34 -81.6199      35 -81.7888
      36 -81.9473      37 -81.6953      38 -81.7180      39 -81.4683      40 -82.3465
      41 -82.3693      42 -81.8424      43 -82.2674      44 -82.7866      45 -81.6909
      46 -81.5685      47 -82.1750      48 -81.9179      49 -81.4605      50 -82.0827
      51 -82.0368      52 -81.7429      53 -82.3044      54 -82.2823      55 -82.1170
      56 -81.9160      57 -81.9290      58 -81.8024      59 -82.2343      60 -81.8306
      61 -81.9563      62 -81.4874      63 -82.5437      64 -81.9941      65 -81.8549
      66 -82.7137      67 -81.7081      68 -82.4387      69 -81.5681      70 -81.6524
      71 -81.7647      72 -82.1507      73 -93.6938      74 -93.3270      75 -93.5698
      76 -93.8889      77 -93.7431      78 -94.2748      79 -93.5390      80 -93.5379
      81 -93.5533      82 -93.5654      83 -93.4555      84 -49.9413      85 -49.8806
      86 -49.6303      87 -50.4770      88 -50.4222      89 -50.2340      90 -50.0555
      91 -49.8847      92 -49.7335      93 -50.3790      94 -50.5323      95 -50.3195
      96 -53.5303      97 -53.5426      98 -53.5228      99 -53.6567     100 -53.6241
     101 -53.4888     102 -53.5549     103 -53.6621     104-160.1838     105-160.6425
     106-160.0488     107-160.5330     108-160.1404     109-160.7407     110-160.0333
     111-160.5817
```

Here p = 0.609, and C = 0.067 V with a scatter of 0.074 V, so the correction is 0.393 − 0.6967 × (−0.391)² + 0.6967 × (0.609)² − (0.609)(0.067) − (+1)(0.121) = +0.384 eV. Charge 0 then relaxes by (−951.9815 + (0.384)) − (−953.0753 + (0.000)) = 1.48 eV.

At charge −1, with the atoms of charge 0, VASP ended with these iterations and levels, in eV.

```
       N       E                     dE             d eps       ncg     rms          rms(c)
...
DAV:  17    -0.948754546865E+03   -0.15653E-02   -0.12868E-02  3152   0.300E-01    0.271E-01
DAV:  18    -0.948755135991E+03   -0.58913E-03   -0.66158E-03  2536   0.176E-01    0.180E-01
DAV:  19    -0.948755960674E+03   -0.82468E-03   -0.34556E-03  1776   0.148E-01    0.127E-01
DAV:  20    -0.948756528244E+03   -0.56757E-03   -0.27276E-03  1880   0.126E-01    0.102E-01
DAV:  21    -0.948756873372E+03   -0.34513E-03   -0.10765E-03  1136   0.949E-02    0.706E-02
DAV:  22    -0.948757005108E+03   -0.13174E-03   -0.75624E-04  1128   0.868E-02
   1 F= -.94875701E+03 E0= -.94875701E+03  d E =-.217559E-07  mag=    22.9999

  free  energy   TOTEN  =      -948.75700511 eV
  energy  without entropy=     -948.75700509  energy(sigma->0) =     -948.75700510

 spin component 1
 k-point     1 :       0.1880    0.2700    0.2080
  band No.  band energies     occupation
    452       0.8250      1.00000
    453       0.9855      1.00000
    454       1.1966      1.00000
    455       1.3598      1.00000
    456       1.6815      1.00000
    457       2.2032      1.00000
    458       3.6559      0.00000
    459       3.8289      0.00000
    460       4.0695      0.00000
    461       4.1097      0.00000
    462       4.1210      0.00000
    463       4.2486      0.00000
 spin component 2
 k-point     1 :       0.1880    0.2700    0.2080
  band No.  band energies     occupation
    429       0.8946      1.00000
    430       1.1249      1.00000
    431       1.3014      1.00000
    432       1.5945      1.00000
    433       2.1063      1.00000
    434       4.5593      1.00000
    435       4.7044      0.00000
    436       4.7259      0.00000
    437       4.8533      0.00000
    438       4.8749      0.00000
    439       4.8868      0.00000
    440       4.9182      0.00000
```

This single point took 11 min of wall time on 16 CPU cores. Its potentials at the atoms were these, and are compared with those of the old charge's relaxed cell. Its atoms are F 1 to 72, S 73 to 83, Ca 84 to 95, Sc 96 to 103 and Cr 104 to 111.

```
       1 -82.1206       2 -82.0894       3 -81.2875       4 -82.4091       5 -82.6552
       6 -82.2188       7 -82.5981       8 -83.1832       9 -81.9482      10 -81.4529
      11 -82.3899      12 -81.8426      13 -81.8480      14 -82.2101      15 -82.0407
      16 -82.0501      17 -82.1347      18 -82.3026      19 -82.1632      20 -81.9525
      21 -82.0121      22 -81.8161      23 -82.5497      24 -82.0529      25 -82.0321
      26 -81.7853      27 -82.7254      28 -82.2344      29 -81.9644      30 -82.8455
      31 -81.9894      32 -82.3208      33 -81.9183      34 -81.9115      35 -82.0493
      36 -82.3093      37 -82.0724      38 -82.0466      39 -81.2613      40 -82.4149
      41 -82.6617      42 -82.1373      43 -82.5873      44 -83.1387      45 -81.9693
      46 -81.6003      47 -82.4216      48 -81.9435      49 -81.8719      50 -82.2776
      51 -82.1255      52 -82.0138      53 -82.2091      54 -82.3561      55 -82.2248
      56 -82.0617      57 -82.0942      58 -81.9277      59 -82.5567      60 -82.0612
      61 -82.0303      62 -81.8372      63 -82.7262      64 -82.1789      65 -81.9636
      66 -82.8681      67 -81.9805      68 -82.3323      69 -81.9278      70 -81.9241
      71 -82.1179      72 -82.3994      73 -92.7622      74 -92.2269      75 -92.3061
      76 -92.5822      77 -92.5105      78 -92.9017      79 -92.8647      80 -92.6592
      81 -92.7682      82 -92.6766      83 -92.7565      84 -50.1345      85 -50.2628
      86 -50.0515      87 -50.3561      88 -50.5338      89 -50.2752      90 -50.1794
      91 -50.2773      92 -50.0180      93 -50.6003      94 -50.5889      95 -50.3256
      96 -53.7274      97 -53.6307      98 -53.9359      99 -53.7838     100 -53.7428
     101 -53.7194     102 -53.8438     103 -53.8520     104-160.3512     105-160.8707
     106-160.1343     107-160.8417     108-160.3413     109-160.8374     110-160.1359
     111-160.8741
```

Here p = 0.000, and C = −0.100 V with a scatter of 0.137 V, so the correction is 0.000 − 0.6967 × (0.000)² + 0.6967 × (−1.000)² − (−1.000)(−0.100) − (−1)(0.000) = +0.596 eV. Charge −1 then relaxes by (−948.7570 + (0.596)) − (−949.8369 + (0.393)) = 1.28 eV. At these atoms the electron is spread widely enough to count as a band's, so the defect's own relaxation energy may be larger than this.

The level is the difference of the two formation energies, 2.51 − (0.20) = 2.31 eV above the valence band. A carrier spread out at the other charge's atoms, so the marked energies may be only bounds, with no band shape.

| The carrier comes from or goes to the | Zero-phonon line (eV) | Absorption (eV) | Emission (eV) | Width at 300 K (eV) |
|---|---|---|---|---|
| conduction band | 2.61 − 2.31 = 0.30 | 0.30 + 1.48 = 1.78 ± 0.07 | 0.30 − 1.28 = −0.98 ± 0.14 or less (so no light) |  |
| valence band | 2.31 | 2.31 + 1.28 = 3.60 ± 0.14 or more | 2.31 − 1.48 = 0.84 ± 0.07 |  |

### The Cr-on-Sc antisite (0/−1)

Among the native defects, the two relaxed states gave these values.

| State | E_defect − E_perfect (eV) | Far atoms' constant (V) | E_corr (eV) | E_f against the pure elements, at E_F = 0 (eV) |
|---|---|---|---|---|
| Cr-on-Sc antisite at 0 | 2.216 | 0.000 | 0.000 | 2.92 |
| Cr-on-Sc antisite at −1 | 5.786 | −0.037 | 0.236 | 5.41 |

At charge 0, with the atoms of charge −1, VASP ended with these iterations and levels, in eV.

```
       N       E                     dE             d eps       ncg     rms          rms(c)
...
DAV:  20    -0.957451641665E+03   -0.57266E-02   -0.10038E-02  3120   0.376E-01    0.227E+00
DAV:  21    -0.957454542488E+03   -0.29008E-02   -0.58289E-03  2960   0.315E-01    0.193E+00
DAV:  22    -0.957455579875E+03   -0.10374E-02   -0.85431E-03  2752   0.436E-01    0.109E+00
DAV:  23    -0.957458300841E+03   -0.27210E-02   -0.12143E-02  3048   0.319E-01    0.202E-01
DAV:  24    -0.957459891309E+03   -0.15905E-02   -0.26032E-03  2024   0.130E-01    0.144E-01
DAV:  25    -0.957459891034E+03    0.27499E-06   -0.28960E-04  1256   0.685E-02
   1 F= -.95745989E+03 E0= -.95745925E+03  d E =-.127306E-02  mag=    27.0000

  free  energy   TOTEN  =      -957.45989103 eV
  energy  without entropy=     -957.45861797  energy(sigma->0) =     -957.45925450

 spin component 1
 k-point     1 :       0.1880    0.2700    0.2080
  band No.  band energies     occupation
    458       0.5264      1.00000
    459       0.8339      1.00000
    460       0.8871      1.00000
    461       0.9404      1.00000
    462       1.1618      1.00000
    463       1.2654      0.98165
    464       1.3245      0.01835
    465       2.4554      0.00000
    466       3.9903      0.00000
    467       4.1780      0.00000
    468       4.2457      0.00000
    469       4.3817      0.00000
 spin component 2
 k-point     1 :       0.1880    0.2700    0.2080
  band No.  band energies     occupation
    431       0.4995      1.00000
    432       0.8049      1.00000
    433       0.8649      1.00000
    434       0.9001      1.00000
    435       1.1406      1.00000
    436       1.2237      1.00000
    437       3.7858      0.00000
    438       4.1497      0.00000
    439       4.1985      0.00000
    440       4.2156      0.00000
    441       4.2696      0.00000
    442       4.3979      0.00000
```

This single point took 11 min of wall time on 16 CPU cores. Its potentials at the atoms were these, and are compared with those of the old charge's relaxed cell. Its atoms are F 1 to 72, S 73 to 84, Ca 85 to 96, Sc 97 to 103 and Cr 104 to 112.

```
       1 -81.5247       2 -81.6072       3 -81.2334       4 -82.1804       5 -82.2129
       6 -81.9167       7 -82.1247       8 -82.6749       9 -81.8274      10 -81.4019
      11 -81.9327      12 -81.6302      13 -81.3285      14 -81.9509      15 -81.8422
      16 -81.5498      17 -82.0869      18 -82.0191      19 -81.8707      20 -81.8051
      21 -81.7243      22 -81.8373      23 -82.0680      24 -82.1647      25 -81.8766
      26 -82.3394      27 -82.4827      28 -81.7685      29 -81.8555      30 -82.5995
      31 -81.8416      32 -82.7604      33 -81.4673      34 -81.3773      35 -81.6588
      36 -82.2595      37 -81.7440      38 -81.6312      39 -81.2028      40 -82.2716
      41 -82.1679      42 -81.7828      43 -82.1446      44 -82.5720      45 -81.4729
      46 -81.3021      47 -82.0456      48 -81.6356      49 -81.2641      50 -81.7818
      51 -81.7915      52 -81.5594      53 -81.9293      54 -82.0153      55 -81.8500
      56 -81.8779      57 -81.7871      58 -81.5564      59 -82.0075      60 -81.7445
      61 -82.4347      62 -81.4516      63 -82.3277      64 -81.6732      65 -81.6467
      66 -82.4753      67 -81.6825      68 -82.0862      69 -82.2601      70 -81.6889
      71 -81.6622      72 -81.9306      73 -93.2828      74 -93.1570      75 -93.1577
      76 -93.1195      77 -93.2479      78 -93.1747      79 -93.3205      80 -93.2427
      81 -93.1950      82 -93.3001      83 -93.3312      84 -93.2470      85 -49.6969
      86 -49.7002      87 -49.6180      88 -50.4811      89 -50.2840      90 -50.0713
      91 -49.7575      92 -49.9340      93 -49.9325      94 -50.2199      95 -50.1883
      96 -49.9460      97 -53.3031      98 -53.3655      99 -53.4506     100 -53.3766
     101 -53.2781     102 -53.3667     103 -53.4391     104-161.9005     105-159.9910
     106-160.7460     107-160.0997     108-160.4002     109-160.2339     110-160.4978
     111-159.8383     112-160.4260
```

Here p = 0.609, and C = 0.046 V with a scatter of 0.049 V, so the correction is 0.236 − 0.6967 × (−0.391)² + 0.6967 × (0.609)² − (0.609)(0.046) − (+1)(−0.037) = +0.396 eV. Charge 0 then relaxes by (−957.4592 + (0.396)) − (−958.9347 + (0.000)) = 1.87 eV.

At charge −1, with the atoms of charge 0, VASP ended with these iterations and levels, in eV.

```
       N       E                     dE             d eps       ncg     rms          rms(c)
...
DAV:  26    -0.954841268483E+03   -0.38965E-03   -0.41872E-03  1208   0.870E-02    0.508E-01
DAV:  27    -0.954841551411E+03   -0.28293E-03   -0.36359E-03  1216   0.948E-02    0.482E-01
DAV:  28    -0.954841830413E+03   -0.27900E-03   -0.32521E-03  1312   0.924E-02    0.559E-01
DAV:  29    -0.954841717963E+03    0.11245E-03   -0.30517E-03  1400   0.114E-01    0.385E-01
DAV:  30    -0.954841967536E+03   -0.24957E-03   -0.18604E-03  1208   0.830E-02    0.444E-01
DAV:  31    -0.954841994638E+03   -0.27102E-04   -0.14546E-03  1144   0.811E-02
   1 F= -.95484199E+03 E0= -.95483929E+03  d E =-.540921E-02  mag=    28.0000

  free  energy   TOTEN  =      -954.84199464 eV
  energy  without entropy=     -954.83658542  energy(sigma->0) =     -954.83929003

 spin component 1
 k-point     1 :       0.1880    0.2700    0.2080
  band No.  band energies     occupation
    459       0.7313      1.00000
    460       0.8221      1.00000
    461       0.8435      1.00000
    462       1.0606      1.00000
    463       1.1652      1.00000
    464       4.2148      0.88867
    465       4.2494      0.10975
    466       4.2738      0.00157
    467       4.4305      0.00000
    468       4.4695      0.00000
    469       4.5336      0.00000
    470       4.6900      0.00000
 spin component 2
 k-point     1 :       0.1880    0.2700    0.2080
  band No.  band energies     occupation
    431       0.4221      1.00000
    432       0.7187      1.00000
    433       0.8048      1.00000
    434       0.8346      1.00000
    435       1.0603      1.00000
    436       1.1585      1.00000
    437       4.2850      0.00000
    438       4.5444      0.00000
    439       4.6897      0.00000
    440       4.7820      0.00000
    441       4.9489      0.00000
    442       5.2021      0.00000
```

This single point took 15 min of wall time on 16 CPU cores. Its potentials at the atoms were these, and are compared with those of the old charge's relaxed cell. Its atoms are F 1 to 72, S 73 to 84, Ca 85 to 96, Sc 97 to 103 and Cr 104 to 112.

```
       1 -81.7622       2 -81.7642       3 -81.3063       4 -82.1780       5 -81.9198
       6 -81.7563       7 -81.9953       8 -82.5011       9 -81.6959      10 -81.4879
      11 -81.8680      12 -81.8509      13 -81.1870      14 -82.0082      15 -81.9816
      16 -81.7566      17 -82.0376      18 -82.2516      19 -82.0644      20 -81.9348
      21 -81.9663      22 -81.7171      23 -82.2358      24 -81.5300      25 -81.6921
      26 -81.4535      27 -81.8862      28 -81.9334      29 -81.7628      30 -81.9884
      31 -81.6795      32 -81.5436      33 -81.7210      34 -81.7250      35 -81.9076
      36 -81.7357      37 -81.7330      38 -81.7542      39 -81.4487      40 -82.0601
      41 -82.0855      42 -81.8497      43 -82.0100      44 -82.5185      45 -81.5394
      46 -81.3538      47 -81.8695      48 -81.8651      49 -81.1431      50 -82.0773
      51 -82.0195      52 -81.7820      53 -82.1606      54 -82.2767      55 -82.0901
      56 -81.8496      57 -81.9168      58 -81.8573      59 -82.3164      60 -81.8503
      61 -81.4254      62 -81.5695      63 -81.9902      64 -81.9664      65 -81.1973
      66 -82.1206      67 -81.5272      68 -82.0725      69 -81.3717      70 -81.5767
      71 -81.9364      72 -81.8543      73 -93.4147      74 -93.3464      75 -93.2678
      76 -93.2745      77 -93.4036      78 -93.3151      79 -93.3613      80 -93.2575
      81 -93.2377      82 -93.1576      83 -93.3369      84 -93.2461      85 -50.0188
      86 -49.9287      87 -49.7919      88 -50.2983      89 -50.4829      90 -50.0900
      91 -50.0820      92 -49.8472      93 -49.6394      94 -50.3731      95 -50.4977
      96 -50.1550      97 -53.4293      98 -53.5009      99 -53.6214     100 -53.6181
     101 -53.5007     102 -53.5568     103 -53.6632     104-159.1214     105-159.5110
     106-159.5657     107-159.8068     108-159.4608     109-159.9733     110-159.8306
     111-160.0944     112-159.4795
```

Here p = 0.000, and C = −0.205 V with a scatter of 0.182 V, so the correction is 0.000 − 0.6967 × (0.000)² + 0.6967 × (−1.000)² − (−1.000)(−0.205) − (−1)(0.000) = +0.491 eV. Charge −1 then relaxes by (−954.8393 + (0.491)) − (−955.3642 + (0.236)) = 0.78 eV. At these atoms the electron is spread widely enough to count as a band's, so the defect's own relaxation energy may be larger than this.

The level is the difference of the two formation energies, 5.41 − (2.92) = 2.49 eV above the valence band. A carrier spread out at the other charge's atoms, so the marked energies may be only bounds, with no band shape.

| The carrier comes from or goes to the | Zero-phonon line (eV) | Absorption (eV) | Emission (eV) | Width at 300 K (eV) |
|---|---|---|---|---|
| conduction band | 2.61 − 2.49 = 0.12 | 0.12 + 1.87 = 2.00 ± 0.05 | 0.12 − 0.78 = −0.66 ± 0.19 or less (so no light) |  |
| valence band | 2.49 | 2.49 + 0.78 = 3.27 ± 0.19 or more | 2.49 − 1.87 = 0.62 ± 0.05 |  |

### The F interstitial (0/−1)

Among the native defects, the two relaxed states gave these values.

| State | E_defect − E_perfect (eV) | Far atoms' constant (V) | E_corr (eV) | E_f against the pure elements, at E_F = 0 (eV) |
|---|---|---|---|---|
| F interstitial at 0 | −4.574 | 0.000 | 0.000 | −1.72 |
| F interstitial at −1 | −3.213 | −0.040 | 0.232 | −1.44 |

At charge 0, with the atoms of charge −1, VASP ended with these iterations and levels, in eV.

```
       N       E                     dE             d eps       ncg     rms          rms(c)
...
DAV:  17    -0.965411789357E+03    0.86664E-02   -0.15953E-02  2696   0.513E-01    0.352E-01
DAV:  18    -0.965410516492E+03    0.12729E-02   -0.18554E-02  2864   0.355E-01    0.240E-01
DAV:  19    -0.965409234493E+03    0.12820E-02   -0.42194E-03  2728   0.230E-01    0.186E-01
DAV:  20    -0.965409103516E+03    0.13098E-03   -0.39455E-03  2400   0.194E-01    0.133E-01
DAV:  21    -0.965409391316E+03   -0.28780E-03   -0.12916E-03  1696   0.112E-01    0.114E-01
DAV:  22    -0.965409458552E+03   -0.67236E-04   -0.33837E-04  1096   0.921E-02
   1 F= -.96540946E+03 E0= -.96540946E+03  d E =-.311925E-05  mag=    25.0000

  free  energy   TOTEN  =      -965.40945855 eV
  energy  without entropy=     -965.40945543  energy(sigma->0) =     -965.40945699

 spin component 1
 k-point     1 :       0.1880    0.2700    0.2080
  band No.  band energies     occupation
    459       0.1134      1.00000
    460       0.1846      1.00000
    461       0.2501      1.00000
    462       0.3567      1.00000
    463       0.4313      1.00000
    464       0.5616      1.00000
    465       3.7507      0.00000
    466       4.0419      0.00000
    467       4.1603      0.00000
    468       4.1917      0.00000
    469       4.3305      0.00000
    470       4.4361      0.00000
 spin component 2
 k-point     1 :       0.1880    0.2700    0.2080
  band No.  band energies     occupation
    434      -0.0905      1.00000
    435       0.0004      1.00000
    436       0.2645      1.00000
    437       0.4032      1.00000
    438       0.4639      1.00000
    439       0.6584      0.99997
    440       0.7729      0.00003
    441       3.7839      0.00000
    442       4.0881      0.00000
    443       4.2124      0.00000
    444       4.3149      0.00000
    445       4.5897      0.00000
```

This single point took 11 min of wall time on 16 CPU cores. Its potentials at the atoms were these, and are compared with those of the old charge's relaxed cell. Its atoms are F 1 to 73, S 74 to 85, Ca 86 to 97, Sc 98 to 105 and Cr 106 to 113.

```
       1 -81.4798       2 -81.5689       3 -81.4190       4 -82.2929       5 -82.1135
       6 -81.7852       7 -81.8988       8 -82.5987       9 -81.6021      10 -81.5506
      11 -81.5701      12 -81.5893      13 -81.2902      14 -81.8188      15 -81.7215
      16 -81.5517      17 -81.8555      18 -82.0664      19 -81.7388      20 -81.4532
      21 -81.8394      22 -81.4088      23 -82.0989      24 -81.6709      25 -81.9872
      26 -81.1363      27 -82.3390      28 -81.7008      29 -81.8639      30 -82.3534
      31 -81.5977      32 -82.2209      33 -81.4304      34 -81.2703      35 -81.5368
      36 -81.6398      37 -81.4663      38 -81.4935      39 -81.2920      40 -82.3083
      41 -82.0612      42 -81.8283      43 -82.0923      44 -82.3724      45 -81.6479
      46 -81.5519      47 -81.9637      48 -81.6816      49 -81.2007      50 -81.9053
      51 -81.7073      52 -81.5625      53 -81.7371      54 -82.1719      55 -81.7128
      56 -81.6949      57 -81.8525      58 -81.4560      59 -82.0178      60 -81.6453
      61 -81.8969      62 -81.4381      63 -82.2706      64 -81.6687      65 -81.8586
      66 -82.4838      67 -81.5450      68 -82.2245      69 -81.4284      70 -81.4115
      71 -81.5937      72 -81.6754      73 -79.7318      74 -93.9832      75 -93.9622
      76 -93.9069      77 -94.2482      78 -93.9935      79 -93.8961      80 -93.8078
      81 -93.9073      82 -93.9491      83 -94.1257      84 -93.9301      85 -93.9970
      86 -49.8561      87 -49.6552      88 -49.4795      89 -49.5586      90 -50.2930
      91 -49.9495      92 -49.8129      93 -49.6462      94 -49.3348      95 -50.0597
      96 -50.1688      97 -49.4678      98 -53.3492      99 -53.2593     100 -53.2959
     101 -53.3452     102 -53.5487     103 -53.3599     104 -53.3377     105 -53.4204
     106-160.1081     107-160.4371     108-159.8146     109-160.1481     110-160.1165
     111-160.4652     112-159.7528     113-160.3458
```

Here p = 0.609, and C = 0.125 V with a scatter of 0.210 V, so the correction is 0.232 − 0.6967 × (−0.391)² + 0.6967 × (0.609)² − (0.609)(0.125) − (+1)(−0.040) = +0.348 eV. Charge 0 then relaxes by (−965.4095 + (0.348)) − (−965.7246 + (0.000)) = 0.66 eV. At these atoms the hole is spread widely enough to count as a band's, so the defect's own relaxation energy may be larger than this.

At charge −1, with the atoms of charge 0, VASP ended with these iterations and levels, in eV.

```
       N       E                     dE             d eps       ncg     rms          rms(c)
...
DAV:  14    -0.963646753043E+03   -0.18422E-01   -0.17493E-01  2968   0.114E+00    0.126E+00
DAV:  15    -0.963652176555E+03   -0.54235E-02   -0.60175E-02  3304   0.662E-01    0.683E-01
DAV:  16    -0.963651554613E+03    0.62194E-03   -0.16887E-02  3656   0.361E-01    0.512E-01
DAV:  17    -0.963649941044E+03    0.16136E-02   -0.13205E-02  2848   0.460E-01    0.300E-01
DAV:  18    -0.963650583177E+03   -0.64213E-03   -0.14114E-02  2640   0.281E-01    0.254E-01
DAV:  19    -0.963650398268E+03    0.18491E-03   -0.19219E-03  2104   0.149E-01
   1 F= -.96365040E+03 E0= -.96365040E+03  d E =-.272300E-89  mag=    23.9999

  free  energy   TOTEN  =      -963.65039827 eV
  energy  without entropy=     -963.65039827  energy(sigma->0) =     -963.65039827

 spin component 1
 k-point     1 :       0.1880    0.2700    0.2080
  band No.  band energies     occupation
    459       0.8225      1.00000
    460       0.9866      1.00000
    461       1.0935      1.00000
    462       1.1994      1.00000
    463       1.4541      1.00000
    464       2.5340      1.00000
    465       3.8502      0.00000
    466       4.0343      0.00000
    467       4.2140      0.00000
    468       4.2856      0.00000
    469       4.3266      0.00000
    470       4.4761      0.00000
 spin component 2
 k-point     1 :       0.1880    0.2700    0.2080
  band No.  band energies     occupation
    435       0.8064      1.00000
    436       0.9809      1.00000
    437       1.0898      1.00000
    438       1.1964      1.00000
    439       1.4500      1.00000
    440       2.5321      1.00000
    441       4.6417      0.00000
    442       4.7702      0.00000
    443       4.8853      0.00000
    444       4.9398      0.00000
    445       5.0253      0.00000
    446       5.0658      0.00000
```

This single point took 5 min of wall time on 16 CPU cores. Its potentials at the atoms were these, and are compared with those of the old charge's relaxed cell. Its atoms are F 1 to 73, S 74 to 85, Ca 86 to 97, Sc 98 to 105 and Cr 106 to 113.

```
       1 -81.9676       2 -81.9660       3 -81.2374       4 -82.2748       5 -82.5526
       6 -82.0439       7 -82.2740       8 -83.0307       9 -81.8116      10 -81.2769
      11 -81.9299      12 -81.5461      13 -81.7116      14 -82.0410      15 -81.6205
      16 -81.9294      17 -81.7401      18 -82.0526      19 -81.8732      20 -81.4882
      21 -81.9365      22 -81.4731      23 -82.4464      24 -81.9231      25 -81.8418
      26 -81.4365      27 -82.6256      28 -82.0905      29 -81.8121      30 -82.6541
      31 -81.8478      32 -82.3070      33 -81.7798      34 -81.6360      35 -81.7967
      36 -82.0220      37 -81.8849      38 -81.9141      39 -81.0729      40 -82.4201
      41 -82.4430      42 -82.0590      43 -82.4383      44 -82.7112      45 -81.8257
      46 -81.4174      47 -82.2553      48 -81.6104      49 -81.7125      50 -82.1341
      51 -81.7827      52 -81.8443      53 -81.7547      54 -82.1887      55 -81.8284
      56 -81.8473      57 -81.9766      58 -81.6248      59 -82.2758      60 -81.9496
      61 -81.8430      62 -81.7227      63 -82.5287      64 -81.8623      65 -81.8861
      66 -82.7339      67 -81.7993      68 -82.1264      69 -81.7880      70 -81.7541
      71 -81.8761      72 -81.9308      73 -79.0153      74 -93.1286      75 -92.4498
      76 -92.8463      77 -92.5066      78 -92.9678      79 -92.8413      80 -93.0009
      81 -93.1087      82 -93.0104      83 -92.9988      84 -93.0992      85 -93.0167
      86 -50.0021      87 -50.0772      88 -49.8913      89 -49.5917      90 -50.3409
      91 -50.0271      92 -49.9314      93 -50.0818      94 -49.7137      95 -50.2719
      96 -50.3104      97 -49.5615      98 -53.6003      99 -53.4745     100 -53.7082
     101 -53.5157     102 -53.6149     103 -53.5851     104 -53.6886     105 -53.6051
     106-160.2405     107-160.7401     108-159.9330     109-160.5365     110-160.2094
     111-160.6637     112-159.8981     113-160.7274
```

Here p = 0.000, and C = −0.056 V with a scatter of 0.091 V, so the correction is 0.000 − 0.6967 × (0.000)² + 0.6967 × (−1.000)² − (−1.000)(−0.056) − (−1)(0.000) = +0.641 eV. Charge −1 then relaxes by (−963.6504 + (0.641)) − (−964.3631 + (0.232)) = 1.12 eV.

The level is the difference of the two formation energies, −1.44 − (−1.72) = 0.28 eV above the valence band. A carrier spread out at the other charge's atoms, so the marked energies may be only bounds, with no band shape.

| The carrier comes from or goes to the | Zero-phonon line (eV) | Absorption (eV) | Emission (eV) | Width at 300 K (eV) |
|---|---|---|---|---|
| conduction band | 2.61 − 0.28 = 2.34 | 2.34 + 0.66 = 3.00 ± 0.14 or more | 2.34 − 1.12 = 1.22 ± 0.10 |  |
| valence band | 0.28 | 0.28 + 1.12 = 1.40 ± 0.10 | 0.28 − 0.66 = −0.39 ± 0.14 or less (so no light) |  |

### The S interstitial (0/−1)

Among the native defects, the two relaxed states gave these values.

| State | E_defect − E_perfect (eV) | Far atoms' constant (V) | E_corr (eV) | E_f against the pure elements, at E_F = 0 (eV) |
|---|---|---|---|---|
| S interstitial at 0 | −7.327 | 0.000 | 0.000 | 0.55 |
| S interstitial at −1 | −3.718 | −0.107 | 0.166 | 3.01 |

At charge 0, with the atoms of charge −1, VASP ended with these iterations and levels, in eV.

```
       N       E                     dE             d eps       ncg     rms          rms(c)
...
DAV:  15    -0.967825732582E+03    0.33788E-02   -0.54771E-02  3448   0.582E-01    0.648E-01
DAV:  16    -0.967820229226E+03    0.55034E-02   -0.14683E-02  3408   0.380E-01    0.423E-01
DAV:  17    -0.967813548233E+03    0.66810E-02   -0.18513E-02  2752   0.508E-01    0.274E-01
DAV:  18    -0.967813072933E+03    0.47530E-03   -0.15659E-02  2944   0.313E-01    0.240E-01
DAV:  19    -0.967812309790E+03    0.76314E-03   -0.35458E-03  2416   0.177E-01    0.169E-01
DAV:  20    -0.967812083907E+03    0.22588E-03   -0.20050E-03  1968   0.152E-01
   1 F= -.96781208E+03 E0= -.96781208E+03  d E =-.197701E-92  mag=    24.0000

  free  energy   TOTEN  =      -967.81208391 eV
  energy  without entropy=     -967.81208391  energy(sigma->0) =     -967.81208391

 spin component 1
 k-point     1 :       0.1880    0.2700    0.2080
  band No.  band energies     occupation
    458       0.5527      1.00000
    459       0.6791      1.00000
    460       0.8941      1.00000
    461       1.0022      1.00000
    462       1.0855      1.00000
    463       1.2742      1.00000
    464       2.5804      0.00000
    465       4.1198      0.00000
    466       4.2802      0.00000
    467       4.3550      0.00000
    468       4.4867      0.00000
    469       4.5206      0.00000
 spin component 2
 k-point     1 :       0.1880    0.2700    0.2080
  band No.  band energies     occupation
    434       0.5426      1.00000
    435       0.6657      1.00000
    436       0.8856      1.00000
    437       0.9991      1.00000
    438       1.0743      1.00000
    439       1.2695      1.00000
    440       2.5824      0.00000
    441       4.2458      0.00000
    442       4.3800      0.00000
    443       4.5798      0.00000
    444       4.7310      0.00000
    445       4.9288      0.00000
```

This single point took 11 min of wall time on 16 CPU cores. Its potentials at the atoms were these, and are compared with those of the old charge's relaxed cell. Its atoms are F 1 to 72, S 73 to 85, Ca 86 to 97, Sc 98 to 105 and Cr 106 to 113.

```
       1 -81.4416       2 -81.4809       3 -81.1557       4 -82.2377       5 -82.1127
       6 -81.5916       7 -81.9770       8 -82.6094       9 -81.5089      10 -81.4042
      11 -81.9979      12 -81.8241      13 -81.3189      14 -81.7558      15 -81.9296
      16 -81.4471      17 -81.9166      18 -82.0893      19 -81.7154      20 -81.6408
      21 -81.9597      22 -81.4804      23 -82.0004      24 -81.6370      25 -81.7031
      26 -81.3105      27 -82.4277      28 -81.6549      29 -81.8507      30 -82.3466
      31 -81.5226      32 -82.1144      33 -81.3841      34 -81.3740      35 -81.6062
      36 -81.8335      37 -81.4089      38 -81.4539      39 -81.1928      40 -82.3119
      41 -82.1121      42 -81.7971      43 -82.1256      44 -82.4268      45 -81.5066
      46 -81.2464      47 -81.9383      48 -81.5909      49 -81.2430      50 -81.8358
      51 -81.7383      52 -81.5415      53 -81.9461      54 -82.0936      55 -81.9057
      56 -81.6050      57 -81.6401      58 -81.4930      59 -82.0117      60 -81.5731
      61 -81.9122      62 -81.3826      63 -82.2715      64 -81.7116      65 -81.6816
      66 -82.6141      67 -81.4343      68 -82.1310      69 -81.3297      70 -81.3590
      71 -81.4980      72 -81.7714      73 -93.3785      74 -93.9792      75 -94.0665
      76 -93.3116      77 -93.4487      78 -92.9886      79 -93.2531      80 -93.2011
      81 -93.1702      82 -93.1070      83 -93.5300      84 -93.1294      85 -92.3810
      86 -49.6812      87 -49.5980      88 -49.4282      89 -50.0770      90 -50.1334
      91 -49.8744      92 -49.7388      93 -49.5949      94 -49.3777      95 -50.1191
      96 -50.2167      97 -50.1698      98 -53.2534      99 -53.2836     100 -53.2602
     101 -53.3967     102 -53.4874     103 -53.2741     104 -53.3089     105 -53.4000
     106-159.8993     107-160.4631     108-159.7647     109-160.2744     110-160.0296
     111-160.4728     112-159.7545     113-160.4122
```

Here p = 0.609, and C = 0.090 V with a scatter of 0.087 V, so the correction is 0.166 − 0.6967 × (−0.391)² + 0.6967 × (0.609)² − (0.609)(0.090) − (+1)(−0.107) = +0.370 eV. Charge 0 then relaxes by (−967.8121 + (0.370)) − (−968.4772 + (0.000)) = 1.03 eV.

At charge −1, with the atoms of charge 0, VASP ended with these iterations and levels, in eV.

```
       N       E                     dE             d eps       ncg     rms          rms(c)
...
DAV:  15    -0.964127097590E+03   -0.90794E-03   -0.37344E-02  3528   0.477E-01    0.602E-01
DAV:  16    -0.964128666493E+03   -0.15689E-02   -0.18096E-02  2920   0.338E-01    0.364E-01
DAV:  17    -0.964128882552E+03   -0.21606E-03   -0.12743E-02  3136   0.294E-01    0.240E-01
DAV:  18    -0.964129435885E+03   -0.55333E-03   -0.56996E-03  2632   0.197E-01    0.165E-01
DAV:  19    -0.964129887880E+03   -0.45200E-03   -0.36211E-03  2176   0.159E-01    0.124E-01
DAV:  20    -0.964130032791E+03   -0.14491E-03   -0.14862E-03  1248   0.105E-01
   1 F= -.96413003E+03 E0= -.96413003E+03  d E =-.337271E-08  mag=    22.9999

  free  energy   TOTEN  =      -964.13003279 eV
  energy  without entropy=     -964.13003279  energy(sigma->0) =     -964.13003279

 spin component 1
 k-point     1 :       0.1880    0.2700    0.2080
  band No.  band energies     occupation
    458       1.2990      1.00000
    459       1.4285      1.00000
    460       1.6587      1.00000
    461       1.8473      1.00000
    462       2.1373      1.00000
    463       2.3227      1.00000
    464       3.9057      0.00000
    465       4.0969      0.00000
    466       4.3339      0.00000
    467       4.3673      0.00000
    468       4.4088      0.00000
    469       4.5680      0.00000
 spin component 2
 k-point     1 :       0.1880    0.2700    0.2080
  band No.  band energies     occupation
    435       1.3917      1.00000
    436       1.4516      1.00000
    437       1.7084      1.00000
    438       1.9247      1.00000
    439       2.0124      1.00000
    440       4.7234      1.00000
    441       4.8785      0.00000
    442       4.9883      0.00000
    443       5.0566      0.00000
    444       5.0755      0.00000
    445       5.1061      0.00000
    446       5.1294      0.00000
```

This single point took 11 min of wall time on 16 CPU cores. Its potentials at the atoms were these, and are compared with those of the old charge's relaxed cell. Its atoms are F 1 to 72, S 73 to 85, Ca 86 to 97, Sc 98 to 105 and Cr 106 to 113.

```
       1 -81.8631       2 -81.8743       3 -81.1669       4 -82.1507       5 -82.4571
       6 -81.9700       7 -82.2972       8 -82.9436       9 -81.7445      10 -81.1968
      11 -82.0794      12 -81.5708      13 -81.5715      14 -82.0357      15 -81.7599
      16 -81.8260      17 -81.8857      18 -82.0110      19 -81.9505      20 -81.4798
      21 -81.7787      22 -81.4894      23 -82.3452      24 -81.8528      25 -81.7423
      26 -81.5069      27 -82.4105      28 -82.0667      29 -81.6037      30 -82.6409
      31 -81.7583      32 -82.1462      33 -81.6975      34 -81.6419      35 -81.8871
      36 -82.0899      37 -81.8108      38 -81.7487      39 -81.0425      40 -82.3588
      41 -82.3636      42 -82.0074      43 -82.3860      44 -82.8324      45 -81.7569
      46 -81.4114      47 -82.1320      48 -81.7723      49 -81.6571      50 -82.0085
      51 -81.8786      52 -81.7823      53 -81.8776      54 -82.1746      55 -81.9825
      56 -81.8438      57 -81.9348      58 -81.6831      59 -82.3009      60 -81.7972
      61 -81.8063      62 -81.5207      63 -82.4903      64 -81.8313      65 -81.8921
      66 -82.5147      67 -81.7518      68 -82.0405      69 -81.6956      70 -81.6851
      71 -81.8688      72 -82.0577      73 -92.9593      74 -92.1442      75 -92.2204
      76 -92.2901      77 -92.7842      78 -90.9569      79 -92.2819      80 -92.9594
      81 -92.9047      82 -92.7254      83 -92.9266      84 -92.8895      85 -91.0294
      86 -49.9952      87 -49.9381      88 -49.8484      89 -49.7753      90 -50.3865
      91 -50.0215      92 -49.8030      93 -50.0044      94 -49.6571      95 -50.3623
      96 -50.3466      97 -50.0464      98 -53.4846      99 -53.3931     100 -53.6816
     101 -53.5481     102 -53.5627     103 -53.5126     104 -53.6018     105 -53.6212
     106-160.1369     107-160.6501     108-159.9147     109-160.5921     110-160.0671
     111-160.5702     112-159.8439     113-160.5839
```

Here p = 0.000, and C = −0.075 V with a scatter of 0.063 V, so the correction is 0.000 − 0.6967 × (0.000)² + 0.6967 × (−1.000)² − (−1.000)(−0.075) − (−1)(0.000) = +0.622 eV. Charge −1 then relaxes by (−964.1300 + (0.622)) − (−964.8681 + (0.166)) = 1.19 eV. At these atoms the electron is spread widely enough to count as a band's, so the defect's own relaxation energy may be larger than this.

The level is the difference of the two formation energies, 3.01 − (0.55) = 2.46 eV above the valence band. A carrier spread out at the other charge's atoms, so the marked energies may be only bounds, with no band shape.

| The carrier comes from or goes to the | Zero-phonon line (eV) | Absorption (eV) | Emission (eV) | Width at 300 K (eV) |
|---|---|---|---|---|
| conduction band | 2.61 − 2.46 = 0.16 | 0.16 + 1.03 = 1.19 ± 0.07 | 0.16 − 1.19 = −1.04 ± 0.07 or less (so no light) |  |
| valence band | 2.46 | 2.46 + 1.19 = 3.65 ± 0.07 or more | 2.46 − 1.03 = 1.42 ± 0.07 |  |

### Limits

Only two points fix each parabola, so a large change of structure is described roughly. No transition's strength was calculated, nor the rate at which it would pass without light, so these are where bands would lie and not how bright they would be. An absorption above the gap would be hidden by the crystal's own. The error bars leave out the cell's size and the functional.
